# Simulated properties of KTl2Zn12Ag6Au3F36, polymorph F1-3 (part 3 of 4)

The nominal charges in KTl2Zn12Ag6Au3F36 are K +1, Tl +1, Zn +2, Ag +1, Au +1 and F -1. A structure search gave the polymorphs and their orderings their names. “The learned potential” is the interatomic potential of that search. PET-MAD and PET-OMat are open learned potentials, and are named wherever they're used. Our DFT code, like VASP, is a plane-wave DFT code. These logs supplement a report on the compound, whose other calculations supply the inputs that aren't derived here.

## Molecular dynamics of KTl2Zn12Ag6Au3F36, polymorph F1-3

Classical molecular dynamics in a learned interatomic potential, by velocity Verlet with stochastic rescaling of the velocities and of the cell, which sample the constant-temperature, constant-pressure ensemble. It asks whether the structure survives heat, where it melts, and how its atoms move. The nuclei are classical, which overstates the heat capacity and the expansion of light or stiffly bound atoms near room temperature, and understates their motion. The potential has no explicit electrons. The runs last tens of picoseconds in small boxes, so surviving them shows that nothing happens quickly, and says nothing of slow decomposition.

### The box

Relaxed again in the learned potential, the cell has 60 atoms, with a = 7.411, b = 9.110 and c = 12.929 Å, α = 102.2°, β = 92.8° and γ = 113.3°. Its volume is 12.922 Å³ per atom, 0.4% more than in r²SCAN+rVV10. This is the smallest cell with its shortest edges, and all directions below refer to it.

| Atom | Element | x | y | z |
| --- | --- | --- | --- | --- |
| 1 | F | 0.5993 | 0.3656 | 0.6471 |
| 2 | F | 0.7091 | 0.0436 | 0.1440 |
| 3 | F | 0.9903 | 0.8773 | 0.0916 |
| 4 | F | 0.1952 | 0.5332 | 0.5937 |
| 5 | F | 0.5691 | 0.6782 | 0.7392 |
| 6 | F | 0.7651 | 0.8223 | 0.2617 |
| 7 | F | 0.4801 | 0.3063 | 0.4071 |
| 8 | F | 0.3451 | 0.6239 | 0.9099 |
| 9 | F | 0.6271 | 0.4586 | 0.8570 |
| 10 | F | 0.7381 | 0.1373 | 0.3540 |
| 11 | F | 0.0220 | 0.6819 | 0.2310 |
| 12 | F | 0.9819 | 0.4860 | 0.7699 |
| 13 | F | 0.2626 | 0.0270 | 0.6473 |
| 14 | F | 0.3789 | 0.7073 | 0.1437 |
| 15 | F | 0.6659 | 0.5196 | 0.0871 |
| 16 | F | 0.8738 | 0.2110 | 0.5938 |
| 17 | F | 0.2331 | 0.3396 | 0.7386 |
| 18 | F | 0.4359 | 0.4928 | 0.2637 |
| 19 | F | 0.1299 | 0.9577 | 0.4071 |
| 20 | F | 0.9891 | 0.2864 | 0.9116 |
| 21 | F | 0.2926 | 0.1247 | 0.8576 |
| 22 | F | 0.4005 | 0.8027 | 0.3535 |
| 23 | F | 0.6920 | 0.3478 | 0.2329 |
| 24 | F | 0.6438 | 0.1498 | 0.7609 |
| 25 | F | 0.9335 | 0.6929 | 0.6449 |
| 26 | F | 0.0389 | 0.3725 | 0.1442 |
| 27 | F | 0.3467 | 0.2121 | 0.0899 |
| 28 | F | 0.5226 | 0.8584 | 0.5941 |
| 29 | F | 0.8973 | 0.0067 | 0.7353 |
| 30 | F | 0.1053 | 0.1611 | 0.2654 |
| 31 | F | 0.8073 | 0.6328 | 0.4063 |
| 32 | F | 0.6690 | 0.9823 | 0.9142 |
| 33 | F | 0.9556 | 0.7940 | 0.8554 |
| 34 | F | 0.0707 | 0.4739 | 0.3554 |
| 35 | F | 0.3549 | 0.0163 | 0.2349 |
| 36 | F | 0.3110 | 0.8165 | 0.7694 |
| 37 | K | 0.5019 | 0.0833 | 0.5018 |
| 38 | Zn | 0.2757 | 0.5789 | 0.7540 |
| 39 | Zn | 0.0596 | 0.9200 | 0.2471 |
| 40 | Zn | 0.7719 | 0.5801 | 0.7499 |
| 41 | Zn | 0.5621 | 0.9196 | 0.2501 |
| 42 | Zn | 0.9395 | 0.2464 | 0.7548 |
| 43 | Zn | 0.7275 | 0.5845 | 0.2447 |
| 44 | Zn | 0.4400 | 0.2465 | 0.7517 |
| 45 | Zn | 0.2302 | 0.5866 | 0.2497 |
| 46 | Zn | 0.6061 | 0.9159 | 0.7563 |
| 47 | Zn | 0.3973 | 0.2547 | 0.2465 |
| 48 | Zn | 0.1033 | 0.9129 | 0.7489 |
| 49 | Zn | 0.8989 | 0.2538 | 0.2531 |
| 50 | Ag | 0.1624 | 0.7431 | 0.5000 |
| 51 | Ag | 0.6823 | 0.2492 | 0.0188 |
| 52 | Ag | 0.3370 | 0.4083 | 0.9924 |
| 53 | Ag | 0.8401 | 0.4242 | 0.5010 |
| 54 | Ag | 0.0039 | 0.0859 | 0.0019 |
| 55 | Ag | 0.6661 | 0.7513 | 0.0025 |
| 56 | Au | 0.3364 | 0.4190 | 0.4999 |
| 57 | Au | 0.0019 | 0.0842 | 0.5008 |
| 58 | Au | 0.6662 | 0.7468 | 0.5006 |
| 59 | Tl | 0.3368 | 0.9235 | 0.9970 |
| 60 | Tl | 0.9919 | 0.5729 | 0.9986 |

It was repeated 2×2×1 times, which gives 240 atoms and a box 12.5 Å wide at its narrowest. The time step was 2 fs, set by the lightest atom.

### Heating until it flows

Three independent runs began at 100 K and were heated at 20 K/ps at zero pressure, with the cell free to change size and shape. The first run's table has every element. Each row is a mean over 2 ps. An element's order is the projection of its 20 strongest Bragg amplitudes on those of the crystal at rest, Re Σ F(hkl) F₀(hkl)* / Σ |F₀(hkl)|². Vibration lowers it gently, and melting takes it to 0. Its move is the mean squared shift, in Å², of its atoms' mean positions since two rows before. The order counts as lost from where its mean over the atoms stays under 0.25, which sliding layers or turning groups can bring about too. The box flows from where every element's move stays over 1.5 Å².

| T (K) | Enthalpy (meV/atom) | V (Å³/atom) | F order | K order | Zn order | Ag order | Au order | Tl order | Mean order | F move | K move | Zn move | Ag move | Au move | Tl move |
| --- | --- | --- | --- | --- | --- | --- | --- | --- | --- | --- | --- | --- | --- | --- | --- |
| 120 | 0.0 | 13.017 | 0.98 | 1.00 | 0.99 | 0.96 | 0.99 | 0.98 | 0.98 | 0.00 | 0.00 | 0.00 | 0.00 | 0.00 | 0.00 |
| 160 | 11.1 | 13.058 | 0.97 | 1.00 | 0.98 | 0.95 | 0.99 | 0.97 | 0.97 | 0.00 | 0.00 | 0.00 | 0.03 | 0.00 | 0.01 |
| 200 | 18.9 | 13.105 | 0.95 | 1.00 | 0.98 | 0.92 | 0.99 | 0.97 | 0.96 | 0.00 | 0.00 | 0.00 | 0.01 | 0.00 | 0.01 |
| 240 | 31.6 | 13.118 | 0.95 | 0.99 | 0.97 | 0.94 | 0.99 | 0.98 | 0.96 | 0.00 | 0.00 | 0.00 | 0.01 | 0.00 | 0.01 |
| 280 | 40.8 | 13.115 | 0.94 | 0.99 | 0.98 | 0.94 | 0.99 | 0.98 | 0.95 | 0.00 | 0.00 | 0.00 | 0.04 | 0.00 | 0.02 |
| 320 | 52.9 | 13.193 | 0.93 | 0.99 | 0.97 | 0.92 | 0.98 | 0.97 | 0.94 | 0.00 | 0.00 | 0.00 | 0.01 | 0.00 | 0.01 |
| 360 | 67.4 | 13.329 | 0.92 | 0.99 | 0.96 | 0.90 | 0.98 | 0.96 | 0.93 | 0.00 | 0.00 | 0.00 | 0.01 | 0.00 | 0.01 |
| 400 | 74.7 | 13.276 | 0.91 | 0.99 | 0.96 | 0.90 | 0.98 | 0.96 | 0.92 | 0.00 | 0.00 | 0.00 | 0.01 | 0.00 | 0.01 |
| 440 | 83.1 | 13.261 | 0.91 | 0.98 | 0.95 | 0.90 | 0.98 | 0.96 | 0.92 | 0.00 | 0.00 | 0.00 | 0.01 | 0.00 | 0.01 |
| 480 | 99.5 | 13.348 | 0.90 | 0.99 | 0.95 | 0.90 | 0.97 | 0.95 | 0.92 | 0.00 | 0.00 | 0.00 | 0.01 | 0.00 | 0.01 |
| 520 | 104.6 | 13.427 | 0.88 | 0.99 | 0.93 | 0.86 | 0.97 | 0.92 | 0.89 | 0.00 | 0.00 | 0.00 | 0.01 | 0.00 | 0.01 |
| 560 | 113.6 | 13.422 | 0.88 | 0.99 | 0.94 | 0.86 | 0.97 | 0.95 | 0.90 | 0.00 | 0.00 | 0.00 | 0.01 | 0.00 | 0.01 |
| 600 | 128.0 | 13.461 | 0.87 | 0.98 | 0.94 | 0.86 | 0.97 | 0.95 | 0.89 | 0.00 | 0.00 | 0.00 | 0.02 | 0.00 | 0.01 |
| 640 | 144.2 | 13.496 | 0.86 | 0.98 | 0.93 | 0.85 | 0.97 | 0.93 | 0.88 | 0.01 | 0.00 | 0.00 | 0.01 | 0.00 | 0.01 |
| 680 | 153.8 | 13.629 | 0.83 | 0.98 | 0.91 | 0.84 | 0.95 | 0.93 | 0.86 | 0.00 | 0.00 | 0.00 | 0.02 | 0.00 | 0.01 |
| 720 | 157.6 | 13.713 | 0.82 | 0.98 | 0.91 | 0.80 | 0.95 | 0.92 | 0.85 | 0.01 | 0.00 | 0.00 | 0.03 | 0.00 | 0.02 |
| 760 | 174.5 | 13.610 | 0.81 | 0.98 | 0.90 | 0.80 | 0.95 | 0.92 | 0.84 | 0.01 | 0.00 | 0.00 | 0.03 | 0.01 | 0.02 |
| 800 | 176.5 | 13.594 | 0.81 | 0.97 | 0.91 | 0.82 | 0.96 | 0.91 | 0.85 | 0.01 | 0.00 | 0.01 | 0.04 | 0.01 | 0.02 |
| 840 | 202.1 | 13.746 | 0.79 | 0.98 | 0.90 | 0.79 | 0.95 | 0.92 | 0.83 | 0.01 | 0.00 | 0.00 | 0.03 | 0.01 | 0.01 |
| 880 | 206.2 | 13.837 | 0.76 | 0.97 | 0.87 | 0.76 | 0.95 | 0.90 | 0.80 | 0.01 | 0.01 | 0.01 | 0.03 | 0.01 | 0.03 |
| 920 | 220.0 | 13.864 | 0.78 | 0.97 | 0.89 | 0.78 | 0.94 | 0.91 | 0.81 | 0.01 | 0.01 | 0.01 | 0.03 | 0.01 | 0.01 |
| 960 | 227.3 | 13.817 | 0.77 | 0.96 | 0.89 | 0.77 | 0.95 | 0.90 | 0.81 | 0.01 | 0.01 | 0.01 | 0.03 | 0.01 | 0.03 |
| 1000 | 234.7 | 13.955 | 0.74 | 0.96 | 0.86 | 0.74 | 0.95 | 0.89 | 0.78 | 0.01 | 0.01 | 0.01 | 0.04 | 0.01 | 0.02 |
| 1040 | 257.0 | 13.998 | 0.75 | 0.96 | 0.87 | 0.75 | 0.95 | 0.89 | 0.79 | 0.01 | 0.01 | 0.01 | 0.02 | 0.01 | 0.02 |
| 1080 | 279.2 | 14.236 | 0.70 | 0.95 | 0.85 | 0.70 | 0.91 | 0.89 | 0.75 | 0.02 | 0.04 | 0.01 | 0.25 | 0.06 | 0.04 |
| 1120 | 285.2 | 14.287 | 0.67 | 0.96 | 0.83 | 0.70 | 0.92 | 0.89 | 0.73 | 0.02 | 0.01 | 0.01 | 0.06 | 0.02 | 0.03 |
| 1160 | 290.5 | 14.370 | 0.65 | 0.95 | 0.82 | 0.70 | 0.91 | 0.88 | 0.71 | 0.03 | 0.03 | 0.02 | 0.32 | 0.07 | 0.04 |
| 1200 | 309.6 | 14.449 | 0.62 | 0.95 | 0.79 | 0.63 | 0.89 | 0.85 | 0.68 | 0.03 | 0.02 | 0.02 | 0.11 | 0.03 | 0.05 |
| 1240 | 320.6 | 14.614 | 0.59 | 0.93 | 0.77 | 0.64 | 0.91 | 0.85 | 0.66 | 0.04 | 0.03 | 0.03 | 0.12 | 0.04 | 0.07 |
| 1280 | 340.4 | 14.736 | 0.57 | 0.91 | 0.74 | 0.53 | 0.86 | 0.84 | 0.63 | 0.06 | 0.08 | 0.05 | 0.33 | 0.12 | 0.13 |
| 1320 | 367.2 | 14.682 | 0.55 | 0.92 | 0.75 | 0.52 | 0.85 | 0.87 | 0.62 | 0.06 | 0.12 | 0.04 | 0.26 | 0.08 | 0.08 |
| 1360 | 384.5 | 15.222 | 0.41 | 0.89 | 0.59 | 0.41 | 0.81 | 0.79 | 0.49 | 0.54 | 0.10 | 0.36 | 0.59 | 0.23 | 0.12 |
| 1400 | 440.8 | 16.609 | 0.05 | 0.56 | 0.16 | 0.08 | 0.45 | 0.33 | 0.11 | 3.58 | 1.55 | 2.44 | 3.59 | 1.66 | 3.96 |
| 1440 | 468.8 | 17.475 | 0.00 | 0.15 | 0.06 | 0.02 | 0.15 | 0.09 | 0.03 | 8.97 | 8.05 | 6.55 | 8.37 | 4.41 | 11.26 |
| 1480 | 480.4 | 18.428 | 0.00 | 0.17 | 0.04 | 0.05 | 0.13 | 0.12 | 0.03 | 12.33 | 7.13 | 6.19 | 15.29 | 7.89 | 10.39 |
| 1520 | 498.3 | 18.839 | -0.01 | 0.04 | 0.00 | 0.00 | 0.07 | 0.00 | 0.00 | 13.11 | 20.90 | 8.11 | 13.17 | 10.12 | 17.93 |
| 1560 | 513.5 | 18.847 | 0.00 | 0.00 | -0.02 | 0.00 | 0.02 | -0.03 | 0.00 | 16.17 | 10.51 | 10.71 | 15.01 | 9.04 | 24.03 |
| 1600 | 511.8 | 18.900 | -0.01 | -0.06 | -0.02 | 0.00 | 0.00 | -0.05 | -0.01 | 15.87 | 12.16 | 8.29 | 18.03 | 9.65 | 17.13 |

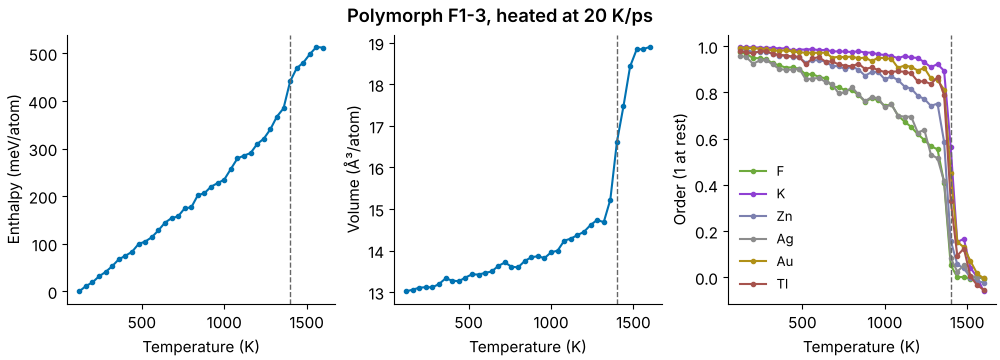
The enthalpy (from the first point), volume and each element's order as polymorph F1-3 is heated at 20 K/ps in the learned potential. The dashed line, at 1400 K, is where the order's mean over the atoms falls under 0.25 for good.

Heated at 20 K/ps, the crystal lost its order at about 1400 K and flowed from there. A perfect crystal with no surface superheats at this rate, so it would melt below where it flowed.

Another run, with the order's mean over the atoms, and the least move among the elements:

| T (K) | Enthalpy (meV/atom) | V (Å³/atom) | Mean order | Move |
| --- | --- | --- | --- | --- |
| 120 | 0.0 | 12.998 | 0.98 | 0.00 |
| 160 | 10.4 | 13.029 | 0.97 | 0.00 |
| 200 | 20.4 | 13.062 | 0.96 | 0.00 |
| 240 | 30.9 | 13.078 | 0.96 | 0.00 |
| 280 | 40.1 | 13.171 | 0.95 | 0.00 |
| 320 | 51.6 | 13.225 | 0.94 | 0.00 |
| 360 | 62.4 | 13.232 | 0.93 | 0.00 |
| 400 | 73.4 | 13.239 | 0.93 | 0.00 |
| 440 | 84.4 | 13.252 | 0.91 | 0.00 |
| 480 | 95.9 | 13.288 | 0.91 | 0.00 |
| 520 | 106.0 | 13.321 | 0.90 | 0.00 |
| 560 | 118.5 | 13.428 | 0.88 | 0.00 |
| 600 | 124.6 | 13.452 | 0.87 | 0.00 |
| 640 | 139.2 | 13.512 | 0.87 | 0.00 |
| 680 | 146.7 | 13.631 | 0.85 | 0.00 |
| 720 | 159.4 | 13.549 | 0.88 | 0.00 |
| 760 | 174.7 | 13.702 | 0.84 | 0.00 |
| 800 | 175.6 | 13.590 | 0.86 | 0.00 |
| 840 | 187.1 | 13.715 | 0.85 | 0.00 |
| 880 | 204.6 | 13.806 | 0.81 | 0.00 |
| 920 | 218.1 | 13.862 | 0.80 | 0.00 |
| 960 | 234.6 | 13.868 | 0.79 | 0.00 |
| 1000 | 240.5 | 13.867 | 0.81 | 0.00 |
| 1040 | 256.5 | 14.036 | 0.78 | 0.00 |
| 1080 | 265.1 | 14.037 | 0.75 | 0.00 |
| 1120 | 291.0 | 14.246 | 0.74 | 0.01 |
| 1160 | 294.7 | 14.263 | 0.71 | 0.00 |
| 1200 | 328.2 | 14.716 | 0.66 | 0.05 |
| 1240 | 372.3 | 15.552 | 0.36 | 0.35 |
| 1280 | 422.6 | 16.774 | 0.07 | 1.94 |
| 1320 | 436.0 | 17.177 | 0.05 | 4.24 |
| 1360 | 457.8 | 18.104 | 0.02 | 4.55 |
| 1400 | 463.0 | 18.490 | 0.02 | 6.02 |
| 1440 | 471.2 | 18.357 | 0.01 | 7.58 |
| 1480 | 490.8 | 18.776 | 0.01 | 10.14 |
| 1520 | 495.8 | 18.059 | 0.00 | 8.98 |

Another run, with the order's mean over the atoms, and the least move among the elements:

| T (K) | Enthalpy (meV/atom) | V (Å³/atom) | Mean order | Move |
| --- | --- | --- | --- | --- |
| 120 | 0.0 | 13.026 | 0.98 | 0.00 |
| 160 | 8.0 | 13.059 | 0.97 | 0.00 |
| 200 | 19.2 | 13.126 | 0.96 | 0.00 |
| 240 | 29.5 | 13.145 | 0.95 | 0.00 |
| 280 | 41.2 | 13.161 | 0.95 | 0.00 |
| 320 | 47.0 | 13.170 | 0.94 | 0.00 |
| 360 | 61.0 | 13.208 | 0.94 | 0.00 |
| 400 | 74.1 | 13.259 | 0.93 | 0.00 |
| 440 | 82.9 | 13.292 | 0.92 | 0.00 |
| 480 | 93.5 | 13.423 | 0.91 | 0.00 |
| 520 | 102.1 | 13.382 | 0.90 | 0.00 |
| 560 | 110.2 | 13.418 | 0.89 | 0.00 |
| 600 | 125.0 | 13.510 | 0.89 | 0.00 |
| 640 | 134.4 | 13.499 | 0.88 | 0.00 |
| 680 | 151.3 | 13.482 | 0.86 | 0.00 |
| 720 | 162.7 | 13.739 | 0.83 | 0.00 |
| 760 | 168.7 | 13.673 | 0.85 | 0.00 |
| 800 | 180.7 | 13.723 | 0.84 | 0.00 |
| 840 | 192.8 | 13.751 | 0.83 | 0.00 |
| 880 | 201.2 | 13.743 | 0.82 | 0.01 |
| 920 | 217.4 | 13.842 | 0.82 | 0.00 |
| 960 | 237.9 | 13.910 | 0.81 | 0.01 |
| 1000 | 242.0 | 13.969 | 0.80 | 0.01 |
| 1040 | 268.7 | 14.103 | 0.76 | 0.01 |
| 1080 | 268.4 | 14.209 | 0.76 | 0.01 |
| 1120 | 279.4 | 14.229 | 0.75 | 0.01 |
| 1160 | 290.3 | 14.257 | 0.73 | 0.01 |
| 1200 | 323.6 | 14.616 | 0.68 | 0.04 |
| 1240 | 357.0 | 15.021 | 0.58 | 0.07 |
| 1280 | 353.6 | 14.776 | 0.63 | 0.04 |
| 1320 | 393.9 | 15.317 | 0.44 | 0.18 |
| 1360 | 445.0 | 16.722 | 0.12 | 2.21 |
| 1400 | 469.1 | 17.896 | 0.03 | 5.32 |
| 1440 | 481.9 | 18.643 | 0.01 | 7.93 |
| 1480 | 501.0 | 19.136 | 0.02 | 10.09 |
| 1520 | 516.5 | 19.031 | 0.01 | 8.91 |
| 1560 | 532.4 | 19.287 | 0.01 | 10.48 |
| 1600 | 520.9 | 19.689 | 0.00 | 14.84 |

Read in the same way, the runs give:

| Run | Order lost (K) | Flows (K) |
| --- | --- | --- |
| 1 | 1400 | 1400 |
| 2 | 1280 | 1280 |
| 3 | 1360 | 1360 |

Over 3 independent heating runs the order was lost at 1347 ± 35 K. That error is the runs' scatter, and leaves out the potential's own. It is the standard error of the mean, or half the step between rows if that is larger.

### The crystal beside its own melt

A second copy of the box was melted, and cooled to 1000 K. That melt and the crystal were each followed there for 8 ps at zero pressure. The enthalpy is from the crystal at rest. Errors are from five blocks, and are doubled, since blocks so short are correlated.

|  | Enthalpy (meV/atom) | V (Å³/atom) |
| --- | --- | --- |
| Crystal | 284.4 ± 7.6 | 14.090 ± 0.102 |
| Melt | 354.7 ± 8.5 | 16.504 ± 0.139 |

So the heat of melting at that temperature is 354.7 − 284.4 = 70 ± 11 meV per atom, and the volume changes by 16.504/14.090 − 1 = 17%. A melt that is thick at that temperature may not have had time to settle, which those errors leave out.

A surface takes away the barrier to melting, so such a melt was stacked on a slab of the crystal 26.0 Å thick, cut across the c axis where that leaves the least dipole. That gave 720 atoms, 42.5 Å long, with two interfaces of 257 Å². Copies settled for 4 ps at each temperature and then ran for 40 ps at zero pressure. Melting takes up heat and freezing gives it out, so the enthalpy shows which side grows. The table has it in meV per atom, from the mean of each run's first three values.

| Time (ps) | 810 K | 910 K | 1010 K | 1110 K | 1210 K | 1310 K |
| --- | --- | --- | --- | --- | --- | --- |
| 1 | 1.2 | 4.1 | 3.5 | -0.2 | -11.5 | -14.3 |
| 3 | 2.4 | 0.9 | -0.4 | 3.1 | -1.0 | 3.4 |
| 5 | -3.6 | -5.1 | -3.1 | -2.9 | 12.5 | 10.9 |
| 7 | -7.3 | -1.6 | -13.3 | -1.2 | 15.6 | 1.0 |
| 9 | -4.2 | -3.4 | -2.2 | -3.3 | 25.2 | -5.1 |
| 11 | -9.4 | 5.5 | -0.9 | 13.1 | 26.2 | -5.9 |
| 13 | -9.1 | 2.8 | 8.3 | 14.2 | 24.9 | -0.2 |
| 15 | -6.6 | 2.6 | 3.9 | 29.5 | 21.3 | -8.4 |
| 17 | -5.0 | 0.0 | 6.4 | 28.8 | 18.0 | 3.2 |
| 19 | -8.4 | -4.0 | 2.5 | 35.1 | 20.2 | -8.0 |
| 21 | -12.6 | -8.6 | 3.8 | 36.4 | 22.3 | -2.3 |
| 23 | -12.2 | -3.1 | 2.2 | 40.7 | 27.7 | 9.9 |
| 25 | -12.4 | 0.3 | 5.5 | 37.3 | 25.5 | -0.7 |
| 27 | -16.7 | -7.7 | -0.6 | 26.7 | 27.3 | 2.7 |
| 29 | -13.5 | -10.3 | 6.6 | 34.2 | 17.8 | 12.4 |
| 31 | -13.8 | -8.4 | 8.0 | 28.2 | 19.0 | 0.3 |
| 33 | -11.1 | -5.2 | 3.0 | 39.4 | 25.5 | 0.2 |
| 35 | -8.8 | -2.3 | 11.7 | 32.7 | 24.6 | -6.1 |
| 37 | -10.3 | -3.9 | 12.1 | 29.0 | 27.1 | -6.8 |
| 39 | -15.3 | -0.1 | 9.1 | 37.9 | 27.4 | 3.6 |

The mean of the last three values, over the heat of melting of 70 meV per atom, is the run's rise, which is about the share of the box that melted between those times. It misses what melted sooner, so it can be small in a hot run whose slab has gone. Its error is from the scatter between successive values, taken 1.6 times since they are correlated. The table also gives the share of each element's atoms in the slab that ended within 1.5 Å of where they began, and the share of the melt's atoms within 0.7 Å of the crystal's lattice, carried on beyond its faces, at the start and at the end. A run melts if its rise is over 6% and over twice its error. If instead no element kept 30% of its places, its slab counts as gone, by melting while it settled, provided that a colder run melted. Otherwise it has only left its places, as sliding would do too. It grows if half the melt ends on the lattice, or if the enthalpy fell by 6% and the share on the lattice rose by 10 points, since a cold melt also gives out heat by relaxing.

| T (K) | Rise (%) | F kept (%) | K kept (%) | Zn kept (%) | Ag kept (%) | Au kept (%) | Tl kept (%) | Melt on the lattice (%) | Verdict |
| --- | --- | --- | --- | --- | --- | --- | --- | --- | --- |
| 810 | -16 ± 4 | 94 | 88 | 99 | 60 | 100 | 50 | 7 to 8 | steady |
| 910 | -3 ± 6 | 91 | 100 | 98 | 69 | 100 | 62 | 9 to 10 | steady |
| 1010 | 16 ± 7 | 68 | 38 | 73 | 38 | 67 | 44 | 7 to 9 | melts |
| 1110 | 47 ± 10 | 2 | 0 | 1 | 0 | 4 | 0 | 2 to 3 | melts |
| 1210 | 37 ± 7 | 0 | 0 | 3 | 0 | 0 | 0 | 4 to 6 | melts |
| 1310 | -4 ± 12 | 0 | 0 | 1 | 0 | 0 | 0 | 5 to 1 | slab gone |

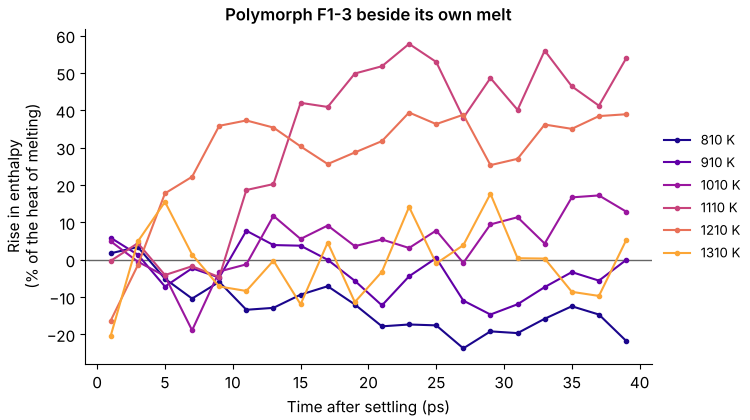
The enthalpy of a box of polymorph F1-3 and its melt against time, at 6 temperatures, from each run's start and as a share of the heat of melting. A rising line is melting, and a falling one is growth or a relaxing melt. A level line is a slab that neither melts nor grows, or one that has already gone. At 1310 K the slab had gone, but any rise from the run's start to its end is too small or too uncertain to show by itself that it melted.

Beside its own melt it melted from 1010 K, and at 910 K did not clearly melt in 40 ps. It was never seen to grow, so the melting point may be well below 1010 K, and below runs in which the slab stood. A complex crystal grows far more slowly than it melts, and a slab this thin can melt a little below the bulk. This is melting to a liquid of the same composition, and a real sample may first split into other compounds, which takes longer than any of these runs.

### Runs at fixed temperatures

Independent runs began from the crystal at rest. Each settled for 10 ps and was measured for 20 ps at zero pressure, and then ran for 20 ps in its mean cell with a weak thermostat, so that the vibrations are undisturbed. The temperatures were chosen from the runs above. The enthalpy is measured from the crystal at rest, and errors are from five blocks.

| T set (K) | T found (K) | Enthalpy (meV/atom) | V (Å³/atom) | a (Å) | b (Å) | c (Å) | α (°) | β (°) | γ (°) |
| --- | --- | --- | --- | --- | --- | --- | --- | --- | --- |
| 300 | 296 | 77.7 ± 0.6 | 13.194 ± 0.005 | 7.445 ± 0.011 | 9.174 ± 0.012 | 13.021 ± 0.005 | 101.58 ± 0.21 | 93.20 ± 0.25 | 113.19 ± 0.08 |
| 450 | 444 | 117.5 ± 0.7 | 13.345 ± 0.009 | 7.467 ± 0.003 | 9.177 ± 0.007 | 13.098 ± 0.020 | 100.78 ± 0.16 | 93.68 ± 0.19 | 113.23 ± 0.08 |
| 600 | 598 | 159.9 ± 2.1 | 13.499 ± 0.030 | 7.460 ± 0.011 | 9.246 ± 0.020 | 13.161 ± 0.016 | 101.25 ± 0.21 | 93.28 ± 0.19 | 113.07 ± 0.11 |
| 775 | 772 | 209.3 ± 1.7 | 13.711 ± 0.011 | 7.505 ± 0.011 | 9.234 ± 0.017 | 13.319 ± 0.071 | 101.38 ± 0.68 | 93.93 ± 0.35 | 112.80 ± 0.14 |
| 925 | 936 | 257.9 ± 1.3 | 13.918 ± 0.025 | 7.547 ± 0.023 | 9.249 ± 0.025 | 13.445 ± 0.039 | 101.72 ± 0.36 | 94.22 ± 0.28 | 112.72 ± 0.28 |

A run that is still changing shows a drift. These are successive tenths of each measured stretch, as the enthalpy in meV per atom and V in Å³ per atom.

| Tenth | 300 K | 450 K | 600 K | 775 K | 925 K |
| --- | --- | --- | --- | --- | --- |
| 1 | 78.0, 13.157 | 119.8, 13.370 | 155.0, 13.427 | 208.3, 13.729 | 255.5, 14.063 |
| 2 | 78.7, 13.208 | 119.2, 13.352 | 160.9, 13.540 | 206.4, 13.729 | 257.7, 13.908 |
| 3 | 74.9, 13.148 | 122.0, 13.374 | 163.5, 13.632 | 213.5, 13.781 | 253.5, 13.918 |
| 4 | 76.8, 13.214 | 113.5, 13.283 | 157.1, 13.457 | 209.6, 13.652 | 260.1, 13.885 |
| 5 | 77.6, 13.190 | 118.2, 13.375 | 162.4, 13.486 | 201.8, 13.659 | 259.3, 13.973 |
| 6 | 76.4, 13.207 | 117.8, 13.354 | 158.7, 13.434 | 211.4, 13.681 | 257.1, 13.949 |
| 7 | 77.2, 13.222 | 115.9, 13.412 | 149.1, 13.387 | 221.0, 13.735 | 250.5, 13.887 |
| 8 | 79.9, 13.187 | 114.2, 13.289 | 158.7, 13.450 | 208.8, 13.735 | 260.0, 13.807 |
| 9 | 79.2, 13.178 | 116.6, 13.383 | 166.9, 13.570 | 202.4, 13.724 | 275.5, 13.861 |
| 10 | 78.7, 13.229 | 117.5, 13.256 | 166.5, 13.608 | 210.3, 13.690 | 250.2, 13.929 |

Straight lines were put through the runs at 300, 450, 600, 775 and 925 K. They take the two coldest runs, and further ones for as long as the framework stands, no element diffuses and the relaxed frame stays within 3 meV per atom of the coldest's (below). A line's slope is Σ (T − T̄) y / Σ (T − T̄)², where T is the temperature found and Σ (T − T̄)² = 258813 K². With y = ln V, the volume's expansion is 21.586/258813 = 83 ± 2 × 10⁻⁶/K. The same for a, b and c gives 20 ± 4, 14 ± 5 and 50 ± 5 × 10⁻⁶/K. With y the enthalpy in meV, the heat capacity is 72830/258813 = 0.2814 meV/K per atom, or 3.27 ± 0.04 k. The errors are from the blocks' errors, or from the points' scatter about the line where that is larger. These are means over that range with classical nuclei, and a classical harmonic crystal has exactly 3 k.

### Whether it survives

The last frame of each run was relaxed at 0 K, cell and all. A crystal that only vibrated returns to its starting energy, one that gathered defects ends above it, and an end below it is a lower structure or distortion that this box can hold. The framework counts as standing if the order's mean over the atoms is over 0.2 and some element's is over 0.3.

| T (K) | F order | K order | Zn order | Ag order | Au order | Tl order | Mean order | Relaxed energy (meV/atom) | Relaxed V (Å³/atom) | Atoms off their sites |
| --- | --- | --- | --- | --- | --- | --- | --- | --- | --- | --- |
| 300 | 0.93 | 0.99 | 0.97 | 0.92 | 0.98 | 0.97 | 0.94 | -0.2 | 12.943 | 0 |
| 450 | 0.89 | 0.99 | 0.95 | 0.89 | 0.98 | 0.95 | 0.91 | -0.2 | 12.948 | 0 |
| 600 | 0.85 | 0.98 | 0.92 | 0.86 | 0.97 | 0.94 | 0.88 | -0.3 | 12.948 | 0 |
| 775 | 0.82 | 0.97 | 0.91 | 0.81 | 0.95 | 0.92 | 0.85 | -0.3 | 12.942 | 0 |
| 925 | 0.74 | 0.96 | 0.86 | 0.75 | 0.93 | 0.90 | 0.78 | -0.2 | 12.944 | 0 |

The framework stood for 50 ps at 300, 450, 600, 775 and 925 K. Relaxed at 0 K, the last frame from 300, 450, 600, 775 and 925 K returned to the starting structure. No element's own diffusion was resolved while the framework stood.

### Thermal motion

The atoms' paths were followed over the last 40 ps of each run.

The mean squared displacement of F, in Å²:

| Time (ps) | 300 K | 450 K | 600 K | 775 K | 925 K |
| --- | --- | --- | --- | --- | --- |
| 0.05 | 0.055 | 0.082 | 0.111 | 0.146 | 0.175 |
| 0.10 | 0.079 | 0.122 | 0.169 | 0.229 | 0.284 |
| 0.15 | 0.079 | 0.122 | 0.172 | 0.237 | 0.301 |
| 0.25 | 0.082 | 0.127 | 0.180 | 0.248 | 0.317 |
| 0.45 | 0.088 | 0.135 | 0.192 | 0.266 | 0.351 |
| 0.75 | 0.078 | 0.122 | 0.175 | 0.241 | 0.334 |
| 1.35 | 0.076 | 0.118 | 0.169 | 0.233 | 0.311 |
| 2.30 | 0.078 | 0.121 | 0.171 | 0.237 | 0.321 |
| 4.00 | 0.079 | 0.124 | 0.175 | 0.241 | 0.306 |
| 6.00 | 0.075 | 0.122 | 0.172 | 0.246 | 0.311 |
| 8.00 | 0.076 | 0.121 | 0.178 | 0.244 | 0.315 |
| 10.00 | 0.078 | 0.125 | 0.169 | 0.237 | 0.319 |
| 12.00 | 0.075 | 0.125 | 0.175 | 0.248 | 0.309 |
| 14.00 | 0.080 | 0.124 | 0.169 | 0.235 | 0.309 |
| 16.00 | 0.077 | 0.123 | 0.179 | 0.254 | 0.347 |

The mean squared displacement of K, in Å²:

| Time (ps) | 300 K | 450 K | 600 K | 775 K | 925 K |
| --- | --- | --- | --- | --- | --- |
| 0.05 | 0.040 | 0.058 | 0.080 | 0.103 | 0.123 |
| 0.10 | 0.091 | 0.137 | 0.193 | 0.255 | 0.313 |
| 0.15 | 0.091 | 0.146 | 0.211 | 0.293 | 0.375 |
| 0.25 | 0.081 | 0.122 | 0.186 | 0.261 | 0.331 |
| 0.45 | 0.083 | 0.125 | 0.195 | 0.273 | 0.347 |
| 0.75 | 0.065 | 0.105 | 0.152 | 0.237 | 0.301 |
| 1.35 | 0.071 | 0.110 | 0.167 | 0.244 | 0.323 |
| 2.30 | 0.070 | 0.113 | 0.166 | 0.244 | 0.316 |
| 4.00 | 0.073 | 0.117 | 0.176 | 0.250 | 0.317 |
| 6.00 | 0.071 | 0.121 | 0.172 | 0.252 | 0.308 |
| 8.00 | 0.066 | 0.115 | 0.169 | 0.286 | 0.302 |
| 10.00 | 0.068 | 0.116 | 0.174 | 0.238 | 0.337 |
| 12.00 | 0.074 | 0.115 | 0.181 | 0.268 | 0.335 |
| 14.00 | 0.073 | 0.123 | 0.176 | 0.289 | 0.310 |
| 16.00 | 0.073 | 0.126 | 0.148 | 0.295 | 0.396 |

The mean squared displacement of Zn, in Å²:

| Time (ps) | 300 K | 450 K | 600 K | 775 K | 925 K |
| --- | --- | --- | --- | --- | --- |
| 0.05 | 0.021 | 0.032 | 0.043 | 0.057 | 0.067 |
| 0.10 | 0.046 | 0.071 | 0.097 | 0.130 | 0.158 |
| 0.15 | 0.056 | 0.088 | 0.122 | 0.166 | 0.206 |
| 0.25 | 0.051 | 0.081 | 0.116 | 0.162 | 0.215 |
| 0.45 | 0.057 | 0.090 | 0.128 | 0.175 | 0.239 |
| 0.75 | 0.052 | 0.084 | 0.118 | 0.160 | 0.232 |
| 1.35 | 0.048 | 0.075 | 0.106 | 0.146 | 0.202 |
| 2.30 | 0.051 | 0.079 | 0.111 | 0.151 | 0.216 |
| 4.00 | 0.050 | 0.081 | 0.116 | 0.153 | 0.201 |
| 6.00 | 0.047 | 0.077 | 0.115 | 0.151 | 0.206 |
| 8.00 | 0.047 | 0.075 | 0.113 | 0.151 | 0.204 |
| 10.00 | 0.050 | 0.084 | 0.114 | 0.142 | 0.210 |
| 12.00 | 0.046 | 0.077 | 0.114 | 0.159 | 0.195 |
| 14.00 | 0.054 | 0.082 | 0.108 | 0.152 | 0.201 |
| 16.00 | 0.050 | 0.075 | 0.119 | 0.164 | 0.231 |

The mean squared displacement of Ag, in Å²:

| Time (ps) | 300 K | 450 K | 600 K | 775 K | 925 K |
| --- | --- | --- | --- | --- | --- |
| 0.05 | 0.016 | 0.025 | 0.034 | 0.045 | 0.051 |
| 0.10 | 0.056 | 0.088 | 0.119 | 0.155 | 0.176 |
| 0.15 | 0.105 | 0.165 | 0.224 | 0.294 | 0.333 |
| 0.25 | 0.183 | 0.295 | 0.404 | 0.537 | 0.615 |
| 0.45 | 0.215 | 0.357 | 0.488 | 0.676 | 0.808 |
| 0.75 | 0.193 | 0.304 | 0.377 | 0.523 | 0.673 |
| 1.35 | 0.178 | 0.255 | 0.356 | 0.490 | 0.623 |
| 2.30 | 0.174 | 0.274 | 0.354 | 0.490 | 0.627 |
| 4.00 | 0.196 | 0.287 | 0.356 | 0.531 | 0.623 |
| 6.00 | 0.185 | 0.266 | 0.364 | 0.521 | 0.641 |
| 8.00 | 0.184 | 0.288 | 0.370 | 0.532 | 0.627 |
| 10.00 | 0.183 | 0.286 | 0.342 | 0.510 | 0.573 |
| 12.00 | 0.191 | 0.277 | 0.340 | 0.555 | 0.623 |
| 14.00 | 0.195 | 0.288 | 0.346 | 0.515 | 0.663 |
| 16.00 | 0.188 | 0.277 | 0.388 | 0.515 | 0.633 |

The mean squared displacement of Au, in Å²:

| Time (ps) | 300 K | 450 K | 600 K | 775 K | 925 K |
| --- | --- | --- | --- | --- | --- |
| 0.05 | 0.009 | 0.013 | 0.019 | 0.025 | 0.029 |
| 0.10 | 0.032 | 0.044 | 0.065 | 0.086 | 0.100 |
| 0.15 | 0.062 | 0.083 | 0.125 | 0.164 | 0.192 |
| 0.25 | 0.108 | 0.145 | 0.222 | 0.298 | 0.358 |
| 0.45 | 0.092 | 0.119 | 0.196 | 0.286 | 0.386 |
| 0.75 | 0.066 | 0.090 | 0.136 | 0.202 | 0.271 |
| 1.35 | 0.083 | 0.112 | 0.167 | 0.231 | 0.298 |
| 2.30 | 0.066 | 0.091 | 0.138 | 0.205 | 0.291 |
| 4.00 | 0.068 | 0.098 | 0.155 | 0.225 | 0.281 |
| 6.00 | 0.064 | 0.102 | 0.150 | 0.232 | 0.276 |
| 8.00 | 0.067 | 0.100 | 0.167 | 0.212 | 0.296 |
| 10.00 | 0.073 | 0.106 | 0.152 | 0.199 | 0.298 |
| 12.00 | 0.068 | 0.105 | 0.149 | 0.232 | 0.284 |
| 14.00 | 0.079 | 0.099 | 0.161 | 0.222 | 0.273 |
| 16.00 | 0.067 | 0.102 | 0.153 | 0.219 | 0.338 |

The mean squared displacement of Tl, in Å²:

| Time (ps) | 300 K | 450 K | 600 K | 775 K | 925 K |
| --- | --- | --- | --- | --- | --- |
| 0.05 | 0.009 | 0.014 | 0.020 | 0.024 | 0.028 |
| 0.10 | 0.031 | 0.049 | 0.071 | 0.088 | 0.101 |
| 0.15 | 0.062 | 0.097 | 0.141 | 0.174 | 0.201 |
| 0.25 | 0.124 | 0.195 | 0.287 | 0.352 | 0.413 |
| 0.45 | 0.173 | 0.278 | 0.419 | 0.513 | 0.625 |
| 0.75 | 0.124 | 0.200 | 0.307 | 0.385 | 0.487 |
| 1.35 | 0.127 | 0.190 | 0.280 | 0.361 | 0.437 |
| 2.30 | 0.130 | 0.206 | 0.292 | 0.396 | 0.465 |
| 4.00 | 0.131 | 0.193 | 0.302 | 0.377 | 0.455 |
| 6.00 | 0.106 | 0.194 | 0.289 | 0.332 | 0.460 |
| 8.00 | 0.121 | 0.192 | 0.269 | 0.368 | 0.420 |
| 10.00 | 0.133 | 0.173 | 0.278 | 0.371 | 0.460 |
| 12.00 | 0.111 | 0.198 | 0.267 | 0.360 | 0.423 |
| 14.00 | 0.127 | 0.199 | 0.262 | 0.384 | 0.502 |
| 16.00 | 0.128 | 0.197 | 0.270 | 0.370 | 0.446 |

U is the variance of an atom's position along one direction, for the atoms that kept to one site, with their mean position over each picosecond within 1 Å of it, and B = 8π²U is the thermal factor that diffraction would measure. Their errors are from the scatter among copies of one site, and from how far the run was off its temperature, and are doubled, since the copies don't move independently. The counts and the furthest move compare an atom's mean position in the last picosecond with that in the first, so they leave out vibration and fast turning. D is a sixth of the slope of the mean squared displacement, between a tenth and four tenths of the run. It is resolved if it's over three times its error, from resampling the atoms, and ten atoms went beyond 2 Å, or if it's over twice its error and five went beyond 6 Å. The element then diffuses if two went beyond 6 Å, and otherwise D is an upper limit. Short of that, it changes place if any atom went beyond 2 Å, and strays if over a quarter of its atoms didn't keep to one site. Otherwise it vibrates, off its site if half its atoms ended over 0.5 Å from any.

| T (K) | Element | Atoms | Kept one site | Median from a site (Å) | U (Å²) | B (Å²) | Over 2 Å | Over 6 Å | Furthest (Å) | D (cm²/s) | Verdict |
| --- | --- | --- | --- | --- | --- | --- | --- | --- | --- | --- | --- |
| 300 | F | 144 | 144 | 0.04 | 0.0130 ± 0.0003 | 1.03 ± 0.03 | 0 | 0 | 0.2 | not resolved | vibrates |
| 300 | K | 4 | 4 | 0.03 | 0.0122 ± 0.0012 | 0.96 ± 0.09 | 0 | 0 | 0.0 | not resolved | vibrates |
| 300 | Zn | 48 | 48 | 0.04 | 0.0083 ± 0.0002 | 0.65 ± 0.02 | 0 | 0 | 0.1 | not resolved | vibrates |
| 300 | Ag | 24 | 24 | 0.06 | 0.0302 ± 0.0011 | 2.38 ± 0.09 | 0 | 0 | 0.3 | not resolved | vibrates |
| 300 | Au | 12 | 12 | 0.04 | 0.0121 ± 0.0007 | 0.95 ± 0.05 | 0 | 0 | 0.1 | not resolved | vibrates |
| 300 | Tl | 8 | 8 | 0.10 | 0.0207 ± 0.0009 | 1.64 ± 0.07 | 0 | 0 | 0.2 | not resolved | vibrates |
| 450 | F | 144 | 144 | 0.08 | 0.0203 ± 0.0005 | 1.60 ± 0.04 | 0 | 0 | 0.2 | not resolved | vibrates |
| 450 | K | 4 | 4 | 0.03 | 0.0189 ± 0.0011 | 1.50 ± 0.09 | 0 | 0 | 0.0 | not resolved | vibrates |
| 450 | Zn | 48 | 48 | 0.07 | 0.0132 ± 0.0004 | 1.04 ± 0.03 | 0 | 0 | 0.2 | not resolved | vibrates |
| 450 | Ag | 24 | 24 | 0.12 | 0.0470 ± 0.0022 | 3.71 ± 0.17 | 0 | 0 | 0.4 | not resolved | vibrates |
| 450 | Au | 12 | 12 | 0.05 | 0.0162 ± 0.0009 | 1.28 ± 0.07 | 0 | 0 | 0.1 | not resolved | vibrates |
| 450 | Tl | 8 | 8 | 0.14 | 0.0324 ± 0.0018 | 2.56 ± 0.14 | 0 | 0 | 0.2 | not resolved | vibrates |
| 600 | F | 144 | 144 | 0.11 | 0.0289 ± 0.0003 | 2.28 ± 0.02 | 0 | 0 | 0.3 | not resolved | vibrates |
| 600 | K | 4 | 4 | 0.02 | 0.0288 ± 0.0017 | 2.28 ± 0.13 | 0 | 0 | 0.1 | not resolved | vibrates |
| 600 | Zn | 48 | 48 | 0.11 | 0.0187 ± 0.0003 | 1.48 ± 0.02 | 0 | 0 | 0.1 | not resolved | vibrates |
| 600 | Ag | 24 | 24 | 0.17 | 0.0610 ± 0.0018 | 4.82 ± 0.14 | 0 | 0 | 0.5 | not resolved | vibrates |
| 600 | Au | 12 | 12 | 0.06 | 0.0255 ± 0.0013 | 2.02 ± 0.10 | 0 | 0 | 0.1 | not resolved | vibrates |
| 600 | Tl | 8 | 8 | 0.13 | 0.0479 ± 0.0029 | 3.78 ± 0.23 | 0 | 0 | 0.4 | not resolved | vibrates |
| 775 | F | 144 | 144 | 0.10 | 0.0402 ± 0.0004 | 3.17 ± 0.03 | 0 | 0 | 0.3 | not resolved | vibrates |
| 775 | K | 4 | 4 | 0.09 | 0.0414 ± 0.0014 | 3.27 ± 0.11 | 0 | 0 | 0.1 | not resolved | vibrates |
| 775 | Zn | 48 | 48 | 0.09 | 0.0257 ± 0.0004 | 2.03 ± 0.03 | 0 | 0 | 0.2 | not resolved | vibrates |
| 775 | Ag | 24 | 24 | 0.15 | 0.0847 ± 0.0030 | 6.69 ± 0.24 | 0 | 0 | 0.6 | not resolved | vibrates |
| 775 | Au | 12 | 12 | 0.07 | 0.0364 ± 0.0011 | 2.87 ± 0.09 | 0 | 0 | 0.2 | not resolved | vibrates |
| 775 | Tl | 8 | 8 | 0.18 | 0.0600 ± 0.0037 | 4.74 ± 0.29 | 0 | 0 | 0.4 | not resolved | vibrates |
| 925 | F | 144 | 144 | 0.15 | 0.0535 ± 0.0013 | 4.22 ± 0.10 | 0 | 0 | 0.5 | not resolved | vibrates |
| 925 | K | 4 | 4 | 0.08 | 0.0538 ± 0.0017 | 4.25 ± 0.14 | 0 | 0 | 0.1 | not resolved | vibrates |
| 925 | Zn | 48 | 48 | 0.12 | 0.0355 ± 0.0009 | 2.80 ± 0.07 | 0 | 0 | 0.3 | not resolved | vibrates |
| 925 | Ag | 24 | 21 | 0.21 | 0.1035 ± 0.0046 | 8.17 ± 0.36 | 0 | 0 | 0.6 | not resolved | vibrates |
| 925 | Au | 12 | 12 | 0.09 | 0.0484 ± 0.0027 | 3.82 ± 0.22 | 0 | 0 | 0.2 | not resolved | vibrates |
| 925 | Tl | 8 | 8 | 0.14 | 0.0738 ± 0.0036 | 5.83 ± 0.28 | 0 | 0 | 0.3 | not resolved | vibrates |

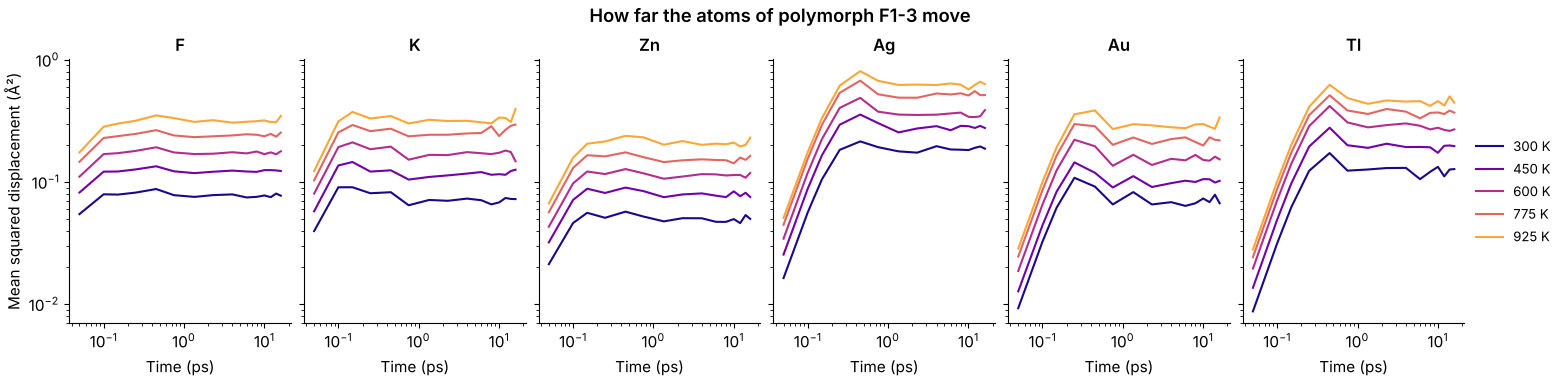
Each element's mean squared displacement against time in polymorph F1-3, with no defects put in. A level line is bounded motion, such as vibration or a group's turning, and one that keeps rising is hopping, diffusion or the sliding of layers or chains.

### Radial distributions

g(r) is the density of one element's atoms at a distance r from another's, over their mean density. It was gathered in the mean cell in steps of 0.05 Å, and is printed in steps of 0.1 Å from the first that isn't empty.

At 300 K:

| r (Å) | F–F | F–K | F–Zn | F–Ag | F–Au | F–Tl | K–K | K–Zn | K–Ag | K–Au | K–Tl | Zn–Zn | Zn–Ag | Zn–Au | Zn–Tl | Ag–Ag | Ag–Au | Ag–Tl | Au–Au | Au–Tl | Tl–Tl |
| --- | --- | --- | --- | --- | --- | --- | --- | --- | --- | --- | --- | --- | --- | --- | --- | --- | --- | --- | --- | --- | --- |
| 1.85 | 0 | 0 | 0.67 | 0 | 0 | 0 | 0 | 0 | 0 | 0 | 0 | 0 | 0 | 0 | 0 | 0 | 0 | 0 | 0 | 0 | 0 |
| 1.95 | 0 | 0 | 7.40 | 0 | 2.36 | 0 | 0 | 0 | 0 | 0 | 0 | 0 | 0 | 0 | 0 | 0 | 0 | 0 | 0 | 0 | 0 |
| 2.05 | 0 | 0 | 11.64 | 0 | 5.44 | 0 | 0 | 0 | 0 | 0 | 0 | 0 | 0 | 0 | 0 | 0 | 0 | 0 | 0 | 0 | 0 |
| 2.15 | 0 | 0 | 4.56 | 0.12 | 0.69 | 0 | 0 | 0 | 0 | 0 | 0 | 0 | 0 | 0 | 0 | 0 | 0 | 0 | 0 | 0 | 0 |
| 2.25 | 0 | 0 | 0.78 | 0.94 | 0.01 | 0 | 0 | 0 | 0 | 0 | 0 | 0 | 0 | 0 | 0 | 0 | 0 | 0 | 0 | 0 | 0 |
| 2.35 | 0 | 0.08 | 0.11 | 2.62 | 0 | 0.07 | 0 | 0 | 0 | 0 | 0 | 0 | 0 | 0 | 0 | 0 | 0 | 0 | 0 | 0 | 0 |
| 2.45 | 0.04 | 1.47 | 0.01 | 3.40 | 0 | 0.49 | 0 | 0 | 0 | 0 | 0 | 0 | 0 | 0 | 0 | 0 | 0 | 0 | 0 | 0 | 0 |
| 2.55 | 0.43 | 4.57 | 0 | 3.43 | 0.02 | 1.78 | 0 | 0 | 0 | 0 | 0 | 0 | 0 | 0 | 0 | 0 | 0 | 0 | 0 | 0 | 0 |
| 2.65 | 1.57 | 6.26 | 0 | 3.04 | 0.16 | 2.82 | 0 | 0 | 0 | 0 | 0 | 0 | 0 | 0 | 0 | 0.10 | 0 | 0 | 0 | 0 | 0 |
| 2.75 | 2.87 | 4.70 | 0 | 2.16 | 0.62 | 3.78 | 0 | 0 | 0 | 0 | 0 | 0 | 0 | 0 | 0 | 0.55 | 0 | 0.48 | 0.46 | 0 | 0 |
| 2.85 | 4.01 | 1.86 | 0 | 1.62 | 1.15 | 3.64 | 0 | 0 | 0.26 | 0 | 0 | 0.09 | 0 | 0 | 0 | 1.68 | 0 | 1.22 | 3.69 | 0 | 0 |
| 2.95 | 4.07 | 0.73 | 0 | 1.23 | 1.20 | 3.28 | 0 | 0 | 1.56 | 0 | 0 | 1.38 | 0 | 0 | 0 | 2.75 | 0 | 3.49 | 8.99 | 0 | 0.18 |
| 3.05 | 3.05 | 0.26 | 0.01 | 1.01 | 0.91 | 2.45 | 0 | 0.06 | 4.45 | 0 | 0 | 4.58 | 0.14 | 0.01 | 0 | 4.46 | 0 | 3.19 | 11.96 | 0 | 2.53 |
| 3.15 | 1.75 | 0.36 | 0.04 | 0.92 | 0.79 | 1.63 | 0 | 0.29 | 8.15 | 0 | 0 | 4.05 | 0.48 | 0.03 | 0 | 3.62 | 0.03 | 3.76 | 10.77 | 0 | 7.60 |
| 3.25 | 0.80 | 0.43 | 0.11 | 0.78 | 1.30 | 0.86 | 0 | 1.17 | 4.79 | 0.10 | 0 | 0.87 | 0.95 | 0.25 | 0.20 | 2.67 | 0.07 | 4.30 | 5.84 | 0 | 10.89 |
| 3.35 | 0.33 | 0.69 | 0.36 | 0.69 | 1.75 | 0.34 | 0 | 2.48 | 1.50 | 0.28 | 0 | 0.05 | 1.51 | 1.63 | 0.72 | 2.17 | 0.44 | 4.16 | 1.69 | 0 | 4.37 |
| 3.45 | 0.17 | 0.55 | 0.68 | 0.57 | 1.85 | 0.10 | 0 | 2.76 | 0.40 | 1.41 | 0 | 0.19 | 1.59 | 3.29 | 1.60 | 1.22 | 1.13 | 4.01 | 0.47 | 0 | 2.80 |
| 3.55 | 0.14 | 0.46 | 1.27 | 0.34 | 1.77 | 0.02 | 0 | 1.79 | 0 | 7.96 | 0 | 1.57 | 1.79 | 2.52 | 2.52 | 0.81 | 3.05 | 2.93 | 0.22 | 0 | 1.12 |
| 3.65 | 0.15 | 0.22 | 1.92 | 0.24 | 1.48 | 0.01 | 0 | 0.36 | 0 | 16.04 | 0 | 4.47 | 2.27 | 0.89 | 3.27 | 0.54 | 4.80 | 1.26 | 0 | 0 | 0.24 |
| 3.75 | 0.17 | 0.08 | 1.94 | 0.12 | 1.22 | 0.02 | 0 | 0.20 | 0 | 16.87 | 0 | 5.49 | 2.75 | 0.44 | 3.74 | 0.29 | 4.97 | 0.47 | 0.10 | 0 | 0 |
| 3.85 | 0.29 | 0.01 | 1.39 | 0.08 | 0.80 | 0.07 | 0 | 0.51 | 0 | 11.42 | 0 | 2.73 | 2.90 | 1.61 | 4.18 | 0.09 | 3.48 | 0.21 | 0 | 0 | 0 |
| 3.95 | 0.70 | 0.01 | 0.93 | 0.13 | 0.53 | 0.17 | 0 | 1.87 | 0 | 4.79 | 0 | 0.60 | 2.71 | 2.81 | 3.18 | 0.17 | 1.53 | 0.05 | 0 | 0 | 0 |
| 4.05 | 1.15 | 0.01 | 0.61 | 0.25 | 0.59 | 0.31 | 0 | 3.66 | 0 | 1.03 | 0 | 0.06 | 2.12 | 3.72 | 2.01 | 0.17 | 0.58 | 0.43 | 0 | 0 | 0 |
| 4.15 | 1.10 | 0.06 | 0.49 | 0.42 | 0.85 | 0.62 | 0 | 3.54 | 0 | 0.31 | 0 | 0.01 | 1.50 | 2.72 | 0.57 | 0.27 | 0.16 | 0.76 | 0 | 0 | 0 |
| 4.25 | 0.82 | 0.23 | 0.50 | 0.66 | 1.07 | 0.89 | 0 | 1.98 | 0 | 0.06 | 0 | 0 | 1.17 | 1.31 | 0.25 | 0.57 | 0.02 | 1.46 | 0 | 0 | 0 |
| 4.35 | 0.71 | 0.70 | 0.66 | 0.88 | 1.11 | 1.02 | 0 | 1.25 | 0 | 0 | 0 | 0 | 0.96 | 0.59 | 0.31 | 0.69 | 0.02 | 2.07 | 0 | 0 | 0 |
| 4.45 | 0.63 | 1.27 | 0.94 | 1.06 | 1.28 | 1.03 | 0 | 1.64 | 0 | 0 | 0 | 0 | 1.26 | 1.23 | 0.76 | 0.89 | 0 | 3.05 | 0 | 0 | 0 |
| 4.55 | 0.60 | 1.60 | 1.28 | 1.17 | 1.17 | 0.88 | 0 | 3.05 | 0 | 0 | 0 | 0 | 1.71 | 2.07 | 1.34 | 0.97 | 0 | 3.35 | 0 | 0 | 0 |
| 4.65 | 0.63 | 1.69 | 1.74 | 1.20 | 0.96 | 0.83 | 0 | 2.64 | 0 | 0 | 0 | 0 | 1.68 | 2.74 | 1.89 | 0.78 | 0 | 2.90 | 0 | 0 | 0 |
| 4.75 | 0.81 | 1.19 | 2.22 | 1.15 | 0.90 | 0.98 | 0 | 1.54 | 0 | 0 | 0 | 0 | 1.45 | 2.03 | 1.88 | 0.70 | 0 | 2.57 | 0 | 0 | 0 |
| 4.85 | 1.05 | 1.52 | 1.94 | 1.30 | 0.83 | 1.33 | 0 | 0.52 | 0 | 0 | 0 | 0 | 1.05 | 1.03 | 1.49 | 0.60 | 0 | 1.74 | 0 | 0 | 0 |
| 4.95 | 1.33 | 1.82 | 1.12 | 1.59 | 0.81 | 1.64 | 0 | 0.06 | 0 | 0 | 0 | 0 | 0.72 | 0.28 | 1.08 | 0.42 | 0 | 0.98 | 0 | 0 | 0 |
| 5.05 | 1.63 | 2.14 | 0.52 | 1.80 | 0.53 | 1.82 | 0 | 0 | 0 | 0 | 0 | 0 | 0.51 | 0.04 | 0.40 | 0.26 | 0.01 | 0.43 | 0 | 0 | 0 |
| 5.15 | 1.90 | 1.77 | 0.32 | 1.91 | 0.64 | 1.90 | 0 | 0 | 0 | 0 | 0 | 0 | 0.26 | 0 | 0.16 | 0.08 | 0.02 | 0.24 | 0 | 0 | 0 |
| 5.25 | 1.89 | 1.64 | 0.29 | 2.01 | 1.07 | 2.02 | 0 | 0 | 0 | 0.08 | 0 | 0 | 0.12 | 0 | 0.05 | 0.08 | 0.05 | 0.04 | 0 | 0 | 0 |
| 5.35 | 1.55 | 1.84 | 0.26 | 1.93 | 1.38 | 2.20 | 0 | 0 | 0 | 0.29 | 0 | 0 | 0.05 | 0 | 0.05 | 0.02 | 0.18 | 0.02 | 0 | 0 | 0 |
| 5.45 | 1.24 | 1.97 | 0.34 | 1.85 | 1.57 | 2.33 | 0 | 0.01 | 0 | 1.44 | 0 | 0.12 | 0.15 | 0.02 | 0.20 | 0 | 0.59 | 0 | 0 | 0 | 0 |
| 5.55 | 1.06 | 1.58 | 0.69 | 1.60 | 1.69 | 2.14 | 0 | 0.09 | 0 | 3.57 | 0 | 0.58 | 0.38 | 0.12 | 0.47 | 0.01 | 1.08 | 0 | 0 | 0 | 0.05 |
| 5.65 | 0.91 | 1.12 | 1.11 | 1.44 | 1.59 | 1.58 | 0 | 0.35 | 0.02 | 5.53 | 0 | 1.62 | 0.99 | 0.58 | 0.84 | 0.02 | 1.60 | 0 | 0.04 | 0 | 0.15 |
| 5.75 | 0.73 | 0.74 | 1.09 | 1.21 | 1.47 | 1.10 | 0 | 1.18 | 0.10 | 6.48 | 0 | 2.20 | 1.71 | 1.92 | 1.67 | 0.07 | 1.94 | 0.02 | 0.15 | 0 | 0.48 |
| 5.85 | 0.53 | 0.69 | 0.91 | 0.91 | 1.32 | 0.72 | 0 | 2.58 | 0.46 | 4.98 | 0.05 | 1.39 | 2.43 | 2.91 | 2.33 | 0.13 | 1.43 | 0.05 | 0.39 | 0 | 1.24 |
| 5.95 | 0.41 | 0.67 | 0.89 | 0.63 | 1.13 | 0.42 | 0 | 3.26 | 1.10 | 2.23 | 0.04 | 0.50 | 2.55 | 3.18 | 2.47 | 0.40 | 1.07 | 0.28 | 1.05 | 0 | 2.04 |

At 450 K:

| r (Å) | F–F | F–K | F–Zn | F–Ag | F–Au | F–Tl | K–K | K–Zn | K–Ag | K–Au | K–Tl | Zn–Zn | Zn–Ag | Zn–Au | Zn–Tl | Ag–Ag | Ag–Au | Ag–Tl | Au–Au | Au–Tl | Tl–Tl |
| --- | --- | --- | --- | --- | --- | --- | --- | --- | --- | --- | --- | --- | --- | --- | --- | --- | --- | --- | --- | --- | --- |
| 1.75 | 0 | 0 | 0.01 | 0 | 0 | 0 | 0 | 0 | 0 | 0 | 0 | 0 | 0 | 0 | 0 | 0 | 0 | 0 | 0 | 0 | 0 |
| 1.85 | 0 | 0 | 1.34 | 0 | 0.03 | 0 | 0 | 0 | 0 | 0 | 0 | 0 | 0 | 0 | 0 | 0 | 0 | 0 | 0 | 0 | 0 |
| 1.95 | 0 | 0 | 7.60 | 0 | 2.29 | 0 | 0 | 0 | 0 | 0 | 0 | 0 | 0 | 0 | 0 | 0 | 0 | 0 | 0 | 0 | 0 |
| 2.05 | 0 | 0 | 9.63 | 0 | 4.86 | 0 | 0 | 0 | 0 | 0 | 0 | 0 | 0 | 0 | 0 | 0 | 0 | 0 | 0 | 0 | 0 |
| 2.15 | 0 | 0 | 4.92 | 0.31 | 1.25 | 0 | 0 | 0 | 0 | 0 | 0 | 0 | 0 | 0 | 0 | 0 | 0 | 0 | 0 | 0 | 0 |
| 2.25 | 0 | 0.02 | 1.39 | 1.33 | 0.08 | 0.02 | 0 | 0 | 0 | 0 | 0 | 0 | 0 | 0 | 0 | 0 | 0 | 0 | 0 | 0 | 0 |
| 2.35 | 0.01 | 0.28 | 0.34 | 2.63 | 0 | 0.25 | 0 | 0 | 0 | 0 | 0 | 0 | 0 | 0 | 0 | 0 | 0 | 0 | 0 | 0 | 0 |
| 2.45 | 0.10 | 1.63 | 0.07 | 3.08 | 0.02 | 0.75 | 0 | 0 | 0 | 0 | 0 | 0 | 0 | 0 | 0 | 0 | 0 | 0 | 0 | 0 | 0 |
| 2.55 | 0.61 | 4.07 | 0.01 | 3.18 | 0.08 | 1.70 | 0 | 0 | 0 | 0 | 0 | 0 | 0 | 0 | 0 | 0.03 | 0 | 0 | 0 | 0 | 0 |
| 2.65 | 1.69 | 5.34 | 0 | 2.64 | 0.30 | 2.51 | 0 | 0 | 0 | 0 | 0 | 0 | 0 | 0 | 0 | 0.12 | 0 | 0.07 | 0 | 0 | 0 |
| 2.75 | 2.85 | 4.13 | 0 | 2.07 | 0.68 | 3.46 | 0 | 0 | 0 | 0 | 0 | 0.01 | 0 | 0 | 0 | 0.81 | 0 | 0.66 | 0.47 | 0 | 0 |
| 2.85 | 3.64 | 2.53 | 0 | 1.57 | 1.03 | 3.34 | 0 | 0 | 0.65 | 0 | 0 | 0.24 | 0.01 | 0 | 0 | 1.91 | 0 | 1.80 | 4.60 | 0 | 0.20 |
| 2.95 | 3.58 | 1.28 | 0 | 1.30 | 1.07 | 3.16 | 0 | 0 | 1.58 | 0 | 0 | 1.55 | 0.04 | 0 | 0 | 2.81 | 0 | 2.59 | 9.88 | 0 | 1.45 |
| 3.05 | 2.93 | 0.58 | 0.02 | 1.11 | 0.90 | 2.33 | 0 | 0.11 | 6.12 | 0 | 0 | 4.22 | 0.18 | 0 | 0.01 | 3.46 | 0.02 | 3.59 | 11.04 | 0 | 3.06 |
| 3.15 | 1.99 | 0.57 | 0.07 | 0.91 | 0.91 | 1.78 | 0 | 0.29 | 4.39 | 0 | 0 | 3.69 | 0.59 | 0.04 | 0.08 | 3.52 | 0.14 | 3.39 | 9.00 | 0 | 7.38 |
| 3.25 | 1.05 | 0.56 | 0.18 | 0.81 | 1.17 | 1.15 | 0 | 0.95 | 4.58 | 0.20 | 0 | 1.24 | 0.90 | 0.32 | 0.26 | 3.07 | 0.32 | 4.48 | 5.31 | 0 | 8.45 |
| 3.35 | 0.48 | 0.43 | 0.38 | 0.74 | 1.52 | 0.46 | 0 | 2.22 | 2.85 | 0.56 | 0 | 0.19 | 1.30 | 1.24 | 0.86 | 1.67 | 0.77 | 3.98 | 2.41 | 0 | 4.40 |
| 3.45 | 0.25 | 0.47 | 0.76 | 0.59 | 1.72 | 0.25 | 0 | 2.25 | 0.81 | 3.20 | 0 | 0.47 | 1.56 | 2.62 | 1.58 | 1.59 | 1.75 | 3.48 | 1.50 | 0 | 3.36 |
| 3.55 | 0.17 | 0.32 | 1.24 | 0.39 | 1.75 | 0.11 | 0 | 1.92 | 0.21 | 7.57 | 0 | 1.82 | 1.86 | 2.36 | 2.24 | 0.83 | 2.91 | 2.81 | 0.40 | 0 | 1.27 |
| 3.65 | 0.17 | 0.29 | 1.69 | 0.31 | 1.53 | 0.05 | 0 | 0.88 | 0.04 | 13.73 | 0 | 4.06 | 2.07 | 1.54 | 2.65 | 0.59 | 3.70 | 1.26 | 0 | 0 | 0.36 |
| 3.75 | 0.21 | 0.13 | 1.76 | 0.18 | 1.19 | 0.04 | 0 | 0.57 | 0 | 14.34 | 0 | 4.56 | 2.57 | 1.20 | 3.15 | 0.32 | 4.21 | 0.83 | 0 | 0 | 0.23 |
| 3.85 | 0.35 | 0.10 | 1.37 | 0.17 | 0.93 | 0.09 | 0 | 0.86 | 0 | 12.14 | 0 | 2.87 | 2.75 | 1.65 | 3.64 | 0.21 | 2.89 | 0.54 | 0 | 0 | 0 |
| 3.95 | 0.67 | 0.02 | 0.97 | 0.23 | 0.76 | 0.18 | 0 | 1.95 | 0 | 5.66 | 0 | 1.15 | 2.57 | 2.75 | 2.95 | 0.22 | 2.09 | 0.49 | 0 | 0 | 0 |
| 4.05 | 1.00 | 0.06 | 0.73 | 0.29 | 0.77 | 0.31 | 0 | 2.80 | 0 | 2.08 | 0 | 0.25 | 2.12 | 3.10 | 2.32 | 0.27 | 0.96 | 0.40 | 0 | 0 | 0 |
| 4.15 | 0.99 | 0.09 | 0.58 | 0.44 | 0.86 | 0.52 | 0 | 2.95 | 0 | 0.86 | 0 | 0.04 | 1.74 | 2.60 | 1.46 | 0.39 | 0.47 | 0.77 | 0 | 0 | 0 |
| 4.25 | 0.81 | 0.31 | 0.59 | 0.67 | 0.97 | 0.74 | 0 | 2.37 | 0 | 0.30 | 0 | 0 | 1.32 | 1.52 | 0.79 | 0.55 | 0.18 | 1.43 | 0 | 0 | 0 |
| 4.35 | 0.70 | 0.62 | 0.70 | 0.78 | 0.99 | 0.90 | 0 | 1.50 | 0 | 0.06 | 0 | 0 | 1.25 | 0.89 | 0.61 | 0.58 | 0.04 | 2.20 | 0 | 0 | 0 |
| 4.45 | 0.66 | 1.10 | 0.90 | 0.97 | 1.20 | 0.91 | 0 | 1.93 | 0 | 0 | 0 | 0 | 1.37 | 1.16 | 0.96 | 0.79 | 0.01 | 2.77 | 0 | 0 | 0 |
| 4.55 | 0.65 | 1.47 | 1.23 | 1.09 | 1.09 | 0.94 | 0 | 2.71 | 0 | 0 | 0 | 0 | 1.38 | 1.87 | 1.12 | 0.87 | 0.01 | 3.15 | 0 | 0 | 0 |
| 4.65 | 0.69 | 1.38 | 1.65 | 1.14 | 1.07 | 1.04 | 0 | 2.20 | 0 | 0 | 0 | 0 | 1.42 | 2.31 | 1.77 | 0.78 | 0 | 2.88 | 0 | 0 | 0 |
| 4.75 | 0.84 | 1.55 | 2.05 | 1.21 | 0.86 | 1.22 | 0 | 1.72 | 0 | 0 | 0 | 0 | 1.34 | 1.99 | 1.67 | 0.66 | 0 | 2.29 | 0 | 0 | 0 |
| 4.85 | 1.05 | 1.58 | 1.84 | 1.38 | 0.84 | 1.37 | 0 | 0.81 | 0 | 0 | 0 | 0 | 1.05 | 1.31 | 1.37 | 0.59 | 0 | 1.76 | 0 | 0 | 0 |
| 4.95 | 1.32 | 1.76 | 1.25 | 1.54 | 0.76 | 1.64 | 0 | 0.33 | 0 | 0 | 0 | 0 | 0.84 | 0.56 | 1.09 | 0.48 | 0 | 1.09 | 0 | 0 | 0 |
| 5.05 | 1.58 | 2.02 | 0.68 | 1.73 | 0.68 | 1.77 | 0 | 0.07 | 0 | 0 | 0 | 0 | 0.62 | 0.18 | 0.61 | 0.28 | 0.01 | 0.61 | 0 | 0 | 0 |
| 5.15 | 1.77 | 1.93 | 0.40 | 1.87 | 0.74 | 1.85 | 0 | 0.03 | 0 | 0 | 0 | 0 | 0.38 | 0.06 | 0.24 | 0.18 | 0.06 | 0.39 | 0 | 0 | 0 |
| 5.25 | 1.79 | 1.68 | 0.30 | 1.84 | 1.02 | 1.84 | 0 | 0 | 0 | 0.08 | 0 | 0.01 | 0.28 | 0.02 | 0.11 | 0.11 | 0.10 | 0.16 | 0 | 0 | 0 |
| 5.35 | 1.51 | 1.75 | 0.27 | 1.91 | 1.30 | 1.99 | 0 | 0.03 | 0 | 0.59 | 0 | 0.04 | 0.22 | 0.01 | 0.13 | 0.07 | 0.28 | 0.04 | 0 | 0 | 0 |
| 5.45 | 1.28 | 1.70 | 0.39 | 1.82 | 1.52 | 2.05 | 0 | 0.01 | 0 | 1.75 | 0 | 0.22 | 0.32 | 0.05 | 0.26 | 0.02 | 0.56 | 0 | 0 | 0 | 0 |
| 5.55 | 1.06 | 1.66 | 0.66 | 1.67 | 1.56 | 1.92 | 0 | 0.16 | 0 | 3.65 | 0 | 0.65 | 0.56 | 0.21 | 0.49 | 0.03 | 1.09 | 0.01 | 0 | 0 | 0.10 |
| 5.65 | 0.94 | 1.19 | 0.95 | 1.41 | 1.60 | 1.67 | 0 | 0.52 | 0.02 | 5.08 | 0 | 1.45 | 0.99 | 0.61 | 0.91 | 0.04 | 1.46 | 0.01 | 0 | 0 | 0.35 |
| 5.75 | 0.78 | 0.93 | 1.01 | 1.20 | 1.47 | 1.38 | 0 | 1.07 | 0.19 | 5.69 | 0.05 | 1.89 | 1.57 | 1.61 | 1.39 | 0.06 | 1.67 | 0.05 | 0.09 | 0 | 0.48 |
| 5.85 | 0.63 | 0.82 | 0.98 | 0.96 | 1.31 | 0.93 | 0 | 2.19 | 0.51 | 4.72 | 0.05 | 1.35 | 2.08 | 2.44 | 2.06 | 0.22 | 1.42 | 0.15 | 0.50 | 0 | 1.07 |
| 5.95 | 0.52 | 0.71 | 0.93 | 0.73 | 1.29 | 0.60 | 0 | 2.66 | 1.14 | 2.61 | 0.31 | 0.78 | 2.17 | 3.07 | 2.30 | 0.41 | 1.14 | 0.43 | 1.24 | 0 | 1.66 |

At 600 K:

| r (Å) | F–F | F–K | F–Zn | F–Ag | F–Au | F–Tl | K–K | K–Zn | K–Ag | K–Au | K–Tl | Zn–Zn | Zn–Ag | Zn–Au | Zn–Tl | Ag–Ag | Ag–Au | Ag–Tl | Au–Au | Au–Tl | Tl–Tl |
| --- | --- | --- | --- | --- | --- | --- | --- | --- | --- | --- | --- | --- | --- | --- | --- | --- | --- | --- | --- | --- | --- |
| 1.75 | 0 | 0 | 0.05 | 0 | 0 | 0 | 0 | 0 | 0 | 0 | 0 | 0 | 0 | 0 | 0 | 0 | 0 | 0 | 0 | 0 | 0 |
| 1.85 | 0 | 0 | 1.92 | 0 | 0.15 | 0 | 0 | 0 | 0 | 0 | 0 | 0 | 0 | 0 | 0 | 0 | 0 | 0 | 0 | 0 | 0 |
| 1.95 | 0 | 0 | 7.34 | 0 | 2.69 | 0 | 0 | 0 | 0 | 0 | 0 | 0 | 0 | 0 | 0 | 0 | 0 | 0 | 0 | 0 | 0 |
| 2.05 | 0 | 0 | 8.52 | 0.04 | 4.12 | 0 | 0 | 0 | 0 | 0 | 0 | 0 | 0 | 0 | 0 | 0 | 0 | 0 | 0 | 0 | 0 |
| 2.15 | 0 | 0 | 4.93 | 0.42 | 1.43 | 0 | 0 | 0 | 0 | 0 | 0 | 0 | 0 | 0 | 0 | 0 | 0 | 0 | 0 | 0 | 0 |
| 2.25 | 0 | 0.09 | 1.81 | 1.49 | 0.20 | 0.04 | 0 | 0 | 0 | 0 | 0 | 0 | 0 | 0 | 0 | 0 | 0 | 0 | 0 | 0 | 0 |
| 2.35 | 0.03 | 0.61 | 0.60 | 2.62 | 0.02 | 0.40 | 0 | 0 | 0 | 0 | 0 | 0 | 0 | 0 | 0 | 0 | 0 | 0 | 0 | 0 | 0 |
| 2.45 | 0.23 | 1.95 | 0.19 | 2.98 | 0.01 | 1.10 | 0 | 0 | 0 | 0 | 0 | 0 | 0 | 0 | 0 | 0 | 0 | 0 | 0 | 0 | 0 |
| 2.55 | 0.79 | 3.63 | 0.06 | 2.82 | 0.15 | 1.97 | 0 | 0 | 0 | 0 | 0 | 0 | 0 | 0 | 0 | 0.03 | 0 | 0.04 | 0 | 0 | 0 |
| 2.65 | 1.74 | 4.38 | 0.02 | 2.44 | 0.36 | 2.68 | 0 | 0 | 0.08 | 0 | 0 | 0 | 0 | 0 | 0 | 0.41 | 0 | 0.19 | 0 | 0 | 0 |
| 2.75 | 2.74 | 3.52 | 0.01 | 2.03 | 0.56 | 2.91 | 0 | 0 | 0.21 | 0 | 0 | 0.05 | 0.01 | 0 | 0 | 0.78 | 0 | 0.88 | 2.24 | 0 | 0 |
| 2.85 | 3.30 | 2.69 | 0.01 | 1.65 | 0.88 | 2.99 | 0 | 0 | 0.72 | 0 | 0 | 0.30 | 0.02 | 0 | 0 | 1.76 | 0.04 | 1.64 | 5.97 | 0 | 0.40 |
| 2.95 | 3.20 | 1.73 | 0.02 | 1.31 | 1.01 | 2.67 | 0 | 0 | 2.35 | 0 | 0 | 1.34 | 0.08 | 0 | 0 | 2.85 | 0.02 | 2.90 | 8.33 | 0 | 0.37 |
| 3.05 | 2.81 | 1.01 | 0.03 | 1.19 | 0.95 | 2.22 | 0 | 0.09 | 4.27 | 0 | 0 | 3.35 | 0.29 | 0.04 | 0 | 3.39 | 0.15 | 3.23 | 8.48 | 0 | 2.76 |
| 3.15 | 2.02 | 0.72 | 0.10 | 0.99 | 1.06 | 1.64 | 0 | 0.54 | 3.30 | 0.21 | 0 | 3.63 | 0.65 | 0.14 | 0.13 | 2.90 | 0.25 | 3.98 | 7.66 | 0 | 4.07 |
| 3.25 | 1.27 | 0.52 | 0.21 | 0.81 | 1.24 | 1.07 | 0 | 1.37 | 4.12 | 0.30 | 0 | 1.90 | 1.03 | 0.56 | 0.42 | 2.66 | 0.66 | 3.97 | 5.07 | 0 | 7.02 |
| 3.35 | 0.67 | 0.36 | 0.40 | 0.71 | 1.50 | 0.74 | 0 | 1.75 | 2.88 | 2.10 | 0 | 0.58 | 1.15 | 1.33 | 0.99 | 2.28 | 0.96 | 3.76 | 2.82 | 0 | 6.45 |
| 3.45 | 0.37 | 0.45 | 0.77 | 0.59 | 1.50 | 0.52 | 0 | 1.99 | 1.90 | 4.88 | 0 | 0.82 | 1.65 | 2.07 | 1.52 | 1.64 | 2.07 | 2.85 | 1.86 | 0 | 3.80 |
| 3.55 | 0.24 | 0.40 | 1.18 | 0.45 | 1.60 | 0.26 | 0 | 1.47 | 0.85 | 6.65 | 0 | 1.95 | 1.71 | 2.29 | 2.46 | 1.07 | 2.50 | 2.23 | 1.31 | 0 | 2.43 |
| 3.65 | 0.19 | 0.25 | 1.51 | 0.32 | 1.49 | 0.17 | 0 | 1.49 | 0.20 | 10.87 | 0 | 3.60 | 2.16 | 1.72 | 2.70 | 0.55 | 3.29 | 1.84 | 0.38 | 0 | 1.08 |
| 3.75 | 0.24 | 0.19 | 1.59 | 0.25 | 1.26 | 0.13 | 0 | 0.86 | 0.15 | 13.65 | 0 | 3.81 | 2.29 | 1.37 | 3.11 | 0.42 | 3.34 | 1.03 | 0.25 | 0 | 0.23 |
| 3.85 | 0.40 | 0.15 | 1.44 | 0.22 | 0.99 | 0.16 | 0 | 1.14 | 0 | 9.70 | 0 | 2.95 | 2.55 | 1.50 | 3.01 | 0.25 | 2.70 | 0.85 | 0.19 | 0 | 0.55 |
| 3.95 | 0.67 | 0.05 | 1.12 | 0.27 | 0.87 | 0.21 | 0 | 1.62 | 0 | 6.20 | 0 | 1.38 | 2.33 | 2.24 | 2.74 | 0.24 | 1.92 | 0.69 | 0.09 | 0 | 0.10 |
| 4.05 | 0.92 | 0.11 | 0.78 | 0.37 | 0.75 | 0.37 | 0 | 2.16 | 0 | 4.08 | 0 | 0.57 | 2.21 | 2.44 | 2.20 | 0.29 | 1.26 | 0.82 | 0 | 0 | 0 |
| 4.15 | 0.89 | 0.17 | 0.62 | 0.50 | 0.84 | 0.49 | 0 | 2.42 | 0 | 1.81 | 0 | 0.16 | 1.74 | 2.40 | 1.49 | 0.46 | 0.67 | 1.16 | 0 | 0 | 0 |
| 4.25 | 0.82 | 0.40 | 0.61 | 0.60 | 0.91 | 0.66 | 0 | 2.17 | 0 | 0.54 | 0 | 0.04 | 1.47 | 1.94 | 1.16 | 0.52 | 0.43 | 1.53 | 0 | 0 | 0 |
| 4.35 | 0.69 | 0.63 | 0.70 | 0.77 | 1.13 | 0.81 | 0 | 2.26 | 0 | 0.17 | 0 | 0 | 1.44 | 1.58 | 0.85 | 0.48 | 0.19 | 2.37 | 0 | 0 | 0 |
| 4.45 | 0.70 | 0.98 | 0.87 | 0.95 | 1.15 | 0.87 | 0 | 2.44 | 0 | 0 | 0 | 0 | 1.41 | 1.53 | 1.02 | 0.77 | 0.11 | 2.32 | 0 | 0 | 0 |
| 4.55 | 0.67 | 1.24 | 1.16 | 1.04 | 1.14 | 0.97 | 0 | 2.12 | 0 | 0 | 0 | 0 | 1.40 | 1.84 | 1.25 | 0.81 | 0.07 | 2.49 | 0 | 0 | 0 |
| 4.65 | 0.76 | 1.40 | 1.54 | 1.14 | 1.05 | 1.01 | 0 | 2.16 | 0 | 0 | 0 | 0 | 1.38 | 1.78 | 1.36 | 0.83 | 0.02 | 2.31 | 0 | 0 | 0 |
| 4.75 | 0.87 | 1.57 | 1.79 | 1.25 | 0.96 | 1.26 | 0 | 1.43 | 0 | 0 | 0 | 0 | 1.16 | 1.74 | 1.44 | 0.64 | 0.01 | 2.03 | 0 | 0 | 0 |
| 4.85 | 1.03 | 1.58 | 1.74 | 1.37 | 0.80 | 1.41 | 0 | 1.13 | 0 | 0 | 0 | 0 | 1.08 | 1.35 | 1.33 | 0.56 | 0 | 1.61 | 0 | 0 | 0 |
| 4.95 | 1.25 | 1.67 | 1.39 | 1.46 | 0.72 | 1.59 | 0 | 0.59 | 0 | 0 | 0 | 0 | 0.90 | 0.82 | 0.98 | 0.47 | 0.01 | 1.34 | 0 | 0 | 0 |
| 5.05 | 1.48 | 1.76 | 0.86 | 1.71 | 0.76 | 1.62 | 0 | 0.23 | 0 | 0.08 | 0 | 0 | 0.65 | 0.46 | 0.69 | 0.32 | 0.04 | 1.01 | 0 | 0 | 0 |
| 5.15 | 1.63 | 1.88 | 0.55 | 1.80 | 0.84 | 1.87 | 0 | 0.09 | 0 | 0.08 | 0 | 0 | 0.46 | 0.15 | 0.47 | 0.24 | 0.08 | 0.57 | 0 | 0 | 0 |
| 5.25 | 1.69 | 1.74 | 0.35 | 1.84 | 1.00 | 1.88 | 0 | 0.05 | 0 | 0.43 | 0 | 0.01 | 0.37 | 0.05 | 0.31 | 0.14 | 0.19 | 0.26 | 0 | 0 | 0 |
| 5.35 | 1.54 | 1.93 | 0.35 | 1.85 | 1.21 | 1.99 | 0 | 0.03 | 0 | 1.12 | 0 | 0.07 | 0.32 | 0.05 | 0.33 | 0.08 | 0.36 | 0.21 | 0 | 0 | 0.06 |
| 5.45 | 1.32 | 1.72 | 0.46 | 1.75 | 1.38 | 1.98 | 0 | 0.11 | 0 | 1.63 | 0 | 0.21 | 0.43 | 0.21 | 0.33 | 0.03 | 0.67 | 0.08 | 0 | 0 | 0 |
| 5.55 | 1.15 | 1.52 | 0.66 | 1.60 | 1.48 | 1.74 | 0 | 0.29 | 0.07 | 3.07 | 0 | 0.69 | 0.61 | 0.38 | 0.61 | 0.03 | 1.00 | 0.04 | 0.12 | 0 | 0.10 |
| 5.65 | 0.97 | 1.29 | 0.87 | 1.46 | 1.45 | 1.61 | 0 | 0.55 | 0.13 | 4.11 | 0 | 1.12 | 1.06 | 0.85 | 0.94 | 0.08 | 1.14 | 0.06 | 0.11 | 0 | 0.25 |
| 5.75 | 0.81 | 0.94 | 0.93 | 1.21 | 1.47 | 1.33 | 0 | 1.38 | 0.32 | 4.68 | 0 | 1.62 | 1.45 | 1.49 | 1.41 | 0.12 | 1.33 | 0.09 | 0.46 | 0 | 0.58 |
| 5.85 | 0.68 | 0.82 | 0.94 | 1.01 | 1.45 | 1.03 | 0 | 1.79 | 0.55 | 3.93 | 0.28 | 1.39 | 1.82 | 2.14 | 1.71 | 0.27 | 1.34 | 0.14 | 0.86 | 0 | 1.08 |
| 5.95 | 0.57 | 0.74 | 0.92 | 0.78 | 1.32 | 0.73 | 0 | 2.27 | 0.71 | 3.03 | 0.45 | 0.95 | 1.94 | 2.22 | 1.88 | 0.27 | 1.12 | 0.28 | 1.25 | 0 | 1.59 |

At 775 K:

| r (Å) | F–F | F–K | F–Zn | F–Ag | F–Au | F–Tl | K–K | K–Zn | K–Ag | K–Au | K–Tl | Zn–Zn | Zn–Ag | Zn–Au | Zn–Tl | Ag–Ag | Ag–Au | Ag–Tl | Au–Au | Au–Tl | Tl–Tl |
| --- | --- | --- | --- | --- | --- | --- | --- | --- | --- | --- | --- | --- | --- | --- | --- | --- | --- | --- | --- | --- | --- |
| 1.75 | 0 | 0 | 0.21 | 0 | 0 | 0 | 0 | 0 | 0 | 0 | 0 | 0 | 0 | 0 | 0 | 0 | 0 | 0 | 0 | 0 | 0 |
| 1.85 | 0 | 0 | 2.75 | 0 | 0.21 | 0 | 0 | 0 | 0 | 0 | 0 | 0 | 0 | 0 | 0 | 0 | 0 | 0 | 0 | 0 | 0 |
| 1.95 | 0 | 0 | 7.10 | 0 | 2.69 | 0 | 0 | 0 | 0 | 0 | 0 | 0 | 0 | 0 | 0 | 0 | 0 | 0 | 0 | 0 | 0 |
| 2.05 | 0 | 0 | 7.35 | 0.11 | 3.93 | 0 | 0 | 0 | 0 | 0 | 0 | 0 | 0 | 0 | 0 | 0 | 0 | 0 | 0 | 0 | 0 |
| 2.15 | 0 | 0 | 4.49 | 0.71 | 1.55 | 0.01 | 0 | 0 | 0 | 0 | 0 | 0 | 0 | 0 | 0 | 0 | 0 | 0 | 0 | 0 | 0 |
| 2.25 | 0.01 | 0.12 | 2.09 | 1.76 | 0.30 | 0.20 | 0 | 0 | 0 | 0 | 0 | 0 | 0 | 0 | 0 | 0 | 0 | 0 | 0 | 0 | 0 |
| 2.35 | 0.08 | 0.80 | 0.94 | 2.49 | 0.04 | 0.54 | 0 | 0 | 0 | 0 | 0 | 0 | 0 | 0 | 0 | 0 | 0 | 0 | 0 | 0 | 0 |
| 2.45 | 0.36 | 1.99 | 0.45 | 2.71 | 0.04 | 1.17 | 0 | 0 | 0 | 0 | 0 | 0 | 0 | 0 | 0 | 0.03 | 0 | 0.04 | 0 | 0 | 0 |
| 2.55 | 0.96 | 3.07 | 0.16 | 2.57 | 0.19 | 1.84 | 0 | 0 | 0 | 0 | 0 | 0 | 0 | 0 | 0 | 0.17 | 0 | 0.04 | 0.11 | 0 | 0 |
| 2.65 | 1.89 | 4.06 | 0.07 | 2.22 | 0.36 | 2.47 | 0 | 0 | 0.08 | 0 | 0 | 0.01 | 0.01 | 0 | 0 | 0.56 | 0 | 0.39 | 1.03 | 0 | 0 |
| 2.75 | 2.53 | 3.34 | 0.03 | 1.91 | 0.63 | 2.61 | 0 | 0 | 0.22 | 0 | 0 | 0.08 | 0.02 | 0 | 0 | 1.08 | 0.02 | 0.69 | 2.88 | 0 | 0 |
| 2.85 | 2.92 | 2.84 | 0.04 | 1.55 | 0.81 | 2.79 | 0 | 0.03 | 0.46 | 0 | 0 | 0.41 | 0.07 | 0 | 0 | 2.12 | 0.04 | 1.95 | 6.09 | 0 | 0 |
| 2.95 | 2.95 | 1.70 | 0.04 | 1.34 | 0.85 | 2.46 | 0 | 0.12 | 2.11 | 0 | 0 | 1.56 | 0.12 | 0 | 0.02 | 2.79 | 0.15 | 2.85 | 6.53 | 0 | 1.88 |
| 3.05 | 2.59 | 1.35 | 0.06 | 1.17 | 1.06 | 2.08 | 0 | 0.18 | 3.21 | 0 | 0 | 2.71 | 0.34 | 0.04 | 0.07 | 2.61 | 0.20 | 3.14 | 8.93 | 0 | 1.92 |
| 3.15 | 1.98 | 0.79 | 0.15 | 0.98 | 1.07 | 1.76 | 0 | 0.36 | 4.28 | 0 | 0 | 2.99 | 0.80 | 0.17 | 0.15 | 3.07 | 0.57 | 3.49 | 5.79 | 0 | 3.12 |
| 3.25 | 1.42 | 0.64 | 0.27 | 0.80 | 1.08 | 1.26 | 0 | 1.03 | 3.67 | 0.71 | 0 | 2.34 | 0.84 | 0.57 | 0.52 | 2.19 | 0.83 | 4.11 | 4.89 | 0 | 5.57 |
| 3.35 | 0.91 | 0.51 | 0.45 | 0.75 | 1.30 | 0.76 | 0 | 1.75 | 3.06 | 3.11 | 0 | 1.14 | 1.22 | 1.16 | 0.87 | 1.88 | 1.67 | 3.04 | 3.64 | 0 | 6.00 |
| 3.45 | 0.53 | 0.43 | 0.74 | 0.59 | 1.65 | 0.69 | 0 | 1.75 | 2.29 | 4.97 | 0 | 1.14 | 1.47 | 1.79 | 1.40 | 1.44 | 1.80 | 2.75 | 2.02 | 0 | 5.64 |
| 3.55 | 0.36 | 0.43 | 1.08 | 0.56 | 1.48 | 0.36 | 0 | 1.56 | 1.04 | 7.11 | 0 | 2.06 | 1.71 | 1.96 | 1.94 | 1.23 | 2.31 | 2.41 | 1.39 | 0 | 2.07 |
| 3.65 | 0.28 | 0.27 | 1.36 | 0.41 | 1.41 | 0.26 | 0 | 1.56 | 0.29 | 11.30 | 0 | 3.19 | 2.09 | 1.96 | 2.61 | 0.87 | 2.76 | 2.01 | 0.82 | 0 | 1.36 |
| 3.75 | 0.31 | 0.16 | 1.47 | 0.35 | 1.36 | 0.21 | 0 | 0.97 | 0.08 | 8.46 | 0 | 3.36 | 2.08 | 1.71 | 2.66 | 0.48 | 2.64 | 1.40 | 0.36 | 0 | 1.16 |
| 3.85 | 0.43 | 0.12 | 1.36 | 0.32 | 1.11 | 0.20 | 0 | 1.23 | 0.11 | 9.97 | 0 | 2.66 | 2.17 | 1.78 | 3.06 | 0.49 | 2.15 | 1.22 | 0.49 | 0 | 0.11 |
| 3.95 | 0.68 | 0.11 | 1.13 | 0.35 | 0.93 | 0.22 | 0 | 1.56 | 0 | 6.73 | 0 | 1.68 | 2.25 | 1.91 | 2.62 | 0.58 | 1.98 | 1.05 | 0.14 | 0 | 0.31 |
| 4.05 | 0.78 | 0.11 | 0.92 | 0.41 | 0.84 | 0.32 | 0 | 2.00 | 0.03 | 4.67 | 0 | 0.84 | 2.07 | 2.24 | 2.22 | 0.47 | 1.57 | 1.03 | 0 | 0 | 0.10 |
| 4.15 | 0.80 | 0.28 | 0.73 | 0.53 | 0.86 | 0.45 | 0 | 2.36 | 0.03 | 2.53 | 0 | 0.34 | 1.79 | 2.38 | 1.76 | 0.52 | 0.91 | 1.34 | 0 | 0 | 0 |
| 4.25 | 0.76 | 0.50 | 0.68 | 0.63 | 0.93 | 0.64 | 0 | 2.27 | 0 | 1.27 | 0 | 0.11 | 1.75 | 1.92 | 1.42 | 0.50 | 0.54 | 1.68 | 0.04 | 0 | 0 |
| 4.35 | 0.70 | 0.61 | 0.74 | 0.76 | 1.03 | 0.82 | 0 | 2.28 | 0 | 0.64 | 0 | 0.04 | 1.56 | 1.70 | 1.15 | 0.54 | 0.42 | 1.89 | 0 | 0 | 0 |
| 4.45 | 0.70 | 0.92 | 0.88 | 0.90 | 1.16 | 0.91 | 0 | 2.10 | 0 | 0.22 | 0 | 0 | 1.51 | 1.63 | 1.19 | 0.75 | 0.19 | 2.13 | 0 | 0 | 0 |
| 4.55 | 0.72 | 1.13 | 1.15 | 0.98 | 1.16 | 0.92 | 0 | 2.25 | 0 | 0.05 | 0 | 0 | 1.37 | 1.72 | 1.21 | 0.54 | 0.12 | 2.01 | 0 | 0 | 0 |
| 4.65 | 0.77 | 1.25 | 1.40 | 1.15 | 1.01 | 1.18 | 0 | 1.94 | 0 | 0 | 0 | 0 | 1.29 | 1.63 | 1.26 | 0.48 | 0.02 | 1.93 | 0 | 0 | 0 |
| 4.75 | 0.90 | 1.42 | 1.63 | 1.26 | 0.90 | 1.24 | 0 | 1.75 | 0 | 0 | 0 | 0 | 1.20 | 1.75 | 1.37 | 0.51 | 0.04 | 1.85 | 0 | 0 | 0 |
| 4.85 | 1.04 | 1.63 | 1.62 | 1.34 | 0.88 | 1.43 | 0 | 1.07 | 0 | 0 | 0 | 0 | 0.96 | 1.34 | 1.21 | 0.48 | 0 | 1.65 | 0 | 0 | 0 |
| 4.95 | 1.20 | 1.72 | 1.33 | 1.51 | 0.81 | 1.43 | 0 | 0.62 | 0 | 0.04 | 0 | 0 | 0.90 | 1.04 | 0.89 | 0.42 | 0.04 | 1.61 | 0 | 0 | 0 |
| 5.05 | 1.41 | 1.81 | 0.99 | 1.61 | 0.77 | 1.61 | 0 | 0.58 | 0 | 0.04 | 0 | 0 | 0.70 | 0.58 | 0.87 | 0.41 | 0.07 | 0.90 | 0 | 0 | 0 |
| 5.15 | 1.53 | 1.73 | 0.68 | 1.70 | 0.84 | 1.76 | 0 | 0.23 | 0 | 0.25 | 0 | 0.01 | 0.55 | 0.27 | 0.61 | 0.29 | 0.20 | 0.82 | 0 | 0 | 0 |
| 5.25 | 1.57 | 1.73 | 0.47 | 1.74 | 1.03 | 1.80 | 0 | 0.07 | 0 | 0.87 | 0 | 0.04 | 0.51 | 0.18 | 0.42 | 0.21 | 0.25 | 0.40 | 0 | 0 | 0 |
| 5.35 | 1.49 | 1.84 | 0.45 | 1.78 | 1.08 | 1.70 | 0 | 0.11 | 0 | 1.14 | 0 | 0.12 | 0.55 | 0.12 | 0.37 | 0.18 | 0.42 | 0.33 | 0 | 0 | 0.06 |
| 5.45 | 1.38 | 1.69 | 0.53 | 1.68 | 1.30 | 1.88 | 0 | 0.13 | 0.07 | 2.50 | 0 | 0.29 | 0.65 | 0.24 | 0.48 | 0.09 | 0.72 | 0.24 | 0.07 | 0 | 0.28 |
| 5.55 | 1.18 | 1.44 | 0.66 | 1.53 | 1.43 | 1.77 | 0 | 0.35 | 0.09 | 2.23 | 0 | 0.64 | 0.71 | 0.45 | 0.61 | 0.13 | 0.90 | 0.17 | 0.07 | 0 | 0.27 |
| 5.65 | 0.99 | 1.35 | 0.78 | 1.44 | 1.48 | 1.71 | 0 | 0.55 | 0.19 | 3.49 | 0.05 | 1.03 | 1.04 | 0.91 | 0.98 | 0.11 | 1.04 | 0.08 | 0.18 | 0 | 0.41 |
| 5.75 | 0.88 | 1.13 | 0.86 | 1.24 | 1.45 | 1.39 | 0 | 1.30 | 0.41 | 3.13 | 0 | 1.28 | 1.35 | 1.35 | 1.26 | 0.24 | 1.01 | 0.12 | 0.44 | 0 | 0.94 |
| 5.85 | 0.73 | 1.00 | 0.86 | 1.01 | 1.34 | 1.09 | 0 | 1.55 | 0.49 | 3.76 | 0.10 | 1.25 | 1.57 | 1.82 | 1.54 | 0.25 | 1.09 | 0.22 | 0.78 | 0 | 0.86 |
| 5.95 | 0.64 | 0.82 | 0.91 | 0.85 | 1.43 | 0.82 | 0 | 1.91 | 0.72 | 3.43 | 0.33 | 1.06 | 1.71 | 2.06 | 1.96 | 0.41 | 1.12 | 0.42 | 1.13 | 0 | 1.11 |

At 925 K:

| r (Å) | F–F | F–K | F–Zn | F–Ag | F–Au | F–Tl | K–K | K–Zn | K–Ag | K–Au | K–Tl | Zn–Zn | Zn–Ag | Zn–Au | Zn–Tl | Ag–Ag | Ag–Au | Ag–Tl | Au–Au | Au–Tl | Tl–Tl |
| --- | --- | --- | --- | --- | --- | --- | --- | --- | --- | --- | --- | --- | --- | --- | --- | --- | --- | --- | --- | --- | --- |
| 1.75 | 0 | 0 | 0.35 | 0 | 0 | 0 | 0 | 0 | 0 | 0 | 0 | 0 | 0 | 0 | 0 | 0 | 0 | 0 | 0 | 0 | 0 |
| 1.85 | 0 | 0 | 2.97 | 0 | 0.31 | 0 | 0 | 0 | 0 | 0 | 0 | 0 | 0 | 0 | 0 | 0 | 0 | 0 | 0 | 0 | 0 |
| 1.95 | 0 | 0 | 6.83 | 0.01 | 2.66 | 0 | 0 | 0 | 0 | 0 | 0 | 0 | 0 | 0 | 0 | 0 | 0 | 0 | 0 | 0 | 0 |
| 2.05 | 0 | 0 | 6.87 | 0.21 | 3.70 | 0 | 0 | 0 | 0 | 0 | 0 | 0 | 0 | 0 | 0 | 0 | 0 | 0 | 0 | 0 | 0 |
| 2.15 | 0 | 0.02 | 4.52 | 0.78 | 1.59 | 0.03 | 0 | 0 | 0 | 0 | 0 | 0 | 0 | 0 | 0 | 0 | 0 | 0 | 0 | 0 | 0 |
| 2.25 | 0.02 | 0.16 | 2.26 | 1.70 | 0.45 | 0.23 | 0 | 0 | 0 | 0 | 0 | 0 | 0 | 0 | 0 | 0 | 0 | 0 | 0 | 0 | 0 |
| 2.35 | 0.11 | 0.93 | 1.01 | 2.47 | 0.11 | 0.65 | 0 | 0 | 0 | 0 | 0 | 0 | 0 | 0 | 0 | 0 | 0 | 0 | 0 | 0 | 0 |
| 2.45 | 0.43 | 1.88 | 0.54 | 2.59 | 0.07 | 1.34 | 0 | 0 | 0 | 0 | 0 | 0 | 0 | 0 | 0 | 0 | 0 | 0 | 0 | 0 | 0 |
| 2.55 | 1.03 | 2.99 | 0.24 | 2.52 | 0.19 | 1.75 | 0 | 0 | 0.09 | 0 | 0 | 0 | 0.01 | 0 | 0 | 0.14 | 0 | 0.04 | 0.11 | 0 | 0 |
| 2.65 | 1.82 | 3.54 | 0.13 | 2.14 | 0.33 | 2.26 | 0 | 0 | 0.08 | 0 | 0 | 0 | 0 | 0 | 0 | 0.42 | 0.10 | 0.35 | 1.78 | 0 | 0 |
| 2.75 | 2.41 | 3.01 | 0.07 | 1.80 | 0.56 | 2.56 | 0 | 0 | 0.29 | 0 | 0 | 0.13 | 0.02 | 0 | 0 | 0.97 | 0.27 | 0.88 | 3.14 | 0 | 0.22 |
| 2.85 | 2.75 | 2.33 | 0.06 | 1.53 | 0.78 | 2.49 | 0 | 0 | 1.08 | 0 | 0 | 0.37 | 0.06 | 0 | 0 | 1.68 | 0.14 | 2.18 | 5.36 | 0 | 0 |
| 2.95 | 2.81 | 2.21 | 0.06 | 1.32 | 0.87 | 2.48 | 0 | 0 | 1.52 | 0 | 0 | 1.26 | 0.17 | 0.02 | 0.02 | 2.43 | 0.45 | 2.95 | 7.04 | 0 | 0.76 |
| 3.05 | 2.50 | 1.36 | 0.08 | 1.26 | 1.02 | 2.08 | 0 | 0.12 | 2.92 | 0 | 0 | 2.77 | 0.37 | 0.03 | 0.01 | 2.80 | 0.53 | 3.03 | 7.55 | 0 | 1.43 |
| 3.15 | 2.04 | 1.03 | 0.17 | 0.93 | 1.05 | 1.63 | 0 | 0.53 | 3.69 | 0.11 | 0 | 2.88 | 0.77 | 0.19 | 0.25 | 2.64 | 0.80 | 3.77 | 6.33 | 0 | 4.17 |
| 3.25 | 1.48 | 0.86 | 0.28 | 0.88 | 1.24 | 1.31 | 0 | 0.84 | 3.52 | 1.78 | 0 | 2.34 | 0.89 | 0.49 | 0.39 | 2.50 | 0.80 | 3.49 | 4.27 | 0 | 4.08 |
| 3.35 | 0.95 | 0.47 | 0.49 | 0.74 | 1.32 | 0.88 | 0 | 1.53 | 3.01 | 2.06 | 0 | 1.45 | 1.00 | 1.07 | 0.84 | 2.15 | 1.08 | 2.52 | 3.63 | 0 | 6.24 |
| 3.45 | 0.68 | 0.50 | 0.73 | 0.61 | 1.44 | 0.76 | 0 | 1.55 | 2.19 | 4.65 | 0 | 1.33 | 1.50 | 1.39 | 1.26 | 1.88 | 1.88 | 2.77 | 2.24 | 0 | 5.58 |
| 3.55 | 0.44 | 0.40 | 1.02 | 0.56 | 1.48 | 0.55 | 0 | 1.43 | 0.96 | 7.90 | 0 | 2.02 | 1.81 | 2.06 | 1.99 | 1.26 | 2.52 | 2.64 | 1.76 | 0 | 2.64 |
| 3.65 | 0.36 | 0.28 | 1.23 | 0.48 | 1.38 | 0.38 | 0 | 1.46 | 1.00 | 10.21 | 0 | 2.76 | 2.00 | 1.91 | 2.74 | 1.00 | 2.16 | 1.93 | 0.78 | 0 | 2.10 |
| 3.75 | 0.35 | 0.25 | 1.37 | 0.42 | 1.34 | 0.22 | 0 | 1.14 | 0.35 | 9.14 | 0 | 3.19 | 2.04 | 1.99 | 2.67 | 0.60 | 2.48 | 1.62 | 0.73 | 0 | 0.95 |
| 3.85 | 0.49 | 0.19 | 1.33 | 0.38 | 1.13 | 0.23 | 0 | 1.51 | 0.11 | 8.22 | 0 | 2.65 | 2.17 | 1.81 | 2.65 | 0.51 | 1.75 | 1.52 | 0.20 | 0 | 0.56 |
| 3.95 | 0.65 | 0.19 | 1.16 | 0.38 | 0.94 | 0.22 | 0 | 1.56 | 0.18 | 7.04 | 0 | 1.88 | 2.26 | 1.93 | 2.61 | 0.40 | 1.96 | 1.21 | 0.09 | 0 | 0.32 |
| 4.05 | 0.78 | 0.21 | 0.96 | 0.45 | 0.92 | 0.28 | 0 | 1.79 | 0 | 4.81 | 0 | 1.08 | 1.95 | 2.00 | 2.41 | 0.46 | 1.38 | 1.28 | 0.27 | 0 | 0 |
| 4.15 | 0.78 | 0.30 | 0.83 | 0.52 | 0.88 | 0.46 | 0 | 2.14 | 0 | 2.58 | 0 | 0.41 | 1.90 | 1.98 | 1.61 | 0.39 | 1.10 | 1.32 | 0.09 | 0 | 0.10 |
| 4.25 | 0.71 | 0.40 | 0.75 | 0.62 | 0.87 | 0.56 | 0 | 2.37 | 0.03 | 1.72 | 0 | 0.19 | 1.65 | 2.01 | 1.52 | 0.47 | 0.54 | 1.31 | 0.04 | 0 | 0 |
| 4.35 | 0.67 | 0.66 | 0.77 | 0.75 | 1.06 | 0.70 | 0 | 2.23 | 0.03 | 1.52 | 0 | 0.09 | 1.63 | 1.94 | 1.32 | 0.59 | 0.44 | 1.93 | 0 | 0 | 0 |
| 4.45 | 0.71 | 0.82 | 0.87 | 0.85 | 1.10 | 0.88 | 0 | 2.23 | 0 | 0.22 | 0 | 0.02 | 1.58 | 1.66 | 1.23 | 0.67 | 0.27 | 1.71 | 0 | 0 | 0 |
| 4.55 | 0.74 | 1.07 | 1.05 | 0.99 | 1.06 | 1.02 | 0 | 2.50 | 0 | 0.16 | 0 | 0.01 | 1.31 | 1.67 | 1.26 | 0.61 | 0.23 | 2.14 | 0.04 | 0 | 0 |
| 4.65 | 0.79 | 1.33 | 1.33 | 1.13 | 1.07 | 1.16 | 0 | 1.91 | 0 | 0.05 | 0 | 0 | 1.30 | 1.67 | 1.25 | 0.56 | 0.15 | 2.32 | 0 | 0 | 0 |
| 4.75 | 0.88 | 1.38 | 1.54 | 1.25 | 0.97 | 1.20 | 0 | 1.57 | 0.02 | 0.05 | 0 | 0 | 1.08 | 1.55 | 1.32 | 0.62 | 0.11 | 1.85 | 0 | 0 | 0 |
| 4.85 | 1.04 | 1.41 | 1.55 | 1.35 | 0.83 | 1.35 | 0 | 1.20 | 0 | 0.05 | 0 | 0 | 1.02 | 1.38 | 1.07 | 0.42 | 0.13 | 1.65 | 0.06 | 0 | 0.07 |
| 4.95 | 1.18 | 1.68 | 1.35 | 1.46 | 0.84 | 1.46 | 0 | 0.79 | 0.02 | 0 | 0 | 0 | 0.88 | 1.04 | 1.09 | 0.47 | 0.11 | 1.62 | 0 | 0 | 0 |
| 5.05 | 1.33 | 1.79 | 1.07 | 1.54 | 0.83 | 1.65 | 0 | 0.55 | 0 | 0.18 | 0 | 0 | 0.71 | 0.77 | 0.89 | 0.49 | 0.17 | 0.90 | 0 | 0 | 0 |
| 5.15 | 1.48 | 1.68 | 0.75 | 1.70 | 0.86 | 1.75 | 0 | 0.29 | 0 | 0.75 | 0 | 0.02 | 0.71 | 0.48 | 0.66 | 0.28 | 0.18 | 0.63 | 0 | 0 | 0 |
| 5.25 | 1.51 | 1.84 | 0.56 | 1.65 | 0.94 | 1.78 | 0 | 0.20 | 0.02 | 0.72 | 0 | 0.03 | 0.58 | 0.32 | 0.49 | 0.25 | 0.29 | 0.56 | 0.03 | 0 | 0.06 |
| 5.35 | 1.46 | 1.71 | 0.51 | 1.71 | 1.16 | 1.81 | 0 | 0.15 | 0.04 | 1.35 | 0 | 0.10 | 0.66 | 0.25 | 0.40 | 0.19 | 0.45 | 0.34 | 0.05 | 0 | 0 |
| 5.45 | 1.32 | 1.66 | 0.54 | 1.65 | 1.32 | 1.76 | 0 | 0.22 | 0.15 | 1.83 | 0 | 0.29 | 0.65 | 0.30 | 0.49 | 0.08 | 0.63 | 0.29 | 0.12 | 0 | 0.22 |
| 5.55 | 1.20 | 1.47 | 0.66 | 1.58 | 1.42 | 1.71 | 0 | 0.36 | 0.04 | 1.87 | 0 | 0.62 | 0.78 | 0.52 | 0.70 | 0.19 | 0.85 | 0.14 | 0.19 | 0 | 0.22 |
| 5.65 | 1.06 | 1.31 | 0.77 | 1.41 | 1.37 | 1.61 | 0 | 0.60 | 0.19 | 3.40 | 0 | 0.94 | 1.02 | 0.90 | 0.86 | 0.14 | 0.92 | 0.16 | 0.28 | 0 | 0.26 |
| 5.75 | 0.93 | 1.18 | 0.86 | 1.24 | 1.32 | 1.34 | 0 | 1.12 | 0.33 | 3.38 | 0 | 1.16 | 1.24 | 1.26 | 1.26 | 0.11 | 0.90 | 0.14 | 0.25 | 0 | 0.60 |
| 5.85 | 0.79 | 1.02 | 0.87 | 1.11 | 1.38 | 1.16 | 0 | 1.54 | 0.53 | 2.98 | 0.39 | 1.20 | 1.50 | 1.47 | 1.58 | 0.33 | 1.12 | 0.15 | 0.69 | 0 | 1.02 |
| 5.95 | 0.70 | 0.85 | 0.87 | 0.91 | 1.37 | 0.93 | 0 | 1.66 | 0.74 | 3.22 | 0.14 | 1.16 | 1.62 | 1.81 | 1.75 | 0.39 | 1.18 | 0.27 | 0.91 | 0 | 1.64 |

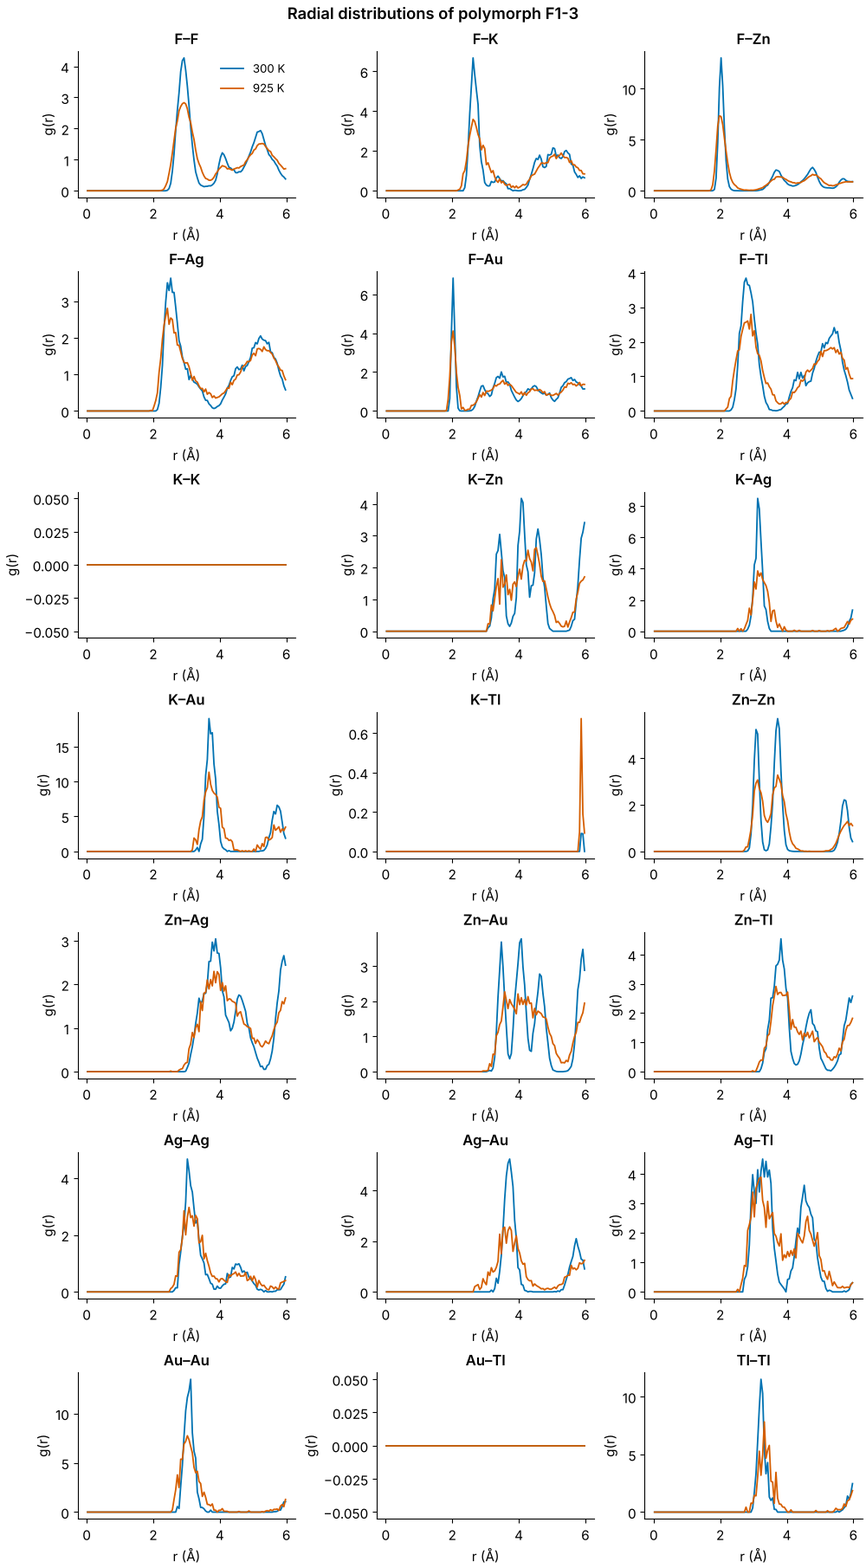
The radial distribution of each pair of elements in polymorph F1-3, at 300 and 925 K.

The number of neighbours is the integral of 4πr²ρ g(r) out to the minimum after the first peak, on the finer steps. A peak under 0.8 doesn't count, and a pair is left out unless g(r), smoothed, then falls to under 1 and under 0.6 of the peak within the range gathered.

| T (K) | Pair | Peak (Å) | Height | Minimum (Å) | Of the second round the first | Of the first round the second |
| --- | --- | --- | --- | --- | --- | --- |
| 300 | F–F | 2.93 | 4.3 | 3.60 | 9.45 | 9.45 |
| 450 | F–F | 2.88 | 3.8 | 3.65 | 9.52 | 9.52 |
| 600 | F–F | 2.83 | 3.3 | 3.65 | 9.50 | 9.50 |
| 775 | F–F | 2.88 | 3.0 | 3.70 | 9.58 | 9.58 |
| 925 | F–F | 2.93 | 2.8 | 3.70 | 9.53 | 9.53 |
| 300 | F–K | 2.62 | 6.7 | 4.00 | 0.28 | 10.01 |
| 450 | F–K | 2.62 | 5.7 | 4.00 | 0.28 | 10.00 |
| 600 | F–K | 2.62 | 4.7 | 4.00 | 0.28 | 9.99 |
| 775 | F–K | 2.62 | 4.2 | 4.00 | 0.28 | 9.97 |
| 925 | F–K | 2.62 | 3.6 | 4.00 | 0.28 | 9.96 |
| 300 | F–Zn | 2.02 | 13.0 | 2.70 | 2.00 | 6.00 |
| 450 | F–Zn | 2.02 | 10.5 | 2.80 | 2.00 | 6.00 |
| 600 | F–Zn | 2.02 | 9.3 | 2.85 | 2.00 | 6.00 |
| 775 | F–Zn | 2.02 | 7.8 | 2.85 | 2.00 | 5.99 |
| 925 | F–Zn | 1.98 | 7.3 | 2.95 | 2.00 | 6.01 |
| 300 | F–Ag | 2.53 | 3.6 | 3.85 | 1.67 | 9.99 |
| 450 | F–Ag | 2.53 | 3.3 | 3.85 | 1.66 | 9.96 |
| 600 | F–Ag | 2.48 | 3.0 | 3.85 | 1.65 | 9.90 |
| 775 | F–Ag | 2.48 | 2.8 | 3.85 | 1.63 | 9.77 |
| 925 | F–Ag | 2.43 | 2.8 | 3.90 | 1.64 | 9.86 |
| 300 | F–Au | 2.02 | 6.8 | 2.40 | 0.17 | 2.00 |
| 450 | F–Au | 2.02 | 5.6 | 2.40 | 0.17 | 2.00 |
| 600 | F–Au | 2.02 | 4.9 | 2.40 | 0.17 | 2.00 |
| 775 | F–Au | 2.02 | 4.2 | 2.40 | 0.17 | 2.00 |
| 925 | F–Au | 2.02 | 4.1 | 2.45 | 0.17 | 2.01 |
| 300 | F–Tl | 2.78 | 3.8 | 3.70 | 0.56 | 10.00 |
| 450 | F–Tl | 2.78 | 3.5 | 3.70 | 0.56 | 10.00 |
| 600 | F–Tl | 2.88 | 3.1 | 3.80 | 0.56 | 10.07 |
| 775 | F–Tl | 2.88 | 2.8 | 3.90 | 0.56 | 10.17 |
| 925 | F–Tl | 2.93 | 2.8 | 3.85 | 0.56 | 10.08 |
| 300 | K–Zn | 3.43 | 3.0 | 3.75 | 1.99 | 0.17 |
| 450 | K–Zn | 3.38 | 2.6 | 3.80 | 2.06 | 0.17 |
| 600 | K–Zn | 3.43 | 2.4 | 3.80 | 2.13 | 0.18 |
| 300 | K–Ag | 3.12 | 8.5 | 3.65 | 2.00 | 0.33 |
| 450 | K–Ag | 3.03 | 6.6 | 3.80 | 2.00 | 0.33 |
| 600 | K–Ag | 3.08 | 4.5 | 3.95 | 2.00 | 0.33 |
| 775 | K–Ag | 3.18 | 5.1 | 4.35 | 2.00 | 0.33 |
| 925 | K–Ag | 3.12 | 3.9 | 4.55 | 2.00 | 0.33 |
| 300 | K–Au | 3.68 | 19.0 | 4.45 | 4.00 | 1.33 |
| 450 | K–Au | 3.62 | 14.9 | 4.55 | 4.00 | 1.33 |
| 600 | K–Au | 3.78 | 15.2 | 4.55 | 4.00 | 1.33 |
| 775 | K–Au | 3.68 | 12.0 | 4.70 | 4.00 | 1.33 |
| 925 | K–Au | 3.68 | 11.3 | 4.90 | 4.01 | 1.34 |
| 300 | Zn–Zn | 3.08 | 5.2 | 3.40 | 2.00 | 2.00 |
| 450 | Zn–Zn | 3.08 | 4.7 | 3.40 | 2.01 | 2.01 |
| 600 | Zn–Zn | 3.12 | 3.8 | 3.40 | 2.02 | 2.02 |
| 450 | Zn–Ag | 3.88 | 2.8 | 5.35 | 4.98 | 9.97 |
| 600 | Zn–Ag | 3.83 | 2.6 | 5.35 | 4.96 | 9.93 |
| 775 | Zn–Ag | 3.93 | 2.3 | 5.25 | 4.78 | 9.56 |
| 925 | Zn–Ag | 3.83 | 2.3 | 5.30 | 4.80 | 9.60 |
| 300 | Zn–Au | 3.48 | 3.7 | 3.75 | 0.51 | 2.03 |
| 925 | Zn–Au | 3.58 | 2.3 | 5.40 | 2.51 | 10.06 |
| 300 | Zn–Tl | 3.83 | 4.5 | 4.30 | 1.00 | 6.02 |
| 450 | Zn–Tl | 3.88 | 3.7 | 4.35 | 1.01 | 6.08 |
| 600 | Zn–Tl | 3.78 | 3.5 | 4.40 | 1.03 | 6.18 |
| 775 | Zn–Tl | 3.88 | 3.1 | 5.40 | 1.67 | 10.05 |
| 925 | Zn–Tl | 3.68 | 2.9 | 5.40 | 1.67 | 10.00 |
| 300 | Ag–Ag | 3.03 | 4.7 | 3.90 | 2.00 | 2.00 |
| 450 | Ag–Ag | 3.12 | 3.8 | 3.95 | 1.99 | 1.99 |
| 600 | Ag–Ag | 3.08 | 3.4 | 3.90 | 1.97 | 1.97 |
| 775 | Ag–Ag | 3.12 | 3.6 | 5.50 | 3.28 | 3.28 |
| 925 | Ag–Ag | 3.08 | 3.0 | 5.50 | 3.29 | 3.29 |
| 300 | Ag–Au | 3.73 | 5.2 | 4.55 | 1.33 | 2.67 |
| 450 | Ag–Au | 3.73 | 4.4 | 4.70 | 1.33 | 2.67 |
| 600 | Ag–Au | 3.68 | 3.7 | 4.85 | 1.33 | 2.67 |
| 775 | Ag–Au | 3.73 | 2.9 | 4.90 | 1.33 | 2.66 |
| 925 | Ag–Au | 3.73 | 2.6 | 4.80 | 1.31 | 2.63 |
| 300 | Ag–Tl | 3.28 | 4.5 | 3.95 | 1.00 | 3.00 |
| 450 | Ag–Tl | 3.23 | 4.6 | 4.05 | 1.02 | 3.06 |
| 600 | Ag–Tl | 3.33 | 4.2 | 4.00 | 1.01 | 3.02 |
| 300 | Au–Au | 3.12 | 13.5 | 3.90 | 2.00 | 2.00 |
| 450 | Au–Au | 2.98 | 12.6 | 3.75 | 2.00 | 2.00 |
| 600 | Au–Au | 2.93 | 9.5 | 4.10 | 2.00 | 2.00 |
| 775 | Au–Au | 3.03 | 9.4 | 4.10 | 2.00 | 2.00 |
| 925 | Au–Au | 3.03 | 7.7 | 4.40 | 1.99 | 1.99 |
| 300 | Tl–Tl | 3.23 | 11.5 | 3.85 | 1.00 | 1.00 |
| 450 | Tl–Tl | 3.23 | 8.6 | 3.95 | 1.00 | 1.00 |
| 600 | Tl–Tl | 3.23 | 7.1 | 4.10 | 1.00 | 1.00 |
| 775 | Tl–Tl | 3.33 | 7.1 | 4.20 | 1.00 | 1.00 |
| 925 | Tl–Tl | 3.33 | 7.8 | 4.30 | 1.00 | 1.00 |

### Vibrational spectra

Each element's spectrum is the power of the Fourier transform of its velocities, in overlapping windows of 4 ps, with the frequencies corrected for the time step. For comparison the 720 harmonic modes of the same box were found at 0 K by finite displacements, up to 16.1 THz, and none is imaginary beyond 0.3i THz. The difference between the two is from expansion and anharmonic motion.

The spectrum of F in 1/THz, smoothed by a Gaussian of σ = 0.15 THz, up to 18.4 THz and without the empty rows:

| THz | Harmonic | 300 K | 450 K | 600 K | 775 K | 925 K |
| --- | --- | --- | --- | --- | --- | --- |
| 0.12 | 0.003 | 0.000 | 0.000 | 0.000 | 0.000 | 0.001 |
| 0.38 | 0.001 | 0.001 | 0.001 | 0.001 | 0.001 | 0.002 |
| 0.62 | 0.004 | 0.003 | 0.004 | 0.004 | 0.005 | 0.007 |
| 0.88 | 0.007 | 0.007 | 0.007 | 0.009 | 0.010 | 0.012 |
| 1.12 | 0.008 | 0.011 | 0.011 | 0.014 | 0.015 | 0.017 |
| 1.38 | 0.014 | 0.015 | 0.016 | 0.019 | 0.020 | 0.021 |
| 1.62 | 0.020 | 0.019 | 0.020 | 0.022 | 0.024 | 0.025 |
| 1.88 | 0.020 | 0.020 | 0.021 | 0.023 | 0.027 | 0.028 |
| 2.12 | 0.018 | 0.021 | 0.023 | 0.026 | 0.029 | 0.033 |
| 2.38 | 0.023 | 0.026 | 0.029 | 0.032 | 0.034 | 0.038 |
| 2.62 | 0.029 | 0.033 | 0.037 | 0.037 | 0.041 | 0.044 |
| 2.88 | 0.033 | 0.043 | 0.045 | 0.044 | 0.051 | 0.053 |
| 3.12 | 0.045 | 0.053 | 0.052 | 0.054 | 0.063 | 0.064 |
| 3.38 | 0.058 | 0.061 | 0.058 | 0.064 | 0.072 | 0.072 |
| 3.62 | 0.067 | 0.070 | 0.065 | 0.073 | 0.079 | 0.079 |
| 3.88 | 0.077 | 0.075 | 0.074 | 0.079 | 0.085 | 0.086 |
| 4.12 | 0.088 | 0.080 | 0.079 | 0.081 | 0.089 | 0.092 |
| 4.38 | 0.081 | 0.081 | 0.080 | 0.085 | 0.093 | 0.098 |
| 4.62 | 0.075 | 0.085 | 0.086 | 0.094 | 0.101 | 0.108 |
| 4.88 | 0.084 | 0.097 | 0.102 | 0.106 | 0.107 | 0.114 |
| 5.12 | 0.115 | 0.112 | 0.118 | 0.114 | 0.116 | 0.118 |
| 5.38 | 0.108 | 0.120 | 0.123 | 0.115 | 0.123 | 0.118 |
| 5.62 | 0.118 | 0.117 | 0.116 | 0.113 | 0.119 | 0.114 |
| 5.88 | 0.108 | 0.113 | 0.107 | 0.107 | 0.109 | 0.108 |
| 6.12 | 0.106 | 0.109 | 0.102 | 0.100 | 0.103 | 0.101 |
| 6.38 | 0.098 | 0.101 | 0.097 | 0.097 | 0.100 | 0.097 |
| 6.62 | 0.085 | 0.094 | 0.097 | 0.098 | 0.099 | 0.097 |
| 6.88 | 0.076 | 0.098 | 0.104 | 0.102 | 0.099 | 0.098 |
| 7.12 | 0.093 | 0.109 | 0.109 | 0.104 | 0.099 | 0.098 |
| 7.38 | 0.106 | 0.109 | 0.109 | 0.103 | 0.099 | 0.097 |
| 7.62 | 0.124 | 0.101 | 0.105 | 0.103 | 0.097 | 0.095 |
| 7.88 | 0.104 | 0.098 | 0.099 | 0.100 | 0.093 | 0.092 |
| 8.12 | 0.094 | 0.093 | 0.095 | 0.093 | 0.088 | 0.088 |
| 8.38 | 0.096 | 0.089 | 0.092 | 0.088 | 0.085 | 0.084 |
| 8.62 | 0.093 | 0.088 | 0.088 | 0.086 | 0.083 | 0.080 |
| 8.88 | 0.089 | 0.083 | 0.086 | 0.083 | 0.080 | 0.076 |
| 9.12 | 0.083 | 0.078 | 0.085 | 0.082 | 0.077 | 0.074 |
| 9.38 | 0.070 | 0.084 | 0.084 | 0.079 | 0.078 | 0.073 |
| 9.62 | 0.070 | 0.088 | 0.081 | 0.075 | 0.075 | 0.071 |
| 9.88 | 0.106 | 0.083 | 0.077 | 0.074 | 0.071 | 0.068 |
| 10.12 | 0.101 | 0.076 | 0.074 | 0.071 | 0.067 | 0.065 |
| 10.38 | 0.079 | 0.072 | 0.071 | 0.067 | 0.064 | 0.062 |
| 10.62 | 0.063 | 0.067 | 0.067 | 0.064 | 0.061 | 0.060 |
| 10.88 | 0.069 | 0.062 | 0.063 | 0.061 | 0.060 | 0.058 |
| 11.12 | 0.063 | 0.062 | 0.063 | 0.059 | 0.059 | 0.057 |
| 11.38 | 0.067 | 0.064 | 0.063 | 0.059 | 0.058 | 0.055 |
| 11.62 | 0.073 | 0.064 | 0.061 | 0.060 | 0.057 | 0.054 |
| 11.88 | 0.076 | 0.057 | 0.058 | 0.057 | 0.055 | 0.054 |
| 12.12 | 0.074 | 0.053 | 0.055 | 0.055 | 0.053 | 0.053 |
| 12.38 | 0.045 | 0.054 | 0.055 | 0.054 | 0.051 | 0.052 |
| 12.62 | 0.034 | 0.055 | 0.054 | 0.054 | 0.050 | 0.050 |
| 12.88 | 0.065 | 0.056 | 0.052 | 0.054 | 0.048 | 0.049 |
| 13.12 | 0.062 | 0.058 | 0.051 | 0.054 | 0.047 | 0.047 |
| 13.38 | 0.053 | 0.058 | 0.051 | 0.052 | 0.045 | 0.044 |
| 13.62 | 0.062 | 0.053 | 0.048 | 0.047 | 0.042 | 0.041 |
| 13.88 | 0.070 | 0.048 | 0.044 | 0.043 | 0.039 | 0.040 |
| 14.12 | 0.058 | 0.043 | 0.040 | 0.040 | 0.037 | 0.038 |
| 14.38 | 0.037 | 0.037 | 0.037 | 0.037 | 0.035 | 0.034 |
| 14.62 | 0.029 | 0.033 | 0.034 | 0.033 | 0.030 | 0.029 |
| 14.88 | 0.028 | 0.029 | 0.029 | 0.029 | 0.025 | 0.026 |
| 15.12 | 0.034 | 0.026 | 0.025 | 0.024 | 0.022 | 0.022 |
| 15.38 | 0.019 | 0.021 | 0.020 | 0.020 | 0.019 | 0.020 |
| 15.62 | 0.025 | 0.016 | 0.014 | 0.016 | 0.016 | 0.017 |
| 15.88 | 0.009 | 0.011 | 0.011 | 0.013 | 0.013 | 0.014 |
| 16.12 | 0.005 | 0.007 | 0.008 | 0.010 | 0.011 | 0.012 |
| 16.38 | 0.001 | 0.005 | 0.006 | 0.008 | 0.009 | 0.010 |
| 16.62 | 0.000 | 0.004 | 0.005 | 0.006 | 0.007 | 0.009 |
| 16.88 | 0.000 | 0.003 | 0.005 | 0.005 | 0.006 | 0.007 |
| 17.12 | 0.000 | 0.003 | 0.004 | 0.005 | 0.006 | 0.006 |
| 17.38 | 0.000 | 0.003 | 0.004 | 0.004 | 0.005 | 0.006 |
| 17.62 | 0.000 | 0.002 | 0.003 | 0.004 | 0.005 | 0.005 |
| 17.88 | 0.000 | 0.002 | 0.003 | 0.003 | 0.004 | 0.005 |
| 18.12 | 0.000 | 0.002 | 0.002 | 0.003 | 0.004 | 0.004 |
| 18.38 | 0.000 | 0.002 | 0.002 | 0.003 | 0.003 | 0.004 |

The spectrum of K in 1/THz, smoothed by a Gaussian of σ = 0.15 THz, up to 18.4 THz and without the empty rows:

| THz | Harmonic | 300 K | 450 K | 600 K | 775 K | 925 K |
| --- | --- | --- | --- | --- | --- | --- |
| 0.12 | 0.007 | 0.000 | 0.000 | 0.000 | 0.000 | 0.001 |
| 0.38 | 0.001 | 0.001 | 0.001 | 0.001 | 0.002 | 0.003 |
| 0.62 | 0.003 | 0.003 | 0.003 | 0.006 | 0.008 | 0.010 |
| 0.88 | 0.007 | 0.007 | 0.008 | 0.016 | 0.019 | 0.028 |
| 1.12 | 0.014 | 0.017 | 0.019 | 0.034 | 0.037 | 0.052 |
| 1.38 | 0.030 | 0.035 | 0.040 | 0.052 | 0.058 | 0.064 |
| 1.62 | 0.043 | 0.051 | 0.052 | 0.050 | 0.063 | 0.060 |
| 1.88 | 0.050 | 0.049 | 0.047 | 0.046 | 0.066 | 0.067 |
| 2.12 | 0.032 | 0.049 | 0.050 | 0.068 | 0.084 | 0.095 |
| 2.38 | 0.061 | 0.080 | 0.093 | 0.111 | 0.113 | 0.135 |
| 2.62 | 0.147 | 0.135 | 0.152 | 0.133 | 0.133 | 0.179 |
| 2.88 | 0.122 | 0.189 | 0.178 | 0.131 | 0.163 | 0.188 |
| 3.12 | 0.129 | 0.198 | 0.193 | 0.150 | 0.219 | 0.176 |
| 3.38 | 0.141 | 0.179 | 0.212 | 0.193 | 0.243 | 0.191 |
| 3.62 | 0.186 | 0.177 | 0.217 | 0.207 | 0.228 | 0.218 |
| 3.88 | 0.178 | 0.176 | 0.218 | 0.223 | 0.233 | 0.259 |
| 4.12 | 0.176 | 0.188 | 0.233 | 0.230 | 0.259 | 0.326 |
| 4.38 | 0.175 | 0.215 | 0.240 | 0.228 | 0.284 | 0.358 |
| 4.62 | 0.176 | 0.262 | 0.243 | 0.294 | 0.308 | 0.315 |
| 4.88 | 0.257 | 0.335 | 0.296 | 0.365 | 0.297 | 0.256 |
| 5.12 | 0.294 | 0.371 | 0.324 | 0.354 | 0.240 | 0.203 |
| 5.38 | 0.460 | 0.335 | 0.269 | 0.270 | 0.183 | 0.147 |
| 5.62 | 0.442 | 0.238 | 0.201 | 0.184 | 0.144 | 0.107 |
| 5.88 | 0.227 | 0.145 | 0.153 | 0.136 | 0.103 | 0.084 |
| 6.12 | 0.140 | 0.116 | 0.111 | 0.101 | 0.071 | 0.072 |
| 6.38 | 0.131 | 0.099 | 0.077 | 0.070 | 0.061 | 0.063 |
| 6.62 | 0.105 | 0.063 | 0.056 | 0.054 | 0.058 | 0.049 |
| 6.88 | 0.050 | 0.041 | 0.046 | 0.044 | 0.051 | 0.040 |
| 7.12 | 0.034 | 0.036 | 0.039 | 0.036 | 0.041 | 0.031 |
| 7.38 | 0.044 | 0.031 | 0.031 | 0.029 | 0.032 | 0.025 |
| 7.62 | 0.026 | 0.023 | 0.027 | 0.023 | 0.027 | 0.024 |
| 7.88 | 0.014 | 0.020 | 0.024 | 0.020 | 0.022 | 0.020 |
| 8.12 | 0.012 | 0.016 | 0.020 | 0.017 | 0.017 | 0.015 |
| 8.38 | 0.009 | 0.014 | 0.016 | 0.014 | 0.013 | 0.014 |
| 8.62 | 0.010 | 0.014 | 0.014 | 0.011 | 0.012 | 0.012 |
| 8.88 | 0.012 | 0.013 | 0.013 | 0.010 | 0.011 | 0.011 |
| 9.12 | 0.008 | 0.010 | 0.010 | 0.009 | 0.009 | 0.010 |
| 9.38 | 0.005 | 0.008 | 0.007 | 0.008 | 0.008 | 0.008 |
| 9.62 | 0.004 | 0.006 | 0.005 | 0.007 | 0.007 | 0.007 |
| 9.88 | 0.003 | 0.005 | 0.005 | 0.006 | 0.006 | 0.006 |
| 10.12 | 0.003 | 0.004 | 0.005 | 0.005 | 0.005 | 0.004 |
| 10.38 | 0.002 | 0.004 | 0.004 | 0.004 | 0.004 | 0.004 |
| 10.62 | 0.002 | 0.003 | 0.003 | 0.004 | 0.004 | 0.004 |
| 10.88 | 0.002 | 0.003 | 0.003 | 0.003 | 0.004 | 0.004 |
| 11.12 | 0.002 | 0.002 | 0.002 | 0.003 | 0.004 | 0.003 |
| 11.38 | 0.002 | 0.002 | 0.002 | 0.002 | 0.004 | 0.003 |
| 11.62 | 0.002 | 0.002 | 0.002 | 0.003 | 0.003 | 0.003 |
| 11.88 | 0.001 | 0.002 | 0.003 | 0.003 | 0.003 | 0.003 |
| 12.12 | 0.001 | 0.002 | 0.003 | 0.003 | 0.003 | 0.003 |
| 12.38 | 0.001 | 0.002 | 0.003 | 0.002 | 0.002 | 0.003 |
| 12.62 | 0.001 | 0.002 | 0.002 | 0.002 | 0.002 | 0.003 |
| 12.88 | 0.001 | 0.002 | 0.002 | 0.002 | 0.002 | 0.002 |
| 13.12 | 0.002 | 0.002 | 0.002 | 0.002 | 0.002 | 0.002 |
| 13.38 | 0.001 | 0.002 | 0.002 | 0.002 | 0.002 | 0.002 |
| 13.62 | 0.002 | 0.002 | 0.002 | 0.002 | 0.002 | 0.002 |
| 13.88 | 0.001 | 0.002 | 0.002 | 0.001 | 0.002 | 0.002 |
| 14.12 | 0.001 | 0.002 | 0.002 | 0.001 | 0.001 | 0.002 |
| 14.38 | 0.001 | 0.001 | 0.001 | 0.001 | 0.001 | 0.001 |
| 14.62 | 0.000 | 0.001 | 0.001 | 0.001 | 0.001 | 0.001 |
| 14.88 | 0.000 | 0.001 | 0.001 | 0.001 | 0.001 | 0.001 |
| 15.12 | 0.000 | 0.001 | 0.001 | 0.001 | 0.001 | 0.001 |
| 15.38 | 0.000 | 0.001 | 0.001 | 0.001 | 0.001 | 0.001 |
| 15.62 | 0.000 | 0.000 | 0.001 | 0.001 | 0.001 | 0.001 |
| 15.88 | 0.000 | 0.000 | 0.000 | 0.000 | 0.001 | 0.001 |
| 16.12 | 0.000 | 0.000 | 0.000 | 0.000 | 0.001 | 0.001 |

The spectrum of Zn in 1/THz, smoothed by a Gaussian of σ = 0.15 THz, up to 18.4 THz and without the empty rows:

| THz | Harmonic | 300 K | 450 K | 600 K | 775 K | 925 K |
| --- | --- | --- | --- | --- | --- | --- |
| 0.12 | 0.011 | 0.000 | 0.001 | 0.001 | 0.001 | 0.002 |
| 0.38 | 0.003 | 0.003 | 0.004 | 0.004 | 0.004 | 0.008 |
| 0.62 | 0.014 | 0.010 | 0.012 | 0.014 | 0.014 | 0.021 |
| 0.88 | 0.025 | 0.018 | 0.020 | 0.026 | 0.027 | 0.035 |
| 1.12 | 0.021 | 0.026 | 0.028 | 0.037 | 0.039 | 0.046 |
| 1.38 | 0.030 | 0.036 | 0.041 | 0.048 | 0.052 | 0.056 |
| 1.62 | 0.053 | 0.049 | 0.055 | 0.059 | 0.067 | 0.070 |
| 1.88 | 0.056 | 0.055 | 0.062 | 0.068 | 0.080 | 0.089 |
| 2.12 | 0.046 | 0.067 | 0.077 | 0.089 | 0.094 | 0.111 |
| 2.38 | 0.089 | 0.091 | 0.107 | 0.119 | 0.116 | 0.131 |
| 2.62 | 0.108 | 0.115 | 0.136 | 0.143 | 0.149 | 0.152 |
| 2.88 | 0.122 | 0.154 | 0.167 | 0.162 | 0.189 | 0.177 |
| 3.12 | 0.183 | 0.200 | 0.192 | 0.184 | 0.215 | 0.198 |
| 3.38 | 0.224 | 0.229 | 0.202 | 0.206 | 0.219 | 0.205 |
| 3.62 | 0.214 | 0.228 | 0.200 | 0.213 | 0.211 | 0.201 |
| 3.88 | 0.188 | 0.202 | 0.199 | 0.203 | 0.191 | 0.187 |
| 4.12 | 0.203 | 0.174 | 0.186 | 0.171 | 0.163 | 0.164 |
| 4.38 | 0.142 | 0.142 | 0.152 | 0.136 | 0.141 | 0.140 |
| 4.62 | 0.107 | 0.123 | 0.127 | 0.124 | 0.125 | 0.125 |
| 4.88 | 0.125 | 0.118 | 0.111 | 0.118 | 0.110 | 0.118 |
| 5.12 | 0.116 | 0.112 | 0.101 | 0.109 | 0.102 | 0.116 |
| 5.38 | 0.091 | 0.104 | 0.097 | 0.104 | 0.104 | 0.114 |
| 5.62 | 0.088 | 0.099 | 0.096 | 0.104 | 0.104 | 0.107 |
| 5.88 | 0.089 | 0.109 | 0.103 | 0.107 | 0.100 | 0.101 |
| 6.12 | 0.107 | 0.120 | 0.109 | 0.106 | 0.096 | 0.096 |
| 6.38 | 0.127 | 0.108 | 0.104 | 0.100 | 0.094 | 0.090 |
| 6.62 | 0.086 | 0.093 | 0.099 | 0.097 | 0.095 | 0.086 |
| 6.88 | 0.064 | 0.100 | 0.104 | 0.095 | 0.093 | 0.083 |
| 7.12 | 0.112 | 0.111 | 0.105 | 0.091 | 0.085 | 0.076 |
| 7.38 | 0.140 | 0.099 | 0.092 | 0.084 | 0.077 | 0.069 |
| 7.62 | 0.098 | 0.076 | 0.074 | 0.074 | 0.068 | 0.061 |
| 7.88 | 0.063 | 0.066 | 0.065 | 0.062 | 0.060 | 0.054 |
| 8.12 | 0.053 | 0.057 | 0.060 | 0.053 | 0.053 | 0.049 |
| 8.38 | 0.056 | 0.051 | 0.053 | 0.049 | 0.047 | 0.044 |
| 8.62 | 0.047 | 0.050 | 0.048 | 0.045 | 0.043 | 0.040 |
| 8.88 | 0.055 | 0.045 | 0.046 | 0.041 | 0.038 | 0.037 |
| 9.12 | 0.046 | 0.041 | 0.043 | 0.038 | 0.035 | 0.034 |
| 9.38 | 0.043 | 0.041 | 0.040 | 0.036 | 0.034 | 0.033 |
| 9.62 | 0.043 | 0.041 | 0.037 | 0.034 | 0.033 | 0.031 |
| 9.88 | 0.058 | 0.037 | 0.035 | 0.033 | 0.030 | 0.030 |
| 10.12 | 0.051 | 0.034 | 0.034 | 0.032 | 0.028 | 0.027 |
| 10.38 | 0.040 | 0.032 | 0.032 | 0.030 | 0.026 | 0.026 |
| 10.62 | 0.033 | 0.029 | 0.029 | 0.028 | 0.025 | 0.025 |
| 10.88 | 0.038 | 0.027 | 0.028 | 0.025 | 0.025 | 0.024 |
| 11.12 | 0.033 | 0.028 | 0.028 | 0.024 | 0.024 | 0.023 |
| 11.38 | 0.030 | 0.029 | 0.027 | 0.023 | 0.023 | 0.022 |
| 11.62 | 0.037 | 0.027 | 0.025 | 0.023 | 0.021 | 0.021 |
| 11.88 | 0.040 | 0.023 | 0.022 | 0.021 | 0.019 | 0.020 |
| 12.12 | 0.034 | 0.019 | 0.019 | 0.019 | 0.017 | 0.019 |
| 12.38 | 0.014 | 0.016 | 0.016 | 0.017 | 0.016 | 0.017 |
| 12.62 | 0.007 | 0.014 | 0.015 | 0.016 | 0.015 | 0.016 |
| 12.88 | 0.014 | 0.013 | 0.013 | 0.015 | 0.014 | 0.015 |
| 13.12 | 0.013 | 0.013 | 0.012 | 0.013 | 0.013 | 0.014 |
| 13.38 | 0.011 | 0.012 | 0.012 | 0.012 | 0.012 | 0.013 |
| 13.62 | 0.013 | 0.011 | 0.011 | 0.011 | 0.011 | 0.012 |
| 13.88 | 0.011 | 0.009 | 0.009 | 0.010 | 0.010 | 0.011 |
| 14.12 | 0.009 | 0.008 | 0.008 | 0.009 | 0.009 | 0.010 |
| 14.38 | 0.006 | 0.006 | 0.007 | 0.008 | 0.008 | 0.009 |
| 14.62 | 0.002 | 0.005 | 0.006 | 0.007 | 0.007 | 0.008 |
| 14.88 | 0.001 | 0.004 | 0.005 | 0.006 | 0.006 | 0.007 |
| 15.12 | 0.001 | 0.004 | 0.005 | 0.005 | 0.005 | 0.006 |
| 15.38 | 0.001 | 0.003 | 0.004 | 0.005 | 0.005 | 0.005 |
| 15.62 | 0.001 | 0.003 | 0.004 | 0.004 | 0.005 | 0.005 |
| 15.88 | 0.001 | 0.002 | 0.003 | 0.004 | 0.004 | 0.004 |
| 16.12 | 0.001 | 0.002 | 0.003 | 0.003 | 0.004 | 0.004 |
| 16.38 | 0.000 | 0.002 | 0.002 | 0.003 | 0.003 | 0.004 |
| 16.62 | 0.000 | 0.002 | 0.002 | 0.003 | 0.003 | 0.003 |
| 16.88 | 0.000 | 0.001 | 0.002 | 0.002 | 0.003 | 0.003 |
| 17.12 | 0.000 | 0.001 | 0.002 | 0.002 | 0.002 | 0.003 |
| 17.38 | 0.000 | 0.001 | 0.002 | 0.002 | 0.002 | 0.002 |
| 17.62 | 0.000 | 0.001 | 0.001 | 0.002 | 0.002 | 0.002 |
| 17.88 | 0.000 | 0.001 | 0.001 | 0.002 | 0.002 | 0.002 |
| 18.12 | 0.000 | 0.001 | 0.001 | 0.001 | 0.002 | 0.002 |
| 18.38 | 0.000 | 0.001 | 0.001 | 0.001 | 0.002 | 0.002 |

The spectrum of Ag in 1/THz, smoothed by a Gaussian of σ = 0.15 THz, up to 18.4 THz and without the empty rows:

| THz | Harmonic | 300 K | 450 K | 600 K | 775 K | 925 K |
| --- | --- | --- | --- | --- | --- | --- |
| 0.12 | 0.038 | 0.014 | 0.009 | 0.007 | 0.010 | 0.014 |
| 0.38 | 0.096 | 0.051 | 0.048 | 0.041 | 0.043 | 0.064 |
| 0.62 | 0.213 | 0.142 | 0.152 | 0.149 | 0.140 | 0.186 |
| 0.88 | 0.267 | 0.254 | 0.275 | 0.310 | 0.304 | 0.349 |
| 1.12 | 0.227 | 0.335 | 0.378 | 0.441 | 0.468 | 0.458 |
| 1.38 | 0.353 | 0.427 | 0.476 | 0.492 | 0.529 | 0.467 |
| 1.62 | 0.526 | 0.471 | 0.467 | 0.450 | 0.461 | 0.418 |
| 1.88 | 0.417 | 0.428 | 0.375 | 0.380 | 0.378 | 0.373 |
| 2.12 | 0.372 | 0.372 | 0.341 | 0.332 | 0.332 | 0.332 |
| 2.38 | 0.337 | 0.306 | 0.323 | 0.286 | 0.279 | 0.270 |
| 2.62 | 0.265 | 0.246 | 0.257 | 0.229 | 0.212 | 0.201 |
| 2.88 | 0.186 | 0.199 | 0.178 | 0.168 | 0.151 | 0.145 |
| 3.12 | 0.136 | 0.146 | 0.126 | 0.120 | 0.113 | 0.108 |
| 3.38 | 0.110 | 0.106 | 0.092 | 0.088 | 0.089 | 0.085 |
| 3.62 | 0.074 | 0.078 | 0.070 | 0.070 | 0.069 | 0.069 |
| 3.88 | 0.048 | 0.055 | 0.057 | 0.060 | 0.054 | 0.056 |
| 4.12 | 0.045 | 0.044 | 0.049 | 0.050 | 0.047 | 0.047 |
| 4.38 | 0.033 | 0.036 | 0.040 | 0.040 | 0.041 | 0.041 |
| 4.62 | 0.027 | 0.032 | 0.033 | 0.035 | 0.036 | 0.037 |
| 4.88 | 0.027 | 0.030 | 0.029 | 0.031 | 0.030 | 0.033 |
| 5.12 | 0.025 | 0.028 | 0.027 | 0.027 | 0.025 | 0.028 |
| 5.38 | 0.023 | 0.026 | 0.026 | 0.023 | 0.020 | 0.023 |
| 5.62 | 0.021 | 0.023 | 0.023 | 0.021 | 0.017 | 0.020 |
| 5.88 | 0.018 | 0.020 | 0.018 | 0.017 | 0.015 | 0.017 |
| 6.12 | 0.018 | 0.018 | 0.015 | 0.014 | 0.013 | 0.015 |
| 6.38 | 0.013 | 0.015 | 0.013 | 0.012 | 0.012 | 0.013 |
| 6.62 | 0.011 | 0.011 | 0.011 | 0.011 | 0.011 | 0.011 |
| 6.88 | 0.009 | 0.008 | 0.010 | 0.009 | 0.009 | 0.010 |
| 7.12 | 0.007 | 0.007 | 0.008 | 0.008 | 0.008 | 0.009 |
| 7.38 | 0.006 | 0.006 | 0.006 | 0.007 | 0.007 | 0.008 |
| 7.62 | 0.006 | 0.006 | 0.006 | 0.007 | 0.007 | 0.008 |
| 7.88 | 0.005 | 0.005 | 0.006 | 0.006 | 0.006 | 0.007 |
| 8.12 | 0.004 | 0.005 | 0.005 | 0.005 | 0.005 | 0.007 |
| 8.38 | 0.004 | 0.004 | 0.005 | 0.005 | 0.005 | 0.006 |
| 8.62 | 0.003 | 0.004 | 0.004 | 0.004 | 0.004 | 0.005 |
| 8.88 | 0.002 | 0.003 | 0.004 | 0.004 | 0.004 | 0.005 |
| 9.12 | 0.001 | 0.003 | 0.003 | 0.003 | 0.003 | 0.004 |
| 9.38 | 0.001 | 0.002 | 0.003 | 0.003 | 0.003 | 0.004 |
| 9.62 | 0.001 | 0.002 | 0.002 | 0.002 | 0.003 | 0.003 |
| 9.88 | 0.001 | 0.002 | 0.002 | 0.002 | 0.003 | 0.003 |
| 10.12 | 0.001 | 0.001 | 0.002 | 0.002 | 0.002 | 0.003 |
| 10.38 | 0.001 | 0.001 | 0.002 | 0.002 | 0.002 | 0.002 |
| 10.62 | 0.000 | 0.001 | 0.001 | 0.002 | 0.002 | 0.002 |
| 10.88 | 0.000 | 0.001 | 0.001 | 0.002 | 0.002 | 0.002 |
| 11.12 | 0.000 | 0.001 | 0.001 | 0.001 | 0.002 | 0.002 |
| 11.38 | 0.000 | 0.001 | 0.001 | 0.001 | 0.001 | 0.002 |
| 11.62 | 0.000 | 0.001 | 0.001 | 0.001 | 0.001 | 0.002 |
| 11.88 | 0.000 | 0.001 | 0.001 | 0.001 | 0.001 | 0.002 |
| 12.12 | 0.001 | 0.001 | 0.001 | 0.001 | 0.001 | 0.002 |
| 12.38 | 0.001 | 0.001 | 0.001 | 0.001 | 0.001 | 0.001 |
| 12.62 | 0.000 | 0.001 | 0.001 | 0.001 | 0.001 | 0.001 |
| 12.88 | 0.001 | 0.001 | 0.001 | 0.001 | 0.001 | 0.001 |
| 13.12 | 0.001 | 0.001 | 0.001 | 0.001 | 0.001 | 0.001 |
| 13.38 | 0.000 | 0.001 | 0.001 | 0.001 | 0.001 | 0.001 |
| 13.62 | 0.000 | 0.001 | 0.001 | 0.001 | 0.001 | 0.001 |
| 13.88 | 0.000 | 0.001 | 0.001 | 0.001 | 0.001 | 0.001 |
| 14.12 | 0.000 | 0.000 | 0.000 | 0.001 | 0.001 | 0.001 |
| 14.38 | 0.000 | 0.000 | 0.000 | 0.000 | 0.001 | 0.001 |
| 14.62 | 0.000 | 0.000 | 0.000 | 0.000 | 0.001 | 0.001 |
| 14.88 | 0.000 | 0.000 | 0.000 | 0.000 | 0.000 | 0.001 |

The spectrum of Au in 1/THz, smoothed by a Gaussian of σ = 0.15 THz, up to 18.4 THz and without the empty rows:

| THz | Harmonic | 300 K | 450 K | 600 K | 775 K | 925 K |
| --- | --- | --- | --- | --- | --- | --- |
| 0.12 | 0.034 | 0.001 | 0.001 | 0.002 | 0.003 | 0.007 |
| 0.38 | 0.005 | 0.007 | 0.008 | 0.010 | 0.014 | 0.028 |
| 0.62 | 0.018 | 0.051 | 0.039 | 0.050 | 0.074 | 0.105 |
| 0.88 | 0.094 | 0.183 | 0.135 | 0.162 | 0.213 | 0.254 |
| 1.12 | 0.274 | 0.360 | 0.301 | 0.361 | 0.388 | 0.418 |
| 1.38 | 0.417 | 0.501 | 0.484 | 0.561 | 0.547 | 0.577 |
| 1.62 | 0.590 | 0.674 | 0.679 | 0.734 | 0.702 | 0.656 |
| 1.88 | 0.835 | 0.701 | 0.698 | 0.699 | 0.658 | 0.546 |
| 2.12 | 0.569 | 0.466 | 0.461 | 0.422 | 0.391 | 0.359 |
| 2.38 | 0.309 | 0.239 | 0.263 | 0.215 | 0.201 | 0.220 |
| 2.62 | 0.167 | 0.139 | 0.180 | 0.134 | 0.126 | 0.135 |
| 2.88 | 0.100 | 0.102 | 0.126 | 0.094 | 0.095 | 0.095 |
| 3.12 | 0.076 | 0.078 | 0.090 | 0.072 | 0.080 | 0.074 |
| 3.38 | 0.060 | 0.062 | 0.062 | 0.058 | 0.060 | 0.054 |
| 3.62 | 0.041 | 0.046 | 0.043 | 0.044 | 0.042 | 0.042 |
| 3.88 | 0.027 | 0.030 | 0.034 | 0.032 | 0.033 | 0.035 |
| 4.12 | 0.023 | 0.022 | 0.026 | 0.023 | 0.026 | 0.029 |
| 4.38 | 0.018 | 0.017 | 0.019 | 0.017 | 0.020 | 0.024 |
| 4.62 | 0.012 | 0.014 | 0.015 | 0.014 | 0.017 | 0.020 |
| 4.88 | 0.012 | 0.014 | 0.014 | 0.015 | 0.016 | 0.019 |
| 5.12 | 0.010 | 0.014 | 0.015 | 0.014 | 0.015 | 0.017 |
| 5.38 | 0.012 | 0.013 | 0.016 | 0.013 | 0.015 | 0.016 |
| 5.62 | 0.015 | 0.012 | 0.015 | 0.011 | 0.013 | 0.013 |
| 5.88 | 0.013 | 0.012 | 0.013 | 0.010 | 0.011 | 0.011 |
| 6.12 | 0.014 | 0.010 | 0.010 | 0.008 | 0.008 | 0.009 |
| 6.38 | 0.008 | 0.007 | 0.007 | 0.007 | 0.007 | 0.008 |
| 6.62 | 0.004 | 0.005 | 0.006 | 0.005 | 0.007 | 0.007 |
| 6.88 | 0.003 | 0.004 | 0.005 | 0.005 | 0.006 | 0.006 |
| 7.12 | 0.004 | 0.004 | 0.005 | 0.005 | 0.005 | 0.005 |
| 7.38 | 0.003 | 0.003 | 0.004 | 0.004 | 0.005 | 0.005 |
| 7.62 | 0.003 | 0.003 | 0.004 | 0.003 | 0.004 | 0.004 |
| 7.88 | 0.002 | 0.002 | 0.003 | 0.003 | 0.004 | 0.004 |
| 8.12 | 0.002 | 0.002 | 0.003 | 0.003 | 0.003 | 0.004 |
| 8.38 | 0.003 | 0.002 | 0.003 | 0.003 | 0.003 | 0.003 |
| 8.62 | 0.003 | 0.003 | 0.003 | 0.003 | 0.003 | 0.003 |
| 8.88 | 0.003 | 0.002 | 0.002 | 0.002 | 0.003 | 0.003 |
| 9.12 | 0.002 | 0.002 | 0.002 | 0.002 | 0.003 | 0.003 |
| 9.38 | 0.002 | 0.002 | 0.003 | 0.002 | 0.003 | 0.003 |
| 9.62 | 0.001 | 0.002 | 0.003 | 0.002 | 0.003 | 0.003 |
| 9.88 | 0.002 | 0.003 | 0.003 | 0.002 | 0.003 | 0.003 |
| 10.12 | 0.002 | 0.003 | 0.003 | 0.003 | 0.003 | 0.003 |
| 10.38 | 0.003 | 0.003 | 0.003 | 0.003 | 0.003 | 0.003 |
| 10.62 | 0.003 | 0.002 | 0.003 | 0.003 | 0.003 | 0.003 |
| 10.88 | 0.005 | 0.002 | 0.002 | 0.003 | 0.003 | 0.003 |
| 11.12 | 0.003 | 0.002 | 0.002 | 0.002 | 0.003 | 0.004 |
| 11.38 | 0.001 | 0.002 | 0.002 | 0.002 | 0.003 | 0.004 |
| 11.62 | 0.001 | 0.002 | 0.003 | 0.003 | 0.004 | 0.004 |
| 11.88 | 0.001 | 0.002 | 0.003 | 0.003 | 0.004 | 0.005 |
| 12.12 | 0.001 | 0.002 | 0.004 | 0.004 | 0.004 | 0.005 |
| 12.38 | 0.001 | 0.003 | 0.004 | 0.004 | 0.004 | 0.005 |
| 12.62 | 0.002 | 0.004 | 0.005 | 0.004 | 0.005 | 0.005 |
| 12.88 | 0.005 | 0.004 | 0.005 | 0.005 | 0.006 | 0.005 |
| 13.12 | 0.003 | 0.004 | 0.006 | 0.006 | 0.006 | 0.006 |
| 13.38 | 0.002 | 0.005 | 0.007 | 0.007 | 0.007 | 0.007 |
| 13.62 | 0.002 | 0.006 | 0.008 | 0.009 | 0.008 | 0.008 |
| 13.88 | 0.004 | 0.007 | 0.010 | 0.010 | 0.009 | 0.009 |
| 14.12 | 0.007 | 0.010 | 0.013 | 0.010 | 0.010 | 0.011 |
| 14.38 | 0.005 | 0.014 | 0.016 | 0.012 | 0.011 | 0.010 |
| 14.62 | 0.002 | 0.017 | 0.017 | 0.013 | 0.011 | 0.009 |
| 14.88 | 0.018 | 0.019 | 0.017 | 0.014 | 0.010 | 0.009 |
| 15.12 | 0.040 | 0.019 | 0.016 | 0.012 | 0.009 | 0.008 |
| 15.38 | 0.025 | 0.017 | 0.012 | 0.009 | 0.008 | 0.007 |
| 15.62 | 0.033 | 0.011 | 0.007 | 0.007 | 0.006 | 0.005 |
| 15.88 | 0.011 | 0.007 | 0.005 | 0.005 | 0.004 | 0.004 |
| 16.12 | 0.006 | 0.004 | 0.003 | 0.003 | 0.003 | 0.003 |
| 16.38 | 0.001 | 0.002 | 0.002 | 0.002 | 0.002 | 0.002 |
| 16.62 | 0.000 | 0.001 | 0.001 | 0.001 | 0.002 | 0.002 |
| 16.88 | 0.000 | 0.001 | 0.001 | 0.001 | 0.001 | 0.001 |
| 17.12 | 0.000 | 0.001 | 0.001 | 0.001 | 0.001 | 0.001 |
| 17.38 | 0.000 | 0.000 | 0.001 | 0.001 | 0.001 | 0.001 |
| 17.62 | 0.000 | 0.000 | 0.000 | 0.001 | 0.001 | 0.001 |
| 17.88 | 0.000 | 0.000 | 0.000 | 0.000 | 0.001 | 0.001 |
| 18.12 | 0.000 | 0.000 | 0.000 | 0.000 | 0.001 | 0.001 |
| 18.38 | 0.000 | 0.000 | 0.000 | 0.000 | 0.001 | 0.001 |

The spectrum of Tl in 1/THz, smoothed by a Gaussian of σ = 0.15 THz, up to 18.4 THz and without the empty rows:

| THz | Harmonic | 300 K | 450 K | 600 K | 775 K | 925 K |
| --- | --- | --- | --- | --- | --- | --- |
| 0.12 | 0.055 | 0.017 | 0.011 | 0.012 | 0.013 | 0.017 |
| 0.38 | 0.117 | 0.076 | 0.066 | 0.085 | 0.069 | 0.096 |
| 0.62 | 0.264 | 0.222 | 0.218 | 0.257 | 0.228 | 0.292 |
| 0.88 | 0.406 | 0.421 | 0.459 | 0.511 | 0.511 | 0.560 |
| 1.12 | 0.614 | 0.641 | 0.668 | 0.737 | 0.723 | 0.723 |
| 1.38 | 0.681 | 0.723 | 0.651 | 0.686 | 0.641 | 0.630 |
| 1.62 | 0.502 | 0.528 | 0.465 | 0.444 | 0.439 | 0.435 |
| 1.88 | 0.267 | 0.322 | 0.321 | 0.293 | 0.323 | 0.307 |
| 2.12 | 0.235 | 0.245 | 0.251 | 0.237 | 0.267 | 0.221 |
| 2.38 | 0.204 | 0.187 | 0.229 | 0.199 | 0.216 | 0.161 |
| 2.62 | 0.203 | 0.150 | 0.186 | 0.141 | 0.142 | 0.118 |
| 2.88 | 0.123 | 0.119 | 0.117 | 0.087 | 0.088 | 0.088 |
| 3.12 | 0.074 | 0.077 | 0.073 | 0.062 | 0.066 | 0.066 |
| 3.38 | 0.042 | 0.050 | 0.051 | 0.046 | 0.050 | 0.049 |
| 3.62 | 0.032 | 0.041 | 0.044 | 0.037 | 0.039 | 0.040 |
| 3.88 | 0.032 | 0.035 | 0.041 | 0.032 | 0.030 | 0.034 |
| 4.12 | 0.029 | 0.028 | 0.032 | 0.024 | 0.026 | 0.027 |
| 4.38 | 0.021 | 0.020 | 0.022 | 0.016 | 0.021 | 0.021 |
| 4.62 | 0.014 | 0.014 | 0.014 | 0.013 | 0.016 | 0.017 |
| 4.88 | 0.010 | 0.011 | 0.010 | 0.010 | 0.011 | 0.013 |
| 5.12 | 0.006 | 0.008 | 0.008 | 0.008 | 0.008 | 0.010 |
| 5.38 | 0.004 | 0.005 | 0.007 | 0.007 | 0.006 | 0.008 |
| 5.62 | 0.003 | 0.004 | 0.005 | 0.006 | 0.005 | 0.007 |
| 5.88 | 0.003 | 0.004 | 0.004 | 0.005 | 0.005 | 0.005 |
| 6.12 | 0.003 | 0.004 | 0.004 | 0.004 | 0.004 | 0.004 |
| 6.38 | 0.003 | 0.004 | 0.003 | 0.003 | 0.004 | 0.004 |
| 6.62 | 0.003 | 0.003 | 0.003 | 0.003 | 0.004 | 0.004 |
| 6.88 | 0.002 | 0.003 | 0.003 | 0.003 | 0.003 | 0.003 |
| 7.12 | 0.002 | 0.003 | 0.002 | 0.003 | 0.003 | 0.003 |
| 7.38 | 0.003 | 0.003 | 0.002 | 0.002 | 0.003 | 0.003 |
| 7.62 | 0.002 | 0.003 | 0.002 | 0.002 | 0.003 | 0.002 |
| 7.88 | 0.002 | 0.002 | 0.002 | 0.002 | 0.002 | 0.002 |
| 8.12 | 0.002 | 0.002 | 0.002 | 0.002 | 0.002 | 0.002 |
| 8.38 | 0.001 | 0.001 | 0.001 | 0.002 | 0.002 | 0.002 |
| 8.62 | 0.001 | 0.001 | 0.001 | 0.001 | 0.002 | 0.002 |
| 8.88 | 0.001 | 0.001 | 0.001 | 0.001 | 0.002 | 0.002 |
| 9.12 | 0.001 | 0.001 | 0.001 | 0.001 | 0.001 | 0.001 |
| 9.38 | 0.001 | 0.001 | 0.001 | 0.001 | 0.001 | 0.001 |
| 9.62 | 0.000 | 0.001 | 0.001 | 0.001 | 0.001 | 0.001 |
| 9.88 | 0.001 | 0.001 | 0.001 | 0.001 | 0.001 | 0.001 |
| 10.12 | 0.000 | 0.001 | 0.001 | 0.001 | 0.001 | 0.001 |
| 10.38 | 0.000 | 0.001 | 0.001 | 0.001 | 0.001 | 0.001 |
| 10.62 | 0.000 | 0.001 | 0.001 | 0.001 | 0.001 | 0.001 |
| 10.88 | 0.000 | 0.000 | 0.001 | 0.001 | 0.001 | 0.001 |
| 11.12 | 0.000 | 0.000 | 0.001 | 0.001 | 0.001 | 0.001 |
| 11.38 | 0.000 | 0.000 | 0.001 | 0.000 | 0.001 | 0.001 |
| 11.62 | 0.000 | 0.001 | 0.000 | 0.000 | 0.000 | 0.001 |
| 11.88 | 0.000 | 0.000 | 0.000 | 0.000 | 0.000 | 0.001 |
| 12.12 | 0.001 | 0.000 | 0.000 | 0.000 | 0.000 | 0.000 |

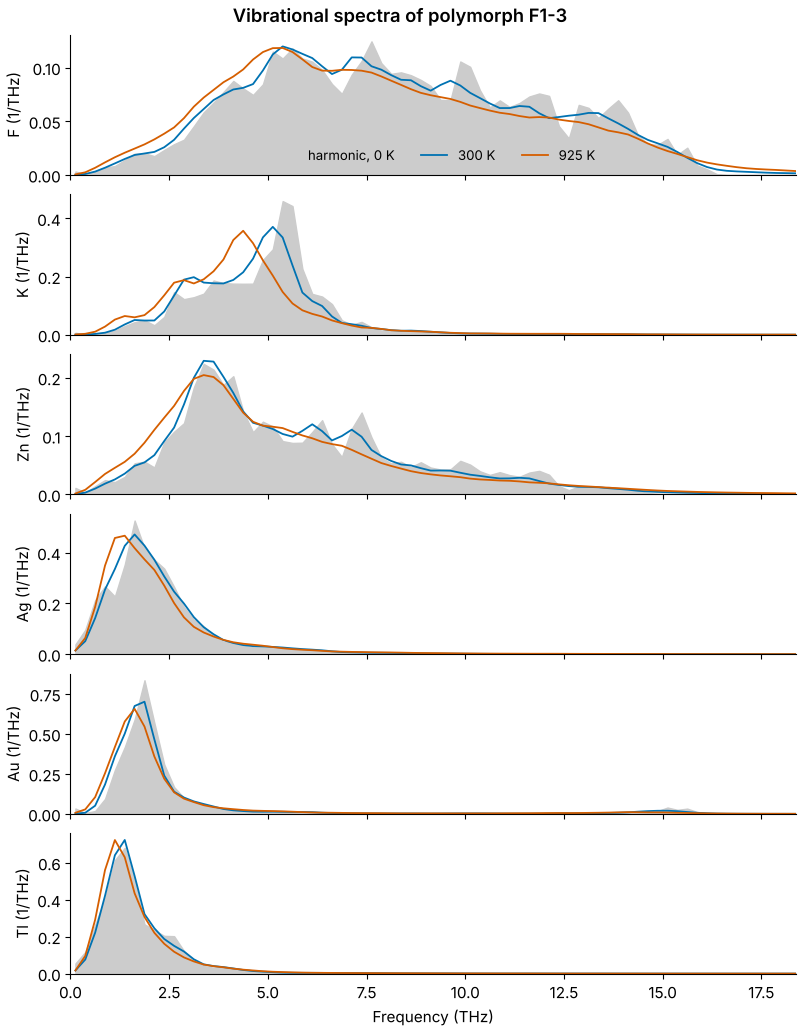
Each element's vibrational spectrum in polymorph F1-3, from its velocities at 300 and 925 K, over the harmonic spectrum of the same box at 0 K (grey). Each curve has an area of 1.

Each element's mean frequency is the first moment of its spectrum before smoothing, from 0.2 THz to a quarter above the highest harmonic mode. Broad tails count in it, so it can rise while the peaks fall. The table has it in THz, with the error from the scatter between parts of the run, and its change from the harmonic one.

| Element | Harmonic | 300 K | 450 K | 600 K | 775 K | 925 K |
| --- | --- | --- | --- | --- | --- | --- |
| F | 8.30 | 8.19 ± 0.07 (−1.4%) | 8.15 ± 0.01 (−1.8%) | 8.11 ± 0.02 (−2.3%) | 7.94 ± 0.02 (−4.3%) | 7.90 ± 0.02 (−4.9%) |
| K | 4.82 | 4.66 ± 0.12 (−3.4%) | 4.59 ± 0.05 (−4.8%) | 4.57 ± 0.05 (−5.2%) | 4.41 ± 0.05 (−8.6%) | 4.30 ± 0.04 (−10.8%) |
| Zn | 5.76 | 5.64 ± 0.06 (−2.1%) | 5.62 ± 0.04 (−2.5%) | 5.53 ± 0.02 (−4.0%) | 5.43 ± 0.06 (−5.8%) | 5.37 ± 0.03 (−6.7%) |
| Ag | 2.17 | 2.26 ± 0.03 (+4.2%) | 2.24 ± 0.02 (+3.2%) | 2.21 ± 0.04 (+2.0%) | 2.19 ± 0.01 (+1.0%) | 2.21 ± 0.03 (+1.9%) |
| Au | 2.64 | 2.55 ± 0.02 (−3.6%) | 2.65 ± 0.04 (+0.2%) | 2.48 ± 0.04 (−6.0%) | 2.47 ± 0.04 (−6.4%) | 2.45 ± 0.05 (−7.3%) |
| Tl | 1.67 | 1.73 ± 0.02 (+3.7%) | 1.75 ± 0.03 (+5.0%) | 1.66 ± 0.02 (−0.2%) | 1.71 ± 0.02 (+2.6%) | 1.67 ± 0.03 (+0.1%) |

## NMR shieldings of KTl2Zn12Ag6Au3F36, polymorph F1-3

A magnetic field drives currents in the electrons, whose own field at a nucleus is −σB. The shielding tensor σ has principal values σ₁₁ ≤ σ₂₂ ≤ σ₃₃. Their mean is the isotropic shielding, which places a line under fast spinning. The span σ₃₃ − σ₁₁ and the skew, 3(mean − σ₂₂)/span, give the shape of a powder's line at rest. A spectrum shows shifts and not shieldings, δ = σ(reference) − σ, so each reference here is calculated too.

VASP finds the currents by linear response with gauge-including projectors (GIPAW), at a cutoff of 600 eV and with scalar relativity. It has that response neither for hybrids nor with the kinetic-energy density, so the functional is r²SCAN-L, the form of r²SCAN that takes the density's Laplacian in its place, on the structures as r²SCAN+rVV10 relaxed them. Its gaps are too narrow, which tends to stretch the differences between sites. The k-meshes are moved off Γ, which makes them converge faster, and each crystal is run on two. Their difference is the error bar, which leaves out the functional's error, vibrations and spin–orbit coupling. That last omission matters at and beside Au, Tl.

VASP lists each atom's tensor without and with the field of the sample's own magnetisation. The first is used here, and that field is added for a sphere from the valence electrons' susceptibility, since spherical cores add nothing to another nucleus's isotropic shielding. VASP has two approximations to that susceptibility, and this is the one called vGv, whereas its own second column takes pGv. The tensors are then averaged over the crystal's symmetry, of which VASP may use only a part.

Polymorph F1-3 has the space group P1 and 60 atoms in its cell. Taken as metals: AgAu3.

For reference, ZnF2, TlAg2F5, ZnAgF3, KZnF3 and AgAu3 are relaxed in the same way and put through the same calculation. They made up the lowest mixture of competing phases at 0 K in the learned potential of the structure search. DFT may favour another mixture, so a sample that split could hold other phases, with other spectra.

### KTl2Zn12Ag6Au3F36, polymorph F1-3

Within 0.02 Å its space group is P1, and its cell of 60 atoms has these vectors in Å, which fix x, y and z: a₁ = (7.4185, 0.0000, 0.0000); a₂ = (-3.6377, 8.3509, 0.0000); a₃ = (-0.5304, -3.2406, 12.4646). Each atom's number in VASP's tables for this cell (a supercell has its own), its site and its fractional coordinates are:

```
  1 F1    0.60011 0.36622 0.64683
  2 F2    0.71296 0.03780 0.14195
  3 F3    0.99415 0.87697 0.09293
  4 F4    0.19312 0.53537 0.59465
  5 F5    0.56743 0.67840 0.73673
  6 F6    0.76636 0.82134 0.26407
  7 F7    0.48609 0.30547 0.40706
  8 F8    0.34311 0.62524 0.90962
  9 F9    0.62336 0.46313 0.85901
 10 F10   0.73741 0.13584 0.35384
 11 F11   0.02295 0.67789 0.22866
 12 F12   0.97962 0.48886 0.77146
 13 F13   0.26362 0.02903 0.64760
 14 F14   0.38162 0.70319 0.14194
 15 F15   0.66195 0.51948 0.08669
 16 F16   0.87135 0.21563 0.59293
 17 F17   0.23130 0.34036 0.73629
 18 F18   0.43719 0.49236 0.26681
 19 F19   0.13167 0.95280 0.40782
 20 F20   0.98531 0.28403 0.90996
 21 F21   0.28949 0.12885 0.86024
 22 F22   0.39870 0.80109 0.35411
 23 F23   0.69430 0.34383 0.22885
 24 F24   0.64189 0.15347 0.76473
 25 F25   0.93434 0.69589 0.64557
 26 F26   0.04440 0.36873 0.14207
 27 F27   0.34768 0.21469 0.09098
 28 F28   0.51836 0.86010 0.59417
 29 F29   0.89586 0.00711 0.73139
 30 F30   0.10778 0.16013 0.26837
 31 F31   0.80941 0.63066 0.40479
 32 F32   0.67224 0.97999 0.91324
 33 F33   0.95223 0.79727 0.85774
 34 F34   0.06929 0.47051 0.35507
 35 F35   0.35721 0.01344 0.23385
 36 F36   0.30984 0.82004 0.77148
 37 K1    0.50159 0.08340 0.50169
 38 Zn1   0.27419 0.58078 0.75386
 39 Zn2   0.06094 0.91818 0.24853
 40 Zn3   0.77040 0.58234 0.75028
 41 Zn4   0.56326 0.91638 0.24958
 42 Zn5   0.93752 0.24771 0.75305
 43 Zn6   0.72763 0.58220 0.24430
 44 Zn7   0.43800 0.24966 0.75298
 45 Zn8   0.23082 0.58385 0.24955
 46 Zn9   0.60542 0.91718 0.75533
 47 Zn10  0.39976 0.25323 0.24738
 48 Zn11  0.10293 0.91632 0.75064
 49 Zn12  0.89990 0.24980 0.25133
 50 Ag1   0.16079 0.74121 0.50051
 51 Ag2   0.68234 0.24949 0.01444
 52 Ag3   0.33011 0.41184 0.99604
 53 Ag4   0.84176 0.42650 0.50048
 54 Ag5   0.00580 0.08578 0.00237
 55 Ag6   0.66846 0.75062 0.00109
 56 Au1   0.33767 0.41932 0.50005
 57 Au2   0.00173 0.08419 0.50066
 58 Au3   0.66596 0.74687 0.50030
 59 Tl1   0.34129 0.92678 0.99863
 60 Tl2   0.99053 0.57279 0.99868
```

| Site | Atoms in the cell | Neighbours (within 1.2 times either atom's nearest, as they are or scaled by covalent radii, with no atom but hydrogen between; a cation among anions lists only those) |
| --- | --- | --- |
| F1 | 1 | 2 Zn at 2.00–2.05 Å; 1 K at 2.64 Å; 1 Ag at 2.65 Å |
| F2 | 1 | 2 Zn at 2.04 Å; 3 Ag at 2.73–2.85 Å; 1 Tl at 2.93 Å |
| F3 | 1 | 1 Zn at 1.96 Å; 2 Ag at 2.35–2.41 Å; 2 Tl at 2.77–2.81 Å |
| F4 | 1 | 1 Zn at 2.02 Å; 1 Au at 2.05 Å; 2 Ag at 2.52–2.53 Å |
| F5 | 1 | 3 Zn at 2.04 Å |
| F6 | 1 | 3 Zn at 2.04–2.04 Å |
| F7 | 1 | 1 Zn at 2.03 Å; 1 Au at 2.05 Å; 1 Ag at 2.54 Å; 1 K at 2.61 Å |
| F8 | 1 | 1 Zn at 1.96 Å; 2 Ag at 2.35–2.41 Å; 2 Tl at 2.75–2.81 Å |
| F9 | 1 | 2 Zn at 2.03–2.04 Å; 2 Ag at 2.74–2.82 Å; 1 Tl at 2.88 Å |
| F10 | 1 | 2 Zn at 2.00–2.03 Å; 1 K at 2.63 Å; 1 Ag at 2.70 Å |
| F11 | 1 | 3 Zn at 2.05–2.07 Å; 1 Tl at 2.88 Å |
| F12 | 1 | 3 Zn at 2.05–2.08 Å; 1 Tl at 2.85 Å |
| F13 | 1 | 2 Zn at 1.99–2.04 Å; 1 K at 2.62 Å; 1 Ag at 2.68 Å |
| F14 | 1 | 2 Zn at 2.03–2.04 Å; 2 Ag at 2.78–2.82 Å; 2 Tl at 3.02–3.11 Å |
| F15 | 1 | 1 Zn at 1.97 Å; 3 Ag at 2.39–2.56 Å; 1 Tl at 2.64 Å |
| F16 | 1 | 1 Zn at 2.03 Å; 1 Au at 2.05 Å; 1 Ag at 2.54 Å; 1 K at 2.62 Å |
| F17 | 1 | 3 Zn at 2.03–2.04 Å |
| F18 | 1 | 3 Zn at 2.03–2.04 Å |
| F19 | 1 | 1 Zn at 2.02 Å; 1 Au at 2.05 Å; 1 Ag at 2.55 Å; 1 K at 2.63 Å |
| F20 | 1 | 1 Zn at 1.97 Å; 3 Ag at 2.41–2.61 Å; 1 Tl at 2.62 Å |
| F21 | 1 | 2 Zn at 2.04–2.05 Å; 2 Ag at 2.68–2.81 Å; 1 Tl at 2.94 Å |
| F22 | 1 | 2 Zn at 2.01–2.03 Å; 1 Ag at 2.63 Å; 1 K at 2.65 Å |
| F23 | 1 | 3 Zn at 2.05–2.06 Å; 1 Ag at 2.70 Å |
| F24 | 1 | 3 Zn at 2.03–2.04 Å; 1 K at 3.35 Å |
| F25 | 1 | 2 Zn at 2.02–2.03 Å; 2 Ag at 2.55–2.56 Å |
| F26 | 1 | 2 Zn at 2.04–2.05 Å; 3 Ag at 2.71–2.86 Å; 1 Tl at 3.01 Å |
| F27 | 1 | 1 Zn at 1.96 Å; 3 Ag at 2.42–2.64 Å; 1 Tl at 2.62 Å |
| F28 | 1 | 1 Zn at 2.04 Å; 1 Au at 2.05 Å; 1 Ag at 2.56 Å; 1 K at 2.61 Å |
| F29 | 1 | 3 Zn at 2.04 Å |
| F30 | 1 | 3 Zn at 2.04–2.05 Å |
| F31 | 1 | 1 Zn at 2.03 Å; 1 Au at 2.05 Å; 2 Ag at 2.52–2.54 Å |
| F32 | 1 | 1 Zn at 1.98 Å; 3 Ag at 2.40–2.57 Å; 1 Tl at 2.64 Å |
| F33 | 1 | 2 Zn at 2.03 Å; 1 Ag at 2.75 Å; 2 Tl at 2.99–3.09 Å |
| F34 | 1 | 2 Zn at 2.02 Å; 2 Ag at 2.56–2.58 Å |
| F35 | 1 | 3 Zn at 2.05–2.07 Å; 1 Tl at 2.95 Å; 1 K at 3.42 Å |
| F36 | 1 | 3 Zn at 2.05–2.08 Å; 1 Tl at 2.85 Å |
| K1 | 1 | 8 F at 2.61–2.65 Å; 2 F at 3.35–3.42 Å |
| Zn1 | 1 | 6 F at 1.96–2.05 Å |
| Zn2 | 1 | 6 F at 1.96–2.05 Å |
| Zn3 | 1 | 6 F at 2.00–2.08 Å |
| Zn4 | 1 | 6 F at 2.03–2.07 Å |
| Zn5 | 1 | 6 F at 1.97–2.05 Å |
| Zn6 | 1 | 6 F at 1.97–2.05 Å |
| Zn7 | 1 | 6 F at 2.03–2.05 Å |
| Zn8 | 1 | 6 F at 2.01–2.07 Å |
| Zn9 | 1 | 6 F at 1.98–2.05 Å |
| Zn10 | 1 | 6 F at 1.96–2.05 Å |
| Zn11 | 1 | 6 F at 1.99–2.08 Å |
| Zn12 | 1 | 6 F at 2.00–2.06 Å |
| Ag1 | 1 | 8 F at 2.52–2.68 Å |
| Ag2 | 1 | 7 F at 2.49–2.85 Å |
| Ag3 | 1 | 8 F at 2.39–2.86 Å |
| Ag4 | 1 | 8 F at 2.52–2.70 Å |
| Ag5 | 1 | 8 F at 2.40–2.84 Å |
| Ag6 | 1 | 7 F at 2.35–2.82 Å |
| Au1 | 1 | 2 F at 2.05 Å |
| Au2 | 1 | 2 F at 2.05 Å |
| Au3 | 1 | 2 F at 2.05 Å |
| Tl1 | 1 | 10 F at 2.62–3.11 Å |
| Tl2 | 1 | 10 F at 2.62–3.09 Å |

The main mesh makes the crystal repeat after at least 12.9 Å, with 4 k-points. On it r²SCAN-L's least direct gap is 1.69 eV. VASP's susceptibility, in 10⁻⁶ cm³ per mole of cells, and its tensors, in ppm, are:

```
Approximate magnetic susceptibility, vGv (10^-6 cm^3/mole)
     1       -482.086269          1.865237         12.282940
     2          2.333440       -472.265069         -3.015515
     3         13.167637         -2.476512       -469.871010

CSA tensor (J. Mason, Solid State Nucl. Magn. Reson. 2, 285 (1993))
  for chemical shielding  (including the isotropic core contribution)
  BDIR labels direction of applied magnetic field (i.e. B0)
  For BDIR==1, B0 along x-axis, etc.
  Induced field listed along cartesian directions for each BDIR
 ------------------------------------------------------------------------------------------
                 EXCLUDING G=0 CONTRIBUTION              INCLUDING G=0 CONTRIBUTION
 ------------------------------------------------------------------------------------------
  ion  BDIR            X           Y           Z                X           Y           Z
          (   iso_shield        span        skew ) (   iso_shield        span        skew )
 ------------------------------------------------------------------------------------------
    1     1     297.9413      5.4871      5.2009         309.2668      5.4567      4.9791
          2       1.9726    303.1443     -6.2977           1.9438    314.2650     -6.2426
          3       0.4545     -1.8421    339.3015           0.2163     -1.7884    350.2543
          (     313.4624     44.3432      0.5762 ) (     324.5954     43.9194      0.5816 )
    2     1     275.0268      8.8861     19.1271         286.3523      8.8557     18.9052
          2      11.8351    275.2421      1.3546          11.8063    286.3629      1.4098
          3      14.1923      1.0371    311.5191          13.9541      1.0908    322.4719
          (     287.2627     56.5985      0.3166 ) (     298.3957     56.0936      0.3170 )
    3     1     279.8265    -20.4635    -36.7112         291.1521    -20.4940    -36.9330
          2     -17.3682    269.8540     21.0146         -17.3970    280.9748     21.0698
          3     -12.0661      7.6691    259.3885         -12.3043      7.7229    270.3413
          (     269.6897     67.0007      0.6128 ) (     280.8227     67.5470      0.6066 )
    4     1     443.7017     28.9835     77.1864         455.0272     28.9531     76.9646
          2      32.4103    498.1518    -38.1941          32.3815    509.2725    -38.1389
          3      81.3517    -40.6392    509.2326          81.1135    -40.5854    520.1855
          (     483.6954    194.0741     -0.4349 ) (     494.8284    193.5066     -0.4362 )
    5     1     337.8490     -6.1958     -5.2163         349.1745     -6.2263     -5.4381
          2      -5.6124    328.2866      3.3835          -5.6412    339.4073      3.4387
          3      -0.3431      0.6446    316.9780          -0.5813      0.6984    327.9309
          (     327.7045     24.6731      0.2666 ) (     338.8376     25.1393      0.2620 )
    6     1     339.8207     -4.8003     -3.6980         351.1462     -4.8308     -3.9198
          2      -5.5915    332.5296      4.1706          -5.6203    343.6503      4.2258
          3       0.6597      0.7235    317.9085           0.4215      0.7772    328.8614
          (     330.0863     25.2825      0.0103 ) (     341.2193     25.7062      0.0109 )
    7     1     411.5437     21.9255     87.8002         422.8692     21.8951     87.5784
          2      25.0460    485.9630    -47.9762          25.0172    497.0837    -47.9210
          3      75.6584    -42.6279    482.1446          75.4202    -42.5742    493.0975
          (     459.8838    204.3682     -0.4146 ) (     471.0168    203.8149     -0.4153 )
    8     1     281.0476    -21.1231    -35.9312         292.3731    -21.1536    -36.1530
          2     -17.7971    269.3865     21.5724         -17.8259    280.5072     21.6276
          3      -9.7707      7.7397    251.7812         -10.0089      7.7934    262.7340
          (     267.4051     69.8167      0.5301 ) (     278.5381     70.3705      0.5245 )
    9     1     283.7487      9.9383     20.1818         295.0742      9.9078     19.9600
          2      14.1548    271.8392      4.0382          14.1260    282.9600      4.0934
          3      13.7245      2.4107    313.4374          13.4863      2.4645    324.3903
          (     289.6751     59.0059      0.3292 ) (     300.8082     58.5986      0.3246 )
   10     1     306.0132      5.5061      6.5669         317.3387      5.4757      6.3451
          2       9.8407    299.7950     -2.2855           9.8119    310.9158     -2.2304
          3      -0.0187     -0.0711    339.9177          -0.2569     -0.0173    350.8706
          (     315.2420     45.7856      0.2754 ) (     326.3750     45.4662      0.2694 )
   11     1     310.0627    -14.2630     -2.1051         321.3882    -14.2935     -2.3270
          2     -13.3947    283.7445      2.2322         -13.4235    294.8653      2.2873
          3      10.8713      8.0651    314.8107          10.6331      8.1188    325.7635
          (     302.8726     41.2061     -0.8086 ) (     314.0057     40.9884     -0.8277 )
   12     1     303.9231    -16.6623     -0.1928         315.2486    -16.6928     -0.4146
          2     -15.8383    282.6171      6.4532         -15.8671    293.7378      6.5084
          3       0.8689    -13.1116    313.8360           0.6307    -13.0579    324.7889
          (     300.1254     41.7048     -0.8092 ) (     311.2584     41.4315     -0.8345 )
   13     1     300.3925     -0.1469      4.9054         311.7180     -0.1774      4.6835
          2       6.2172    302.3214     -1.1382           6.1884    313.4422     -1.0831
          3      -1.9191     -1.4808    338.3960          -2.1573     -1.4270    349.3488
          (     313.7033     40.4187      0.6801 ) (     324.8363     40.0529      0.6839 )
   14     1     258.4634      5.3334     11.8082         269.7889      5.3029     11.5864
          2       1.7881    265.9374     -5.3314           1.7593    277.0582     -5.2763
          3       8.0083     -0.6505    309.4255           7.7701     -0.5967    320.3784
          (     277.9421     56.3194      0.5644 ) (     289.0752     55.8074      0.5698 )
   15     1     312.9560      7.2184    -48.5371         324.2815      7.1879    -48.7589
          2      13.0940    278.0768    -26.0823          13.0652    289.1975    -26.0271
          3     -38.1566    -25.2726    276.9033         -38.3948    -25.2189    287.8562
          (     289.3120    108.9596      0.3066 ) (     300.4451    109.3888      0.3056 )
   16     1     433.6944     42.2988     93.5603         445.0199     42.2684     93.3385
          2      40.8286    468.0758    -34.0452          40.7998    479.1965    -33.9900
          3      80.0720    -31.3124    483.9015          79.8338    -31.2586    494.8544
          (     461.8905    203.5820     -0.4271 ) (     473.0236    203.0399     -0.4281 )
   17     1     338.6572     -7.1504     -4.2686         349.9827     -7.1808     -4.4905
          2      -5.1578    332.0190      3.4110          -5.1866    343.1397      3.4661
          3      -0.1607      0.1622    320.2791          -0.3989      0.2160    331.2320
          (     330.3184     22.7783      0.2574 ) (     341.4515     23.2210      0.2512 )
   18     1     338.4064     -7.0031     -2.4482         349.7319     -7.0336     -2.6701
          2      -5.0625    328.5023     -1.2891          -5.0913    339.6230     -1.2339
          3       2.6059     -2.6804    321.1609           2.3677     -2.6266    332.1137
          (     329.3565     20.7854      0.4481 ) (     340.4895     21.1201      0.4386 )
   19     1     438.2548     42.9560     91.4078         449.5804     42.9256     91.1859
          2      40.1188    470.2609    -36.5378          40.0901    481.3816    -36.4826
          3      79.7094    -32.8677    483.3844          79.4712    -32.8140    494.3372
          (     463.9667    201.0372     -0.4509 ) (     475.0997    200.4999     -0.4521 )
   20     1     271.0358    -24.4070    -24.1173         282.3613    -24.4374    -24.3391
          2     -27.7665    315.3009     53.0590         -27.7953    326.4216     53.1141
          3     -17.9345     44.9075    295.8166         -18.1727     44.9612    306.7695
          (     294.0511    111.5819      0.9321 ) (     305.1841    111.8325      0.9288 )
   21     1     260.4913     -4.9675      7.2320         271.8168     -4.9979      7.0102
          2      -5.2640    293.7471    -19.2472          -5.2928    304.8678    -19.1920
          3       3.5400    -15.6777    319.3547           3.3018    -15.6239    330.3076
          (     291.1977     69.3710      0.2649 ) (     302.3307     68.9426      0.2656 )
   22     1     293.9782      3.8611      4.1898         305.3037      3.8306      3.9680
          2       1.7267    303.4035     -3.6734           1.6979    314.5243     -3.6182
          3       0.4086     -0.7437    339.6931           0.1704     -0.6900    350.6460
          (     312.3583     46.8826      0.5281 ) (     323.4913     46.4586      0.5338 )
   23     1     343.8346    -14.5758     -0.8994         355.1601    -14.6063     -1.1212
          2     -12.5731    317.0982     -1.8687         -12.6019    328.2189     -1.8136
          3       2.7196     -4.8755    314.0925           2.4814     -4.8218    325.0454
          (     325.0084     39.9942      0.6965 ) (     336.1415     40.2349      0.6975 )
   24     1     350.5754    -11.0903      1.5728         361.9009    -11.1207      1.3510
          2     -10.0602    332.9776      1.1502         -10.0890    344.0983      1.2054
          3       4.6245     -2.2207    317.1564           4.3863     -2.1670    328.1092
          (     333.5698     38.9151      0.4232 ) (     344.7028     39.1925      0.4207 )
   25     1     314.8825      0.0425     13.4174         326.2080      0.0121     13.1955
          2       1.0884    312.7031     -3.8539           1.0596    323.8238     -3.7988
          3       6.6213     -2.5713    354.1895           6.3831     -2.5176    365.1424
          (     327.2584     45.6085      0.8862 ) (     338.3914     45.1628      0.8889 )
   26     1     268.1132     -5.4259      8.4618         279.4388     -5.4563      8.2399
          2      -2.8931    290.5619    -15.1604          -2.9219    301.6827    -15.1053
          3       4.8149    -15.0657    320.6937           4.5767    -15.0120    331.6465
          (     293.1230     60.9452      0.4302 ) (     304.2560     60.4891      0.4325 )
   27     1     279.3758    -23.9418    -19.3703         290.7013    -23.9722    -19.5921
          2     -27.2075    309.9987     55.2801         -27.2363    321.1194     55.3353
          3     -14.5096     49.1919    292.0100         -14.7478     49.2457    302.9629
          (     293.7948    117.4182      0.6325 ) (     304.9278    117.6309      0.6314 )
   28     1     414.1056     24.6678     88.9786         425.4311     24.6374     88.7568
          2      25.1972    482.2832    -48.8413          25.1684    493.4040    -48.7861
          3      77.3927    -42.6641    479.2775          77.1545    -42.6103    490.2304
          (     458.5554    204.9405     -0.4205 ) (     469.6885    204.3881     -0.4214 )
   29     1     338.8566     -6.3511     -1.2664         350.1821     -6.3816     -1.4883
          2      -6.0206    329.3070     -1.1546          -6.0494    340.4277     -1.0994
          3       1.5917     -2.5545    317.7767           1.3535     -2.5008    328.7296
          (     328.6468     24.4839      0.2564 ) (     339.7798     24.8208      0.2507 )
   30     1     335.4742     -6.9377     -5.8208         346.7997     -6.9681     -6.0427
          2      -5.3428    328.9758      2.5969          -5.3716    340.0965      2.6520
          3      -3.0538      0.0291    318.4869          -3.2920      0.0829    329.4398
          (     327.6456     22.7098      0.2915 ) (     338.7787     23.2195      0.2822 )
   31     1     441.9582     29.1747     78.8883         453.2837     29.1443     78.6665
          2      32.5429    493.4796    -38.1551          32.5141    504.6003    -38.0999
          3      82.0192    -39.6233    508.9198          81.7810    -39.5696    519.8727
          (     481.4525    196.3887     -0.4041 ) (     492.5856    195.8200     -0.4053 )
   32     1     313.2120     14.0732    -49.2688         324.5375     14.0428    -49.4906
          2      21.6956    279.4586    -20.0746          21.6668    290.5793    -20.0194
          3     -36.9884    -19.8205    283.5902         -37.2266    -19.7667    294.5431
          (     292.0869    102.1337      0.5962 ) (     303.2200    102.5945      0.5924 )
   33     1     255.3464      1.5750     13.6629         266.6719      1.5446     13.4411
          2      -1.7959    263.3110     -5.6688          -1.8247    274.4317     -5.6136
          3       8.5182     -0.9169    306.9458           8.2800     -0.8632    317.8986
          (     275.2011     56.4241      0.6427 ) (     286.3341     55.8912      0.6494 )
   34     1     318.8806     -3.7421     14.3752         330.2062     -3.7725     14.1534
          2      -1.4540    319.4486     -4.8263          -1.4828    330.5693     -4.7712
          3       5.9557     -5.2083    354.4089           5.7175     -5.1545    365.3617
          (     330.9127     42.2188      0.8359 ) (     342.0457     41.7452      0.8395 )
   35     1     314.7685    -13.8173     -1.7302         326.0940    -13.8477     -1.9521
          2     -12.2874    294.1931      3.5337         -12.3162    305.3138      3.5888
          3       1.0853    -13.9771    314.5550           0.8471    -13.9233    325.5079
          (     307.8389     34.7040     -0.6015 ) (     318.9719     34.7490     -0.6003 )
   36     1     312.0650    -13.9598     -5.6862         323.3905    -13.9903     -5.9080
          2     -10.2752    279.7049     -3.5854         -10.3040    290.8256     -3.5303
          3       7.5989      3.7726    313.2802           7.3607      3.8264    324.2331
          (     301.6834     40.6844     -0.8369 ) (     312.8164     40.7570     -0.8314 )
   37     1    1166.3436     14.9302      3.6839        1177.6691     14.8997      3.4620
          2      14.4807   1192.4586     -3.7604          14.4519   1203.5794     -3.7053
          3      -5.0950      0.5379   1173.4473          -5.3332      0.5917   1184.4002
          (    1177.4165     39.4520      0.3110 ) (    1188.5496     39.2806      0.3262 )
   38     1    1790.7203     27.6108      8.8515        1802.0458     27.5804      8.6297
          2      26.4888   1826.8250     -3.9328          26.4600   1837.9457     -3.8777
          3       8.6693     -3.0556   1839.8705           8.4311     -3.0018   1850.8234
          (    1819.1386     67.3988     -0.9383 ) (    1830.2716     67.0177     -0.9402 )
   39     1    1794.2067     25.6118      7.6541        1805.5322     25.5813      7.4323
          2      23.9660   1837.7665     -5.1816          23.9372   1848.8873     -5.1264
          3       8.1653     -5.4966   1842.9551           7.9271     -5.4428   1853.9080
          (    1824.9761     67.9326     -0.8358 ) (    1836.1092     67.6929     -0.8281 )
   40     1    1789.1075     37.0746     -6.0026        1800.4330     37.0441     -6.2244
          2      37.1198   1854.9684      5.5897          37.0910   1866.0891      5.6448
          3      -8.6277      6.2456   1805.9464          -8.8659      6.2994   1816.8993
          (    1816.6741    101.6119      0.2510 ) (    1827.8071    101.5634      0.2523 )
   41     1    1793.5746     35.5019     -6.0763        1804.9001     35.4715     -6.2982
          2      35.3135   1856.9112      4.3819          35.2847   1868.0319      4.4371
          3     -10.4622      5.2979   1802.8073         -10.7004      5.3517   1813.7602
          (    1817.7644     98.2324      0.3593 ) (    1828.8974     98.2305      0.3592 )
   42     1    1796.5968     29.6692     -3.6366        1807.9223     29.6387     -3.8584
          2      30.1447   1831.7773    -11.3797          30.1159   1842.8981    -11.3246
          3       1.5917     -8.9779   1836.4564           1.3535     -8.9242   1847.4093
          (    1821.6102     74.7623     -0.4051 ) (    1832.7432     74.5819     -0.3975 )
   43     1    1782.6111     21.9259      0.2897        1793.9366     21.8955      0.0679
          2      20.8750   1830.5614      9.0785          20.8462   1841.6822      9.1337
          3       1.3079      5.8851   1839.4030           1.0697      5.9389   1850.3559
          (    1817.5252     71.9815     -0.5954 ) (    1828.6582     71.6886     -0.5958 )
   44     1    1800.4130     32.3653     -5.3395        1811.7385     32.3348     -5.5613
          2      31.1318   1854.4807      2.6960          31.1030   1865.6014      2.7512
          3      -5.8945      4.7382   1801.2626          -6.1327      4.7920   1812.2155
          (    1818.7188     85.8801      0.5241 ) (    1829.8518     85.8996      0.5233 )
   45     1    1796.8487     35.7618     -5.1187        1808.1742     35.7314     -5.3405
          2      34.4611   1856.1125      2.9402          34.4323   1867.2333      2.9953
          3      -5.8572      6.0775   1808.0719          -6.0954      6.1312   1819.0248
          (    1820.3444     93.5615      0.3430 ) (    1831.4774     93.5068      0.3449 )
   46     1    1787.4800     22.8091      0.6221        1798.8055     22.7787      0.4002
          2      21.5011   1842.1466      8.4559          21.4723   1853.2673      8.5110
          3       2.0801      4.8642   1837.0462           1.8419      4.9180   1847.9990
          (    1822.2242     73.2501     -0.4904 ) (    1833.3573     73.0190     -0.4867 )
   47     1    1791.3503     28.9481     -2.2956        1802.6758     28.9177     -2.5175
          2      31.1342   1822.0654     -9.9427          31.1054   1833.1861     -9.8875
          3       1.6891     -6.7155   1840.5179           1.4509     -6.6617   1851.4707
          (    1817.9779     75.1391     -0.6140 ) (    1829.1109     74.9267     -0.6092 )
   48     1    1788.4518     40.6724    -10.6017        1799.7773     40.6419    -10.8236
          2      37.6271   1854.5926     -5.9028          37.5983   1865.7133     -5.8477
          3     -10.6165     -3.5769   1807.7183         -10.8547     -3.5231   1818.6712
          (    1816.9209    105.1879      0.2525 ) (    1828.0539    105.1246      0.2551 )
   49     1    1788.6188     35.1532     -5.2719        1799.9443     35.1227     -5.4937
          2      33.0393   1847.9327     -5.7834          33.0105   1859.0534     -5.7282
          3      -5.1856     -4.1877   1802.2402          -5.4238     -4.1339   1813.1930
          (    1812.9305     91.3560      0.3667 ) (    1824.0636     91.2327      0.3718 )
   50     1    4072.1806     61.9228     39.7918        4083.5061     61.8923     39.5699
          2      64.7159   4179.1269    -28.0853          64.6871   4190.2476    -28.0302
          3      26.5130    -17.2726   4087.2330          26.2748    -17.2188   4098.1858
          (    4112.8468    189.4048      0.0434 ) (    4123.9799    189.1230      0.0481 )
   51     1    3937.9003     43.5589   -131.0370        3949.2259     43.5284   -131.2588
          2      39.7542   4093.1731     96.3378          39.7254   4104.2938     96.3930
          3    -145.4797     90.8688   3745.2119        -145.7178     90.9226   3756.1648
          (    3925.4284    467.6317     -0.5407 ) (    3936.5615    467.9174     -0.5423 )
   52     1    3986.3085     -9.3859    144.6017        3997.6340     -9.4163    144.3799
          2     -29.5713   3955.5927    -53.9237         -29.6001   3966.7134    -53.8685
          3     116.4187    -50.6455   3821.9477         116.1805    -50.5917   3832.9005
          (    3921.2829    330.5259     -0.2274 ) (    3932.4160    330.3180     -0.2275 )
   53     1    4071.3640     61.7579     41.1198        4082.6895     61.7274     40.8980
          2      62.8694   4175.3976    -26.3366          62.8406   4186.5183    -26.2814
          3      28.5088    -17.2506   4081.1320          28.2706    -17.1968   4092.0849
          (    4109.2979    188.3137      0.0419 ) (    4120.4309    188.0350      0.0466 )
   54     1    3975.9127    -21.2485    138.8109        3987.2382    -21.2790    138.5891
          2     -41.0162   3917.3127    -52.3850         -41.0450   3928.4334    -52.3299
          3     107.5579    -47.5064   3794.4128         107.3197    -47.4527   3805.3657
          (    3895.8794    329.6675     -0.0729 ) (    3907.0124    329.5055     -0.0729 )
   55     1    4067.4663     38.4503    154.6514        4078.7918     38.4199    154.4296
          2      69.5206   3903.1309      5.4657          69.4918   3914.2516      5.5209
          3     130.5582     55.1985   3805.5255         130.3200     55.2523   3816.4784
          (    3925.3742    403.1444      0.2802 ) (    3936.5073    403.0639      0.2803 )
   56     1    7068.8947   -866.7908  -2574.4333        7080.2202   -866.8213  -2574.6551
          2    -866.2880   5205.7324   1151.9439        -866.3167   5216.8531   1151.9990
          3   -2585.4085   1165.0947   5289.2062       -2585.6467   1165.1485   5300.1591
          (    5854.6111   6043.8220      0.4879 ) (    5865.7441   6044.3851      0.4879 )
   57     1    6834.6465  -1148.6103  -2540.4454        6845.9720  -1148.6407  -2540.6672
          2   -1144.9219   5616.3510   1177.2049       -1144.9507   5627.4718   1177.2600
          3   -2524.0361   1164.8548   5370.7635       -2524.2743   1164.9086   5381.7164
          (    5940.5870   5998.2879      0.4895 ) (    5951.7201   5998.8377      0.4894 )
   58     1    7002.4035   -863.3542  -2625.8993        7013.7290   -863.3846  -2626.1212
          2    -858.1388   5186.6638   1158.3561        -858.1676   5197.7845   1158.4112
          3   -2639.1364   1167.3610   5320.3848       -2639.3746   1167.4148   5331.3377
          (    5836.4840   6103.6197      0.4862 ) (    5847.6171   6104.1796      0.4861 )
   59     1    9747.2663     68.4732   -100.9442        9758.5919     68.4427   -101.1660
          2      80.1514   9884.6137     71.6470          80.1226   9895.7344     71.7021
          3     -95.3329     72.5638   9488.7312         -95.5711     72.6176   9499.6840
          (    9706.8704    482.5898     -0.3613 ) (    9718.0034    482.8684     -0.3630 )
   60     1    9736.5965     61.3585   -114.0999        9747.9220     61.3280   -114.3217
          2      68.4912   9898.4158     45.1101          68.4624   9909.5365     45.1652
          3    -107.6639     47.2665   9503.6591        -107.9021     47.3202   9514.6120
          (    9712.8905    472.1759     -0.3507 ) (    9724.0235    472.4596     -0.3525 )
```

The susceptibility's mean is -474.7. For a cell of 772.2 Å³ that is -1.021×10⁻⁶ by volume, so the sample's own field adds −(8π/3) × (-1.021) = 8.55 ppm. Atom 1's tensor without that term has the diagonal 297.94, 303.14, 339.30, whose mean is 313.46. With the term, and averaged over like atoms, F1 has 322.01 ppm. Like atoms differ by at most 0.00 ppm before they are averaged.

| Site | σ₁₁ | σ₂₂ | σ₃₃ | Isotropic |
| --- | --- | --- | --- | --- |
| F1 | 304.3 | 313.5 | 348.3 | 322.0 |
| F2 | 270.7 | 289.9 | 326.9 | 295.8 |
| F3 | 251.4 | 264.5 | 318.8 | 278.2 |
| F4 | 381.4 | 520.3 | 575.0 | 492.2 |
| F5 | 324.9 | 334.0 | 349.9 | 336.3 |
| F6 | 325.9 | 338.5 | 351.5 | 338.6 |
| F7 | 352.4 | 496.6 | 556.3 | 468.4 |
| F8 | 247.0 | 263.6 | 317.3 | 276.0 |
| F9 | 272.1 | 291.9 | 330.8 | 298.2 |
| F10 | 303.1 | 319.7 | 348.7 | 323.8 |
| F11 | 285.2 | 322.8 | 326.3 | 311.4 |
| F12 | 282.2 | 320.2 | 323.7 | 308.7 |
| F13 | 306.8 | 313.1 | 346.9 | 322.3 |
| F14 | 263.8 | 275.9 | 319.8 | 286.5 |
| F15 | 248.8 | 286.7 | 358.1 | 297.9 |
| F16 | 354.4 | 499.4 | 557.5 | 470.4 |
| F17 | 328.3 | 336.9 | 351.4 | 338.9 |
| F18 | 329.0 | 334.8 | 350.0 | 337.9 |
| F19 | 357.2 | 502.7 | 557.7 | 472.5 |
| F20 | 264.0 | 267.9 | 375.8 | 302.6 |
| F21 | 268.3 | 293.6 | 337.3 | 299.8 |
| F22 | 301.8 | 312.6 | 348.4 | 320.9 |
| F23 | 318.1 | 324.3 | 358.3 | 333.6 |
| F24 | 325.4 | 336.6 | 364.4 | 342.1 |
| F25 | 319.9 | 322.4 | 365.2 | 335.8 |
| F26 | 275.7 | 292.9 | 336.4 | 301.7 |
| F27 | 255.9 | 277.5 | 373.5 | 302.3 |
| F28 | 350.6 | 495.8 | 555.0 | 467.1 |
| F29 | 325.9 | 335.1 | 350.6 | 337.2 |
| F30 | 325.8 | 334.0 | 348.9 | 336.2 |
| F31 | 378.9 | 516.4 | 574.7 | 490.0 |
| F32 | 259.5 | 280.3 | 362.1 | 300.6 |
| F33 | 261.8 | 271.6 | 317.8 | 283.8 |
| F34 | 324.4 | 327.8 | 366.3 | 339.5 |
| F35 | 295.5 | 323.4 | 330.3 | 316.4 |
| F36 | 284.2 | 321.6 | 324.9 | 310.2 |
| K1 | 1168.4 | 1181.8 | 1207.7 | 1186.0 |
| Zn1 | 1783.6 | 1848.7 | 1850.7 | 1827.7 |
| Zn2 | 1790.3 | 1852.3 | 1858.0 | 1833.5 |
| Zn3 | 1778.7 | 1816.8 | 1880.2 | 1825.2 |
| Zn4 | 1783.1 | 1814.6 | 1881.3 | 1826.3 |
| Zn5 | 1787.9 | 1840.1 | 1862.5 | 1830.2 |
| Zn6 | 1783.1 | 1840.3 | 1854.8 | 1826.1 |
| Zn7 | 1791.8 | 1812.4 | 1877.7 | 1827.3 |
| Zn8 | 1787.5 | 1818.2 | 1881.0 | 1828.9 |
| Zn9 | 1788.3 | 1842.7 | 1861.3 | 1830.8 |
| Zn10 | 1781.4 | 1841.8 | 1856.4 | 1826.5 |
| Zn11 | 1777.3 | 1816.6 | 1882.5 | 1825.5 |
| Zn12 | 1781.5 | 1810.3 | 1872.7 | 1821.5 |
| Ag1 | 4028.3 | 4118.4 | 4217.4 | 4121.4 |
| Ag2 | 3657.8 | 4018.5 | 4125.6 | 3934.0 |
| Ag3 | 3752.2 | 3954.8 | 4082.5 | 3929.8 |
| Ag4 | 4025.3 | 4115.0 | 4213.3 | 4117.9 |
| Ag5 | 3735.7 | 3912.4 | 4065.2 | 3904.4 |
| Ag6 | 3751.3 | 3896.2 | 4154.2 | 3933.9 |
| Au1 | 3332.5 | 4880.1 | 9376.8 | 5863.2 |
| Au2 | 3439.1 | 4970.4 | 9437.9 | 5949.1 |
| Au3 | 3287.5 | 4855.9 | 9391.7 | 5845.0 |
| Tl1 | 9444.8 | 9773.8 | 9927.6 | 9715.4 |
| Tl2 | 9457.5 | 9776.9 | 9929.9 | 9721.4 |

The coarser mesh makes the crystal repeat after at least 9.1 Å, with 2 k-points. On it r²SCAN-L's least direct gap is 2.02 eV. VASP's susceptibility, in 10⁻⁶ cm³ per mole of cells, and its tensors, in ppm, are:

```
Approximate magnetic susceptibility, vGv (10^-6 cm^3/mole)
     1       -484.508712          4.988033          0.280309
     2          5.964853       -475.906816          1.967486
     3         -2.818202          3.075772       -471.145740

CSA tensor (J. Mason, Solid State Nucl. Magn. Reson. 2, 285 (1993))
  for chemical shielding  (including the isotropic core contribution)
  BDIR labels direction of applied magnetic field (i.e. B0)
  For BDIR==1, B0 along x-axis, etc.
  Induced field listed along cartesian directions for each BDIR
 ------------------------------------------------------------------------------------------
                 EXCLUDING G=0 CONTRIBUTION              INCLUDING G=0 CONTRIBUTION
 ------------------------------------------------------------------------------------------
  ion  BDIR            X           Y           Z                X           Y           Z
          (   iso_shield        span        skew ) (   iso_shield        span        skew )
 ------------------------------------------------------------------------------------------
    1     1     298.8877      0.3770      8.7276         310.2455      0.2876      8.6607
          2       6.2352    300.5002     -3.2496           6.1478    311.6672     -3.2688
          3       5.9905     -0.5091    362.3266           5.9994     -0.5519    373.3962
          (     320.5715     67.6505      0.7812 ) (     331.7696     67.3454      0.7868 )
    2     1     284.8712     13.6019      6.0000         296.2291     13.5125      5.9331
          2      16.4270    276.7665    -11.7739          16.3396    287.9335    -11.7930
          3      12.8583     -3.3949    305.9092          12.8672     -3.4377    316.9788
          (     289.1823     47.5490     -0.4179 ) (     300.3805     47.3321     -0.4198 )
    3     1     255.3509    -57.3085      8.5923         266.7088    -57.3979      8.5255
          2     -25.9396    262.9267     41.7763         -26.0270    274.0936     41.7572
          3     -12.9251     14.8625    226.7042         -12.9162     14.8197    237.7738
          (     248.3272    105.5412      0.3588 ) (     259.5254    105.6913      0.3602 )
    4     1     441.1789     18.9222     78.5716         452.5368     18.8328     78.5047
          2      33.7822    496.4213    -35.2780          33.6947    507.5883    -35.2972
          3      90.1245    -16.2491    514.1597          90.1334    -16.2919    525.2293
          (     483.9200    195.3478     -0.3463 ) (     495.1181    195.1735     -0.3457 )
    5     1     337.5771     -4.9926     -7.5866         348.9350     -5.0820     -7.6534
          2      -8.4972    331.8880      4.6056          -8.5847    343.0550      4.5864
          3      -0.7330      5.1299    321.1839          -0.7241      5.0872    332.2536
          (     330.2164     24.5927      0.3012 ) (     341.4145     24.8526      0.3056 )
    6     1     345.0295      3.4469      1.2473         356.3874      3.3575      1.1805
          2      -6.4602    337.9634      7.8047          -6.5477    349.1304      7.7855
          3       2.0377      6.3086    325.6537           2.0466      6.2658    336.7233
          (     336.2155     23.0928     -0.6292 ) (     347.4137     23.3662     -0.6093 )
    7     1     426.7611     35.1090     87.6858         438.1190     35.0196     87.6190
          2      35.3301    493.9618    -47.2338          35.2427    505.1287    -47.2529
          3      74.5113    -21.8016    480.9830          74.5201    -21.8444    492.0526
          (     467.2353    189.4100     -0.6621 ) (     478.4335    189.2650     -0.6616 )
    8     1     253.5436    -59.6791      7.3868         264.9015    -59.7685      7.3200
          2     -29.2778    262.4671     40.5415         -29.3653    273.6340     40.5224
          3     -12.0780     15.2424    214.2681         -12.0691     15.1996    225.3377
          (     243.4262    113.7300      0.4151 ) (     254.6244    113.8976      0.4162 )
    9     1     293.1077     10.7163      4.7781         304.4656     10.6269      4.7113
          2      18.9213    271.7440    -10.5257          18.8339    282.9110    -10.5449
          3      12.5079     -2.8168    308.0254          12.5168     -2.8595    319.0950
          (     290.9590     49.9712     -0.4756 ) (     302.1572     49.7998     -0.4790 )
   10     1     313.6168      2.5815      8.1202         324.9747      2.4921      8.0534
          2      16.6650    299.4967      0.6530          16.5776    310.6636      0.6338
          3       2.0333     -4.1982    363.7675           2.0422     -4.2410    374.8371
          (     325.6270     69.8835      0.3192 ) (     336.8251     69.6747      0.3179 )
   11     1     327.2918     -5.7906      2.7354         338.6497     -5.8800      2.6686
          2      -7.8420    287.8360      4.5074          -7.9294    299.0029      4.4883
          3      24.5069     16.9175    327.7292          24.5157     16.8747    338.7988
          (     314.2856     58.5273     -0.2302 ) (     325.4838     58.5418     -0.2342 )
   12     1     323.8753     -5.9360     13.5115         335.2332     -6.0254     13.4447
          2     -10.1932    285.7421     10.5154         -10.2806    296.9091     10.4962
          3       2.7057    -14.0409    319.8625           2.7145    -14.0836    330.9321
          (     309.8266     47.3450     -0.2595 ) (     321.0248     47.4637     -0.2587 )
   13     1     307.6653     -3.3238      7.7592         319.0232     -3.4132      7.6924
          2      11.6471    300.8271      2.1419          11.5597    311.9941      2.1227
          3      -0.6700     -3.0849    362.5874          -0.6611     -3.1277    373.6570
          (     323.6933     64.0156      0.6669 ) (     334.8914     63.8133      0.6662 )
   14     1     258.8360     -5.9382     -9.5791         270.1939     -6.0276     -9.6459
          2       2.2949    263.3890    -18.0794           2.2074    274.5560    -18.0986
          3      19.8033     -8.4056    305.2560          19.8122     -8.4484    316.3256
          (     275.8270     51.4887      0.9438 ) (     287.0252     51.2913      0.9470 )
   15     1     297.0265     -5.2345    -15.8226         308.3844     -5.3239    -15.8894
          2       4.6050    278.2683    -11.3184           4.5175    289.4352    -11.3376
          3     -23.6403    -25.4398    242.2979         -23.6314    -25.4826    253.3676
          (     272.5309     75.1731     -0.4322 ) (     283.7291     75.4182     -0.4326 )
   16     1     431.4560     45.2044     86.7360         442.8139     45.1150     86.6691
          2      45.0144    469.7246    -34.8172          44.9269    480.8915    -34.8363
          3      83.2654    -19.5235    493.6326          83.2742    -19.5662    504.7022
          (     464.9377    204.1041     -0.4042 ) (     476.1359    203.9243     -0.4039 )
   17     1     313.1918     -0.5267     15.5200         324.5496     -0.6161     15.4531
          2     -19.6359    330.7297      9.0137         -19.7234    341.8967      8.9945
          3       3.8244     11.5965    324.8919           3.8333     11.5537    335.9615
          (     322.9378     37.6721     -0.4719 ) (     334.1360     37.5829     -0.4752 )
   18     1     308.7249     -8.8289     -3.0705         320.0828     -8.9183     -3.1373
          2     -20.3146    324.3181      0.7912         -20.4021    335.4851      0.7720
          3       5.1328     -2.0641    324.4242           5.1417     -2.1069    335.4939
          (     319.1558     33.1980     -0.4653 ) (     330.3539     33.2628     -0.4526 )
   19     1     436.9970     47.4014     85.1422         448.3549     47.3120     85.0754
          2      43.3139    472.0639    -37.4705          43.2265    483.2309    -37.4897
          3      82.7311    -22.5062    492.5560          82.7399    -22.5490    503.6256
          (     467.2056    201.4568     -0.4368 ) (     478.4038    201.2876     -0.4364 )
   20     1     265.5548     29.7976    -46.2149         276.9127     29.7082    -46.2817
          2     -23.3717    340.1778     48.9838         -23.4592    351.3448     48.9646
          3     -60.1458     21.5718    279.0892         -60.1369     21.5290    290.1588
          (     294.9406    148.2173     -0.3061 ) (     306.1388    148.1672     -0.3062 )
   21     1     268.8399     31.4722     19.1935         280.1978     31.3828     19.1266
          2      -4.1901    302.7328    -22.5486          -4.2776    313.8997    -22.5677
          3      26.0177     14.2538    321.5406          26.0266     14.2110    332.6102
          (     297.7044     73.8129     -0.3798 ) (     308.9026     73.5276     -0.3791 )
   22     1     293.3575     -4.0379      7.5604         304.7154     -4.1273      7.4936
          2       3.2537    302.8496     -1.0537           3.1662    314.0166     -1.0729
          3       5.0842     -0.4291    362.5948           5.0931     -0.4719    373.6644
          (     319.6007     70.4028      0.7138 ) (     330.7988     70.1164      0.7178 )
   23     1     344.4401     -2.5422      4.0616         355.7980     -2.6316      3.9948
          2     -11.9323    319.6812      2.0246         -12.0198    330.8481      2.0054
          3       9.8782     -1.4783    319.7824           9.8870     -1.5211    330.8520
          (     327.9679     32.0626      0.7449 ) (     339.1661     32.2785      0.7504 )
   24     1     359.0289      1.6783      7.3057         370.3868      1.5889      7.2389
          2      -6.3915    336.6561      4.3236          -6.4789    347.8231      4.3044
          3      10.8002      4.1309    325.9696          10.8091      4.0881    337.0392
          (     340.5515     39.2685      0.1869 ) (     351.7497     39.4923      0.1899 )
   25     1     324.4450     -6.9737     14.1955         335.8029     -7.0631     14.1286
          2       6.8514    313.0206     -2.8717           6.7640    324.1876     -2.8908
          3      13.7351     -8.3676    372.3534          13.7439     -8.4104    383.4230
          (     336.6063     64.2733      0.7328 ) (     347.8045     64.1722      0.7280 )
   26     1     280.2872     31.0776     19.2960         291.6451     30.9882     19.2292
          2       1.4768    299.9214    -18.6128           1.3894    311.0884    -18.6320
          3      25.9056      9.0994    323.7812          25.9145      9.0566    334.8508
          (     301.3299     70.5545     -0.2612 ) (     312.5281     70.2821     -0.2600 )
   27     1     283.5732     32.9324    -39.2031         294.9311     32.8430    -39.2700
          2     -20.6373    335.4884     49.9924         -20.7248    346.6553     49.9732
          3     -51.7131     24.1601    280.0226         -51.7042     24.1173    291.0922
          (     299.6947    131.0046     -0.3264 ) (     310.8929    130.9694     -0.3269 )
   28     1     429.7684     36.9219     88.5722         441.1262     36.8325     88.5054
          2      34.9289    490.0661    -47.2849          34.8415    501.2331    -47.3041
          3      76.2533    -21.8283    479.2634          76.2622    -21.8711    490.3331
          (     466.3660    190.7461     -0.6329 ) (     477.5641    190.6045     -0.6324 )
   29     1     312.7074     -2.3600      5.0915         324.0653     -2.4494      5.0247
          2     -19.7490    325.7972      4.5930         -19.8364    336.9641      4.5738
          3       5.7920      0.9548    324.2620           5.8009      0.9120    335.3316
          (     320.9222     27.5920     -0.5668 ) (     332.1203     27.6423     -0.5504 )
   30     1     309.4327     -0.5607     13.2162         320.7906     -0.6501     13.1494
          2     -19.8401    328.0634      8.5490         -19.9276    339.2304      8.5298
          3       1.1713     11.0261    323.4516           1.1801     10.9833    334.5212
          (     320.3159     36.4612     -0.3477 ) (     331.5141     36.3723     -0.3491 )
   31     1     438.7152     15.5381     79.9010         450.0731     15.4487     79.8342
          2      34.8595    491.3320    -34.6568          34.7721    502.4989    -34.6759
          3      91.2793    -13.7604    514.7727          91.2881    -13.8032    525.8423
          (     481.6066    197.8854     -0.2899 ) (     492.8048    197.7072     -0.2892 )
   32     1     289.0443      1.5506    -14.5889         300.4022      1.4613    -14.6558
          2       8.8654    276.3528     -3.8047           8.7779    287.5198     -3.8239
          3     -23.8815    -18.5306    246.0066         -23.8726    -18.5734    257.0762
          (     270.4679     63.1506     -0.2043 ) (     281.6660     63.3523     -0.2070 )
   33     1     261.9170    -10.0259     -8.3770         273.2749    -10.1153     -8.4438
          2       1.3205    261.2157    -18.0708           1.2331    272.3827    -18.0900
          3      20.8933     -8.8971    302.3535          20.9021     -8.9399    313.4231
          (     275.1621     51.5095      0.7705 ) (     286.3602     51.4948      0.7603 )
   34     1     330.4601     -6.6241     16.0546         341.8180     -6.7135     15.9877
          2       6.3115    317.2359     -2.8517           6.2240    328.4029     -2.8708
          3      12.7698     -8.6005    372.0373          12.7787     -8.6433    383.1069
          (     339.9111     60.5792      0.6787 ) (     351.1093     60.4865      0.6735 )
   35     1     335.4881     -3.1041     11.0406         346.8460     -3.1935     10.9738
          2      -6.1047    296.8826      7.4404          -6.1921    308.0496      7.4213
          3       3.2428    -14.4067    321.7464           3.2517    -14.4495    332.8160
          (     318.0390     43.2119     -0.0522 ) (     329.2372     43.3820     -0.0478 )
   36     1     325.2954    -11.6935     -2.3291         336.6533    -11.7829     -2.3960
          2      -6.3052    280.5315     -0.7611          -6.3926    291.6985     -0.7803
          3      20.1133     11.5796    323.0722          20.1222     11.5369    334.1418
          (     309.6330     55.6760     -0.4433 ) (     320.8312     55.7548     -0.4438 )
   37     1    1181.6618     16.6259      2.1165        1193.0197     16.5366      2.0496
          2      23.0680   1192.9402     -5.1199          22.9805   1204.1072     -5.1391
          3      -7.0820     -1.3832   1169.8146          -7.0731     -1.4260   1180.8842
          (    1181.4722     41.6994      0.8699 ) (    1192.6704     41.4853      0.8843 )
   38     1    1813.8774     42.0699      9.6581        1825.2353     41.9805      9.5913
          2      38.5156   1830.5425     -1.5825          38.4281   1841.7095     -1.6016
          3       6.3508     -7.2628   1843.0718           6.3597     -7.3056   1854.1414
          (    1829.1639     83.7069     -0.5395 ) (    1840.3621     83.4937     -0.5366 )
   39     1    1820.4852     38.5401      8.7732        1831.8431     38.4507      8.7063
          2      37.0121   1840.4429     -3.1649          36.9247   1851.6099     -3.1841
          3       6.7914     -8.3813   1846.3152           6.8003     -8.4241   1857.3848
          (    1835.7478     79.8040     -0.4596 ) (    1846.9459     79.5912     -0.4562 )
   40     1    1798.3138     43.8638     -8.9265        1809.6717     43.7744     -8.9934
          2      38.8354   1855.4111      5.2779          38.7479   1866.5781      5.2587
          3     -11.8575      3.2605   1815.1114         -11.8486      3.2177   1826.1810
          (    1822.9454    103.5281      0.1402 ) (    1834.1436    103.3030      0.1435 )
   41     1    1806.1872     43.5187    -10.8191        1817.5451     43.4293    -10.8859
          2      39.0415   1856.8188      3.5671          38.9540   1867.9858      3.5480
          3     -14.6447      0.5068   1815.1825         -14.6358      0.4640   1826.2521
          (    1826.0629    101.2317      0.2110 ) (    1837.2610    101.0254      0.2143 )
   42     1    1821.0397     27.6958     -3.8777        1832.3976     27.6064     -3.9445
          2      41.8285   1827.8901    -10.9078          41.7411   1839.0570    -10.9269
          3       5.7126     -8.9509   1838.7757           5.7215     -8.9937   1849.8453
          (    1829.2352     73.0188     -0.3515 ) (    1840.4333     72.8437     -0.3470 )
   43     1    1800.2552     31.2294      0.4466        1811.6131     31.1400      0.3798
          2      30.3931   1832.3337     11.2517          30.3056   1843.5007     11.2325
          3      -0.2763      5.2548   1843.5920          -0.2674      5.2121   1854.6616
          (    1825.3936     74.1205     -0.5717 ) (    1836.5918     73.8209     -0.5713 )
   44     1    1810.5911     34.0200    -12.9395        1821.9490     33.9307    -13.0063
          2      33.8353   1851.2989      0.6227          33.7479   1862.4659      0.6035
          3     -10.3216     -2.3355   1805.2154         -10.3127     -2.3783   1816.2850
          (    1822.3685     84.8786      0.4488 ) (    1833.5666     84.7144      0.4518 )
   45     1    1804.3885     36.5971    -10.1733        1815.7464     36.5078    -10.2401
          2      36.5633   1854.0467      3.5025          36.4758   1865.2137      3.4833
          3      -9.3282     -0.5139   1810.1248          -9.3193     -0.5567   1821.1944
          (    1822.8533     91.6793      0.3209 ) (    1834.0515     91.4685      0.3248 )
   46     1    1801.2629     28.4354      1.2057        1812.6208     28.3460      1.1389
          2      29.1645   1842.4993      9.8417          29.0771   1853.6663      9.8226
          3       1.7747      5.0037   1840.7223           1.7835      4.9609   1851.7919
          (    1828.1615     73.6712     -0.4027 ) (    1839.3597     73.3824     -0.4005 )
   47     1    1806.3813     25.2400     -1.9701        1817.7392     25.1506     -2.0370
          2      39.6314   1816.9565     -9.8329          39.5439   1828.1235     -9.8520
          3       5.1907     -6.7604   1842.0308           5.1996     -6.8032   1853.1004
          (    1821.7895     70.8346     -0.6991 ) (    1832.9877     70.6314     -0.6959 )
   48     1    1800.6722     42.9448    -17.5253        1812.0301     42.8555    -17.5921
          2      41.0740   1852.6107     -5.7607          40.9866   1863.7777     -5.7799
          3     -14.4969    -12.2120   1813.7033         -14.4881    -12.2548   1824.7729
          (    1822.3287    105.0573      0.2814 ) (    1833.5269    104.8476      0.2854 )
   49     1    1798.9994     36.4837    -13.0598        1810.3573     36.3943    -13.1266
          2      36.0680   1844.6716     -7.7987          35.9806   1855.8386     -7.8179
          3      -9.3853    -11.2812   1807.2769          -9.3764    -11.3240   1818.3465
          (    1816.9826     89.8815      0.3956 ) (    1828.1808     89.6597      0.4009 )
   50     1    4040.4021     61.8088     57.6037        4051.7600     61.7194     57.5369
          2      40.7368   4179.7818     -9.5484          40.6493   4190.9488     -9.5675
          3      44.3311    -21.3971   4117.4051          44.3400    -21.4399   4128.4747
          (    4112.5297    197.1165     -0.4400 ) (    4123.7278    196.8975     -0.4391 )
   51     1    3912.5610     17.1141   -128.4561        3923.9189     17.0248   -128.5229
          2      50.7663   4071.4957    106.2037          50.6788   4082.6627    106.1846
          3     -58.5782     64.0063   3944.7372         -58.5694     63.9635   3955.8069
          (    3976.2647    306.9630     -0.2864 ) (    3987.4628    306.8586     -0.2868 )
   52     1    3940.9869    -12.7416    166.0266        3952.3448    -12.8310    165.9598
          2     -50.1921   3956.8752    -40.8778         -50.2796   3968.0421    -40.8969
          3     113.5983    -63.3501   3864.2259         113.6071    -63.3929   3875.2955
          (    3920.6960    320.0773     -0.1060 ) (    3931.8941    320.1489     -0.1052 )
   53     1    4047.1669     61.9611     61.6172        4058.5248     61.8717     61.5504
          2      42.1341   4178.1104     -8.9679          42.0467   4189.2774     -8.9870
          3      44.5352    -24.4065   4111.0378          44.5441    -24.4493   4122.1074
          (    4112.1050    195.4095     -0.4141 ) (    4123.3032    195.1996     -0.4134 )
   54     1    3925.8053    -32.4666    164.0648        3937.1632    -32.5560    163.9980
          2     -63.1979   3918.0509    -39.7454         -63.2854   3929.2179    -39.7646
          3     100.0555    -69.5664   3839.0962         100.0644    -69.6092   3850.1658
          (    3894.3175    315.7882      0.1021 ) (    3905.5156    315.8787      0.1028 )
   55     1    4044.5623     17.9082    179.3615        4055.9202     17.8189    179.2946
          2      38.7230   3884.6823     45.5641          38.6355   3895.8493     45.5449
          3     156.1734     32.4208   3885.4311         156.1823     32.3781   3896.5007
          (    3938.2252    381.7935      0.4543 ) (    3949.4234    381.8438      0.4542 )
   56     1    7042.9295   -825.2213  -2547.5128        7054.2874   -825.3107  -2547.5797
          2    -851.2753   5235.7923   1177.8320        -851.3628   5246.9593   1177.8128
          3   -2552.7797   1146.7159   5245.4773       -2552.7708   1146.6732   5256.5469
          (    5841.3997   5998.5234      0.4634 ) (    5852.5979   5998.6618      0.4635 )
   57     1    6832.0289  -1073.4489  -2483.2050        6843.3868  -1073.5383  -2483.2718
          2   -1121.3173   5666.3972   1207.6101       -1121.4048   5677.5642   1207.5909
          3   -2568.1382   1152.4465   5288.9004       -2568.1293   1152.4038   5299.9701
          (    5929.1088   6008.1394      0.4460 ) (    5940.3070   6008.2808      0.4460 )
   58     1    6977.2652   -830.4729  -2592.1005        6988.6231   -830.5623  -2592.1673
          2    -842.9191   5215.7825   1190.1326        -843.0066   5226.9495   1190.1134
          3   -2601.4831   1154.3843   5276.6180       -2601.4742   1154.3415   5287.6877
          (    5823.2219   6053.1252      0.4640 ) (    5834.4201   6053.2584      0.4640 )
   59     1    9738.7676     62.6851    -93.5676        9750.1255     62.5957    -93.6344
          2      74.6652   9882.9151     83.6653          74.5777   9894.0820     83.6462
          3     -94.4232     76.5786   9479.5131         -94.4143     76.5358   9490.5828
          (    9700.3986    486.6865     -0.3589 ) (    9711.5968    486.6994     -0.3599 )
   60     1    9728.1229     54.2900   -109.3767        9739.4808     54.2006   -109.4435
          2      61.9199   9898.8805     56.1056          61.8325   9910.0475     56.0864
          3    -121.1966     55.2871   9494.8528        -121.1878     55.2443   9505.9224
          (    9707.2854    482.1358     -0.3796 ) (    9718.4836    482.1519     -0.3805 )
```

The susceptibility's mean is -477.2. For a cell of 772.2 Å³ that is -1.026×10⁻⁶ by volume, so the sample's own field adds −(8π/3) × (-1.026) = 8.60 ppm. Atom 1's tensor without that term has the diagonal 298.89, 300.50, 362.33, whose mean is 320.57. With the term, and averaged over like atoms, F1 has 329.17 ppm. Like atoms differ by at most 0.00 ppm before they are averaged.

| Site | σ₁₁ | σ₂₂ | σ₃₃ | Isotropic |
| --- | --- | --- | --- | --- |
| F1 | 304.3 | 311.5 | 371.7 | 329.2 |
| F2 | 270.8 | 304.4 | 318.2 | 297.8 |
| F3 | 210.4 | 244.3 | 316.1 | 256.9 |
| F4 | 383.6 | 515.0 | 578.9 | 492.5 |
| F5 | 327.7 | 336.3 | 352.5 | 338.8 |
| F6 | 330.8 | 349.6 | 354.1 | 344.8 |
| F7 | 360.3 | 517.6 | 549.7 | 475.8 |
| F8 | 203.0 | 236.3 | 316.9 | 252.0 |
| F9 | 270.7 | 307.5 | 320.5 | 299.6 |
| F10 | 303.1 | 326.8 | 372.8 | 334.2 |
| F11 | 291.3 | 327.4 | 349.9 | 322.9 |
| F12 | 292.6 | 322.5 | 340.2 | 318.4 |
| F13 | 307.5 | 318.1 | 371.3 | 332.3 |
| F14 | 266.8 | 268.2 | 318.2 | 284.4 |
| F15 | 238.0 | 292.0 | 313.3 | 281.1 |
| F16 | 357.8 | 501.0 | 561.8 | 473.5 |
| F17 | 309.7 | 337.5 | 347.3 | 331.5 |
| F18 | 308.6 | 332.8 | 341.9 | 327.8 |
| F19 | 360.5 | 505.1 | 561.9 | 475.8 |
| F20 | 221.9 | 318.6 | 370.0 | 303.5 |
| F21 | 264.8 | 315.6 | 338.5 | 306.3 |
| F22 | 301.5 | 311.4 | 371.7 | 328.2 |
| F23 | 324.5 | 328.5 | 356.7 | 336.6 |
| F24 | 330.7 | 346.6 | 370.1 | 349.1 |
| F25 | 320.9 | 329.6 | 385.1 | 345.2 |
| F26 | 271.7 | 316.0 | 342.1 | 309.9 |
| F27 | 235.7 | 322.5 | 366.6 | 308.3 |
| F28 | 359.5 | 515.1 | 550.2 | 475.0 |
| F29 | 313.1 | 334.6 | 340.8 | 329.5 |
| F30 | 308.6 | 333.2 | 345.0 | 328.9 |
| F31 | 381.8 | 509.3 | 579.6 | 490.2 |
| F32 | 245.2 | 283.5 | 308.5 | 279.1 |
| F33 | 264.5 | 270.7 | 316.1 | 283.8 |
| F34 | 325.1 | 334.9 | 385.6 | 348.5 |
| F35 | 304.6 | 327.3 | 348.0 | 326.6 |
| F36 | 286.2 | 326.4 | 342.0 | 318.2 |
| K1 | 1175.4 | 1177.9 | 1216.9 | 1190.1 |
| Zn1 | 1788.5 | 1852.7 | 1872.0 | 1837.8 |
| Zn2 | 1798.5 | 1856.5 | 1878.1 | 1844.3 |
| Zn3 | 1782.4 | 1826.6 | 1885.7 | 1831.5 |
| Zn4 | 1787.8 | 1827.4 | 1888.8 | 1834.7 |
| Zn5 | 1797.2 | 1846.3 | 1870.0 | 1837.8 |
| Zn6 | 1790.0 | 1848.0 | 1863.9 | 1834.0 |
| Zn7 | 1795.0 | 1818.2 | 1879.7 | 1831.0 |
| Zn8 | 1790.7 | 1821.5 | 1882.1 | 1831.4 |
| Zn9 | 1795.2 | 1846.6 | 1868.6 | 1836.8 |
| Zn10 | 1786.9 | 1846.8 | 1857.5 | 1830.4 |
| Zn11 | 1783.5 | 1820.9 | 1888.3 | 1830.9 |
| Zn12 | 1786.7 | 1813.6 | 1876.4 | 1825.6 |
| Ag1 | 4008.2 | 4150.0 | 4205.2 | 4121.1 |
| Ag2 | 3816.8 | 4014.1 | 4123.6 | 3984.9 |
| Ag3 | 3763.6 | 3940.5 | 4083.8 | 3929.3 |
| Ag4 | 4009.6 | 4147.7 | 4204.8 | 4120.7 |
| Ag5 | 3750.3 | 3892.1 | 4066.3 | 3902.9 |
| Ag6 | 3784.8 | 3889.0 | 4166.7 | 3946.8 |
| Au1 | 3314.1 | 4923.3 | 9312.6 | 5850.0 |
| Au2 | 3380.3 | 5044.4 | 9388.4 | 5937.7 |
| Au3 | 3273.4 | 4895.6 | 9326.5 | 5831.8 |
| Tl1 | 9436.5 | 9767.3 | 9923.2 | 9709.0 |
| Tl2 | 9444.3 | 9777.0 | 9926.4 | 9715.9 |

| Site | Atoms | Isotropic shielding (ppm) | Span (ppm) | Skew |
| --- | --- | --- | --- | --- |
| F1 | 1 | 322.0 ± 7.2 | 44.1 ± 23.3 | +0.58 |
| F2 | 1 | 295.8 ± 2.0 | 56.2 ± 8.8 | +0.32 |
| F3 | 1 | 278.2 ± 21.3 | 67.5 ± 38.2 | +0.61 |
| F4 | 1 | 492.2 ± 0.3 | 193.6 ± 1.7 | -0.44 |
| F5 | 1 | 336.3 ± 2.6 | 25.0 ± 0.2 | +0.27 |
| F6 | 1 | 338.6 ± 6.2 | 25.6 ± 2.2 | +0.02 |
| F7 | 1 | 468.4 ± 7.4 | 203.9 ± 14.5 | -0.41 |
| F8 | 1 | 276.0 ± 23.9 | 70.3 ± 43.6 | +0.53 |
| F9 | 1 | 298.2 ± 1.3 | 58.7 ± 8.8 | +0.33 |
| F10 | 1 | 323.8 ± 10.4 | 45.6 ± 24.1 | +0.27 |
| F11 | 1 | 311.4 ± 11.5 | 41.0 ± 17.5 | -0.83 |
| F12 | 1 | 308.7 ± 9.7 | 41.5 ± 6.0 | -0.83 |
| F13 | 1 | 322.3 ± 10.0 | 40.2 ± 23.6 | +0.69 |
| F14 | 1 | 286.5 ± 2.1 | 55.9 ± 4.6 | +0.57 |
| F15 | 1 | 297.9 ± 16.7 | 109.3 ± 34.0 | +0.31 |
| F16 | 1 | 470.4 ± 3.1 | 203.1 ± 0.9 | -0.43 |
| F17 | 1 | 338.9 ± 7.3 | 23.1 ± 14.5 | +0.26 |
| F18 | 1 | 337.9 ± 10.2 | 21.0 ± 12.3 | +0.45 |
| F19 | 1 | 472.5 ± 3.3 | 200.5 ± 0.8 | -0.45 |
| F20 | 1 | 302.6 ± 0.9 | 111.8 ± 36.3 | +0.93 |
| F21 | 1 | 299.8 ± 6.6 | 69.1 ± 4.5 | +0.27 |
| F22 | 1 | 320.9 ± 7.3 | 46.6 ± 23.6 | +0.53 |
| F23 | 1 | 333.6 ± 3.0 | 40.2 ± 7.9 | +0.69 |
| F24 | 1 | 342.1 ± 7.0 | 39.1 ± 0.4 | +0.43 |
| F25 | 1 | 335.8 ± 9.4 | 45.3 ± 18.9 | +0.89 |
| F26 | 1 | 301.7 ± 8.3 | 60.6 ± 9.7 | +0.43 |
| F27 | 1 | 302.3 ± 5.9 | 117.6 ± 13.3 | +0.63 |
| F28 | 1 | 467.1 ± 7.9 | 204.4 ± 13.7 | -0.42 |
| F29 | 1 | 337.2 ± 7.7 | 24.7 ± 3.0 | +0.26 |
| F30 | 1 | 336.2 ± 7.3 | 23.1 ± 13.3 | +0.29 |
| F31 | 1 | 490.0 ± 0.2 | 195.9 ± 1.9 | -0.40 |
| F32 | 1 | 300.6 ± 21.6 | 102.5 ± 39.3 | +0.59 |
| F33 | 1 | 283.8 ± <0.1 | 56.0 ± 4.5 | +0.65 |
| F34 | 1 | 339.5 ± 9.0 | 41.9 ± 18.6 | +0.84 |
| F35 | 1 | 316.4 ± 10.2 | 34.8 ± 8.6 | -0.61 |
| F36 | 1 | 310.2 ± 8.0 | 40.8 ± 15.0 | -0.84 |
| K1 | 1 | 1186.0 ± 4.1 | 39.3 ± 2.2 | +0.32 |
| Zn1 | 1 | 1827.7 ± 10.1 | 67.1 ± 16.4 | -0.94 |
| Zn2 | 1 | 1833.5 ± 10.8 | 67.7 ± 11.9 | -0.83 |
| Zn3 | 1 | 1825.2 ± 6.3 | 101.6 ± 1.7 | +0.25 |
| Zn4 | 1 | 1826.3 ± 8.3 | 98.2 ± 2.8 | +0.36 |
| Zn5 | 1 | 1830.2 ± 7.7 | 74.6 ± 1.8 | -0.40 |
| Zn6 | 1 | 1826.1 ± 7.9 | 71.8 ± 2.1 | -0.60 |
| Zn7 | 1 | 1827.3 ± 3.7 | 85.9 ± 1.2 | +0.52 |
| Zn8 | 1 | 1828.9 ± 2.6 | 93.5 ± 2.1 | +0.34 |
| Zn9 | 1 | 1830.8 ± 6.0 | 73.0 ± 0.3 | -0.49 |
| Zn10 | 1 | 1826.5 ± 3.9 | 75.0 ± 4.4 | -0.61 |
| Zn11 | 1 | 1825.5 ± 5.5 | 105.1 ± 0.3 | +0.25 |
| Zn12 | 1 | 1821.5 ± 4.1 | 91.2 ± 1.6 | +0.37 |
| Ag1 | 1 | 4121.4 ± 0.3 | 189.1 ± 7.9 | +0.05 |
| Ag2 | 1 | 3934.0 ± 50.9 | 467.8 ± 161.0 | -0.54 |
| Ag3 | 1 | 3929.8 ± 0.5 | 330.2 ± 10.0 | -0.23 |
| Ag4 | 1 | 4117.9 ± 2.9 | 188.0 ± 7.2 | +0.05 |
| Ag5 | 1 | 3904.4 ± 1.5 | 329.4 ± 13.5 | -0.07 |
| Ag6 | 1 | 3933.9 ± 12.9 | 403.0 ± 21.1 | +0.28 |
| Au1 | 1 | 5863.2 ± 13.2 | 6044.3 ± 45.8 | +0.49 |
| Au2 | 1 | 5949.1 ± 11.4 | 5998.8 ± 9.4 | +0.49 |
| Au3 | 1 | 5845.0 ± 13.2 | 6104.1 ± 51.0 | +0.49 |
| Tl1 | 1 | 9715.4 ± 6.4 | 482.8 ± 3.9 | -0.36 |
| Tl2 | 1 | 9721.4 ± 5.6 | 472.3 ± 9.7 | -0.35 |

### ZnF2, a competing phase

Within 0.02 Å its space group is P42/mnm, and its cell of 6 atoms has these vectors in Å, which fix x, y and z: a₁ = (0.0000, 0.0000, 3.1252); a₂ = (4.6867, 0.0000, 0.0000); a₃ = (0.0000, 4.6867, 0.0000). Each atom's number in VASP's tables for this cell (a supercell has its own), its site and its fractional coordinates are:

```
  1 F1    0.00000 0.69696 0.69696
  2 F1    0.50000 0.80304 0.19696
  3 F1    0.00000 0.30304 0.30304
  4 F1    0.50000 0.19696 0.80304
  5 Zn1   0.50000 0.50000 0.50000
  6 Zn1   0.00000 0.00000 0.00000
```

| Site | Atoms in the cell | Neighbours (within 1.2 times either atom's nearest, as they are or scaled by covalent radii, with no atom but hydrogen between; a cation among anions lists only those) |
| --- | --- | --- |
| F1 | 4 | 3 Zn at 2.01–2.04 Å |
| Zn1 | 2 | 6 F at 2.01–2.04 Å |

The main mesh makes the crystal repeat after at least 31.3 Å, with 490 k-points. On it r²SCAN-L's least direct gap is 4.14 eV. VASP's susceptibility, in 10⁻⁶ cm³ per mole of cells, and its tensors, in ppm, are:

```
Approximate magnetic susceptibility, vGv (10^-6 cm^3/mole)
     1        -38.466436          0.000000          0.000000
     2          0.000000        -38.466436          0.000000
     3          0.000000          0.000000        -37.532334

CSA tensor (J. Mason, Solid State Nucl. Magn. Reson. 2, 285 (1993))
  for chemical shielding  (including the isotropic core contribution)
  BDIR labels direction of applied magnetic field (i.e. B0)
  For BDIR==1, B0 along x-axis, etc.
  Induced field listed along cartesian directions for each BDIR
 ------------------------------------------------------------------------------------------
                 EXCLUDING G=0 CONTRIBUTION              INCLUDING G=0 CONTRIBUTION
 ------------------------------------------------------------------------------------------
  ion  BDIR            X           Y           Z                X           Y           Z
          (   iso_shield        span        skew ) (   iso_shield        span        skew )
 ------------------------------------------------------------------------------------------
    1     1     354.2618     24.3111      0.0000         363.4646     24.3111      0.0000
          2      24.3111    354.2618      0.0000          24.3111    363.4646      0.0000
          3       0.0000      0.0000    358.6400           0.0000      0.0000    367.7307
          (     355.7212     48.6223     -0.1801 ) (     364.8867     48.6223     -0.1755 )
    2     1     354.2618    -24.3111      0.0000         363.4646    -24.3111      0.0000
          2     -24.3111    354.2618      0.0000         -24.3111    363.4646      0.0000
          3      -0.0000     -0.0000    358.6400          -0.0000     -0.0000    367.7307
          (     355.7212     48.6223     -0.1801 ) (     364.8867     48.6223     -0.1755 )
    3     1     354.2618     24.3111      0.0000         363.4646     24.3111      0.0000
          2      24.3111    354.2618      0.0000          24.3111    363.4646      0.0000
          3       0.0000      0.0000    358.6400           0.0000      0.0000    367.7307
          (     355.7212     48.6223     -0.1801 ) (     364.8867     48.6223     -0.1755 )
    4     1     354.2618    -24.3111      0.0000         363.4646    -24.3111      0.0000
          2     -24.3111    354.2618      0.0000         -24.3111    363.4646      0.0000
          3      -0.0000     -0.0000    358.6400          -0.0000     -0.0000    367.7307
          (     355.7212     48.6223     -0.1801 ) (     364.8867     48.6223     -0.1755 )
    5     1    1823.4304    -15.4429      0.0000        1832.6332    -15.4429      0.0000
          2     -15.4429   1823.4304      0.0000         -15.4429   1832.6332      0.0000
          3       0.0000      0.0000   1888.1516           0.0000      0.0000   1897.2423
          (    1845.0042     80.1641      0.2294 ) (    1854.1696     80.0520      0.2284 )
    6     1    1823.4304     15.4429      0.0000        1832.6332     15.4429      0.0000
          2      15.4429   1823.4304      0.0000          15.4429   1832.6332      0.0000
          3       0.0000      0.0000   1888.1516           0.0000      0.0000   1897.2423
          (    1845.0042     80.1641      0.2294 ) (    1854.1696     80.0520      0.2284 )
```

The susceptibility's mean is -38.2. For a cell of 68.6 Å³ that is -0.923×10⁻⁶ by volume, so the sample's own field adds −(8π/3) × (-0.923) = 7.73 ppm. Atom 1's tensor without that term has the diagonal 354.26, 354.26, 358.64, whose mean is 355.72. With the term, and averaged over like atoms, F1 has 363.45 ppm. Like atoms differ by at most 0.00 ppm before they are averaged.

| Site | σ₁₁ | σ₂₂ | σ₃₃ | Isotropic |
| --- | --- | --- | --- | --- |
| F1 | 337.7 | 366.2 | 386.4 | 363.5 |
| Zn1 | 1815.8 | 1846.7 | 1895.8 | 1852.7 |

The coarser mesh makes the crystal repeat after at least 21.9 Å, with 175 k-points. On it r²SCAN-L's least direct gap is 4.38 eV. VASP's susceptibility, in 10⁻⁶ cm³ per mole of cells, and its tensors, in ppm, are:

```
Approximate magnetic susceptibility, vGv (10^-6 cm^3/mole)
     1        -38.310802         -0.000000          0.000000
     2          0.000000        -38.310802          0.000000
     3          0.000000          0.000000        -36.966964

CSA tensor (J. Mason, Solid State Nucl. Magn. Reson. 2, 285 (1993))
  for chemical shielding  (including the isotropic core contribution)
  BDIR labels direction of applied magnetic field (i.e. B0)
  For BDIR==1, B0 along x-axis, etc.
  Induced field listed along cartesian directions for each BDIR
 ------------------------------------------------------------------------------------------
                 EXCLUDING G=0 CONTRIBUTION              INCLUDING G=0 CONTRIBUTION
 ------------------------------------------------------------------------------------------
  ion  BDIR            X           Y           Z                X           Y           Z
          (   iso_shield        span        skew ) (   iso_shield        span        skew )
 ------------------------------------------------------------------------------------------
    1     1     354.3111     24.3372     -0.0000         363.5133     24.3372     -0.0000
          2      24.3372    354.3111     -0.0000          24.3372    363.5133     -0.0000
          3      -0.0000      0.0000    358.6418          -0.0000      0.0000    367.7161
          (     355.7547     48.6744     -0.1779 ) (     364.9142     48.6744     -0.1727 )
    2     1     354.3111    -24.3372     -0.0000         363.5133    -24.3372     -0.0000
          2     -24.3372    354.3111     -0.0000         -24.3372    363.5133     -0.0000
          3      -0.0000      0.0000    358.6418          -0.0000      0.0000    367.7161
          (     355.7547     48.6744     -0.1779 ) (     364.9142     48.6744     -0.1727 )
    3     1     354.3111     24.3372      0.0000         363.5133     24.3372      0.0000
          2      24.3372    354.3111     -0.0000          24.3372    363.5133     -0.0000
          3      -0.0000     -0.0000    358.6418          -0.0000     -0.0000    367.7161
          (     355.7547     48.6744     -0.1779 ) (     364.9142     48.6744     -0.1727 )
    4     1     354.3111    -24.3372     -0.0000         363.5133    -24.3372     -0.0000
          2     -24.3372    354.3111      0.0000         -24.3372    363.5133      0.0000
          3      -0.0000      0.0000    358.6418          -0.0000      0.0000    367.7161
          (     355.7547     48.6744     -0.1779 ) (     364.9142     48.6744     -0.1727 )
    5     1    1823.4451    -15.4487      0.0000        1832.6472    -15.4487      0.0000
          2     -15.4487   1823.4451      0.0000         -15.4487   1832.6472      0.0000
          3       0.0000      0.0000   1888.1192           0.0000      0.0000   1897.1935
          (    1845.0031     80.1228      0.2287 ) (    1854.1627     79.9950      0.2275 )
    6     1    1823.4451     15.4487      0.0000        1832.6472     15.4487      0.0000
          2      15.4487   1823.4451      0.0000          15.4487   1832.6472      0.0000
          3       0.0000      0.0000   1888.1192           0.0000      0.0000   1897.1935
          (    1845.0031     80.1228      0.2287 ) (    1854.1627     79.9950      0.2275 )
```

The susceptibility's mean is -37.9. For a cell of 68.6 Å³ that is -0.916×10⁻⁶ by volume, so the sample's own field adds −(8π/3) × (-0.916) = 7.67 ppm. Atom 1's tensor without that term has the diagonal 354.31, 354.31, 358.64, whose mean is 355.75. With the term, and averaged over like atoms, F1 has 363.43 ppm. Like atoms differ by at most 0.00 ppm before they are averaged.

| Site | σ₁₁ | σ₂₂ | σ₃₃ | Isotropic |
| --- | --- | --- | --- | --- |
| F1 | 337.7 | 366.1 | 386.4 | 363.4 |
| Zn1 | 1815.8 | 1846.7 | 1895.6 | 1852.7 |

| Site | Atoms | Isotropic shielding (ppm) | Span (ppm) | Skew |
| --- | --- | --- | --- | --- |
| F1 | 4 | 363.5 ± <0.1 | 48.6 ± 0.1 | -0.17 |
| Zn1 | 2 | 1852.7 ± 0.1 | 80.0 ± 0.1 | +0.23 |

### TlAg2F5, a competing phase

It has no shieldings, since its least direct gap is under 1 eV, where the response converges too slowly with the k-mesh to be trusted.

### ZnAgF3, a competing phase

Within 0.02 Å its space group is Imma, and its cell of 10 atoms has these vectors in Å, which fix x, y and z: a₁ = (-2.7863, 3.8966, 2.8195); a₂ = (2.7863, -3.8966, 2.8195); a₃ = (2.7863, 3.8966, -2.8195). Each atom's number in VASP's tables for this cell (a supercell has its own), its site and its fractional coordinates are:

```
  1 F1    0.70041 0.00000 0.20041
  2 F1    0.29959 0.50000 0.29959
  3 F2    0.15733 0.90733 0.25000
  4 F1    0.70041 0.50000 0.70041
  5 F1    0.29959 0.00000 0.79959
  6 F2    0.84267 0.09267 0.75000
  7 Zn1   0.50000 0.00000 0.50000
  8 Zn1   0.00000 0.00000 0.00000
  9 Ag1   0.74367 0.49367 0.25000
 10 Ag1   0.25633 0.50633 0.75000
```

| Site | Atoms in the cell | Neighbours (within 1.2 times either atom's nearest, as they are or scaled by covalent radii, with no atom but hydrogen between; a cation among anions lists only those) |
| --- | --- | --- |
| F1 | 4 | 2 Zn at 2.02 Å; 2 Ag at 2.50 Å |
| F2 | 2 | 2 Zn at 2.02 Å; 1 Ag at 2.33 Å |
| Zn1 | 2 | 6 F at 2.02 Å |
| Ag1 | 2 | 5 F at 2.33–2.50 Å |

The main mesh makes the crystal repeat after at least 39 Å, with 490 k-points. On it r²SCAN-L's least direct gap is 2.31 eV. VASP's susceptibility, in 10⁻⁶ cm³ per mole of cells, and its tensors, in ppm, are:

```
Approximate magnetic susceptibility, vGv (10^-6 cm^3/mole)
     1        -73.997092          0.000000          0.000000
     2          0.000000        -73.178042          0.000000
     3          0.000000          0.000000        -73.072436

CSA tensor (J. Mason, Solid State Nucl. Magn. Reson. 2, 285 (1993))
  for chemical shielding  (including the isotropic core contribution)
  BDIR labels direction of applied magnetic field (i.e. B0)
  For BDIR==1, B0 along x-axis, etc.
  Induced field listed along cartesian directions for each BDIR
 ------------------------------------------------------------------------------------------
                 EXCLUDING G=0 CONTRIBUTION              INCLUDING G=0 CONTRIBUTION
 ------------------------------------------------------------------------------------------
  ion  BDIR            X           Y           Z                X           Y           Z
          (   iso_shield        span        skew ) (   iso_shield        span        skew )
 ------------------------------------------------------------------------------------------
    1     1     376.0503     -0.0000    -14.6465         386.6965     -0.0000    -14.6465
          2       0.0000    351.3781      0.0000           0.0000    361.9722      0.0000
          3     -12.8287     -0.0000    362.5886         -12.8287     -0.0000    373.2410
          (     363.3390     33.2393      0.8409 ) (     373.9699     33.2931      0.8378 )
    2     1     376.0503     -0.0000     14.6465         386.6965     -0.0000     14.6465
          2       0.0000    351.3781     -0.0000           0.0000    361.9722     -0.0000
          3      12.8287      0.0000    362.5886          12.8287     -0.0000    373.2410
          (     363.3390     33.2393      0.8409 ) (     373.9699     33.2931      0.8378 )
    3     1     373.3601      0.0000      0.0000         384.0062     -0.0000     -0.0000
          2      -0.0000    399.5044      0.0000          -0.0000    410.0984      0.0000
          3       0.0000      0.0000    352.6828          -0.0000     -0.0000    363.3351
          (     375.1824     46.8216      0.1168 ) (     385.8133     46.7633      0.1159 )
    4     1     376.0503     -0.0000     14.6465         386.6965     -0.0000     14.6465
          2       0.0000    351.3781     -0.0000           0.0000    361.9722     -0.0000
          3      12.8287     -0.0000    362.5886          12.8287     -0.0000    373.2410
          (     363.3390     33.2393      0.8409 ) (     373.9699     33.2931      0.8378 )
    5     1     376.0503     -0.0000    -14.6465         386.6965     -0.0000    -14.6465
          2       0.0000    351.3781      0.0000           0.0000    361.9722      0.0000
          3     -12.8287      0.0000    362.5886         -12.8287      0.0000    373.2410
          (     363.3390     33.2393      0.8409 ) (     373.9699     33.2931      0.8378 )
    6     1     373.3601      0.0000      0.0000         384.0062     -0.0000     -0.0000
          2      -0.0000    399.5044      0.0000          -0.0000    410.0984      0.0000
          3       0.0000      0.0000    352.6828          -0.0000     -0.0000    363.3351
          (     375.1824     46.8216      0.1168 ) (     385.8133     46.7633      0.1159 )
    7     1    1806.5117      0.0000      0.0000        1817.1578      0.0000      0.0000
          2       0.0000   1811.5116      2.0165           0.0000   1822.1057      2.0165
          3       0.0000     -9.5315   1813.7014           0.0000     -9.5315   1824.3538
          (    1810.5749     10.0087      0.5642 ) (    1821.2058      9.9940      0.5698 )
    8     1    1806.5117      0.0000      0.0000        1817.1578      0.0000      0.0000
          2       0.0000   1811.5116     -2.0165           0.0000   1822.1057     -2.0165
          3       0.0000      9.5315   1813.7014           0.0000      9.5315   1824.3538
          (    1810.5749     10.0087      0.5642 ) (    1821.2058      9.9940      0.5698 )
    9     1    3994.6787      0.0000      0.0000        4005.3249      0.0000      0.0000
          2       0.0000   4053.4644      0.0000           0.0000   4064.0585      0.0000
          3       0.0000      0.0000   4240.7677           0.0000      0.0000   4251.4200
          (    4096.3036    246.0889      0.5222 ) (    4106.9345    246.0951      0.5227 )
   10     1    3994.6787      0.0000      0.0000        4005.3249      0.0000      0.0000
          2       0.0000   4053.4644      0.0000           0.0000   4064.0585      0.0000
          3       0.0000      0.0000   4240.7677           0.0000      0.0000   4251.4200
          (    4096.3036    246.0889      0.5222 ) (    4106.9345    246.0951      0.5227 )
```

The susceptibility's mean is -73.4. For a cell of 122.4 Å³ that is -0.996×10⁻⁶ by volume, so the sample's own field adds −(8π/3) × (-0.996) = 8.34 ppm. Atom 1's tensor without that term has the diagonal 376.05, 351.38, 362.59, whose mean is 363.34. With the term, and averaged over like atoms, F1 has 371.68 ppm. Like atoms differ by at most 0.00 ppm before they are averaged.

| Site | σ₁₁ | σ₂₂ | σ₃₃ | Isotropic |
| --- | --- | --- | --- | --- |
| F1 | 359.7 | 362.4 | 393.0 | 371.7 |
| F2 | 361.0 | 381.8 | 407.8 | 383.5 |
| Zn1 | 1814.9 | 1817.0 | 1824.8 | 1818.9 |
| Ag1 | 4003.1 | 4061.8 | 4249.1 | 4104.6 |

The coarser mesh makes the crystal repeat after at least 27.9 Å, with 200 k-points. On it r²SCAN-L's least direct gap is 2.43 eV. VASP's susceptibility, in 10⁻⁶ cm³ per mole of cells, and its tensors, in ppm, are:

```
Approximate magnetic susceptibility, vGv (10^-6 cm^3/mole)
     1        -73.265950          0.000000          0.000000
     2          0.000000        -72.907860          0.000000
     3          0.000000          0.000000        -72.843973

CSA tensor (J. Mason, Solid State Nucl. Magn. Reson. 2, 285 (1993))
  for chemical shielding  (including the isotropic core contribution)
  BDIR labels direction of applied magnetic field (i.e. B0)
  For BDIR==1, B0 along x-axis, etc.
  Induced field listed along cartesian directions for each BDIR
 ------------------------------------------------------------------------------------------
                 EXCLUDING G=0 CONTRIBUTION              INCLUDING G=0 CONTRIBUTION
 ------------------------------------------------------------------------------------------
  ion  BDIR            X           Y           Z                X           Y           Z
          (   iso_shield        span        skew ) (   iso_shield        span        skew )
 ------------------------------------------------------------------------------------------
    1     1     376.0842      0.0000    -14.6353         386.6191      0.0000    -14.6353
          2       0.0000    351.4106      0.0000           0.0000    361.9650      0.0000
          3     -12.8296      0.0000    362.6075         -12.8296      0.0000    373.2254
          (     363.3674     33.2318      0.8412 ) (     373.9365     33.2356      0.8388 )
    2     1     376.0842     -0.0000     14.6353         386.6191     -0.0000     14.6353
          2      -0.0000    351.4106     -0.0000          -0.0000    361.9650     -0.0000
          3      12.8296      0.0000    362.6075          12.8296      0.0000    373.2254
          (     363.3674     33.2318      0.8412 ) (     373.9365     33.2356      0.8388 )
    3     1     373.3961      0.0000      0.0000         383.9310      0.0000      0.0000
          2       0.0000    399.5606      0.0000           0.0000    410.1149      0.0000
          3       0.0000     -0.0000    352.7012           0.0000     -0.0000    363.3192
          (     375.2193     46.8594      0.1167 ) (     385.7884     46.7957      0.1191 )
    4     1     376.0842     -0.0000     14.6353         386.6191     -0.0000     14.6353
          2      -0.0000    351.4106     -0.0000          -0.0000    361.9650     -0.0000
          3      12.8296      0.0000    362.6075          12.8296      0.0000    373.2254
          (     363.3674     33.2318      0.8412 ) (     373.9365     33.2356      0.8388 )
    5     1     376.0842      0.0000    -14.6353         386.6191      0.0000    -14.6353
          2       0.0000    351.4106      0.0000           0.0000    361.9650      0.0000
          3     -12.8296      0.0000    362.6075         -12.8296      0.0000    373.2254
          (     363.3674     33.2318      0.8412 ) (     373.9365     33.2356      0.8388 )
    6     1     373.3961      0.0000      0.0000         383.9310      0.0000      0.0000
          2       0.0000    399.5606      0.0000           0.0000    410.1149      0.0000
          3       0.0000     -0.0000    352.7012           0.0000     -0.0000    363.3192
          (     375.2193     46.8594      0.1167 ) (     385.7884     46.7957      0.1191 )
    7     1    1806.4961      0.0000      0.0000        1817.0309      0.0000      0.0000
          2       0.0000   1811.5322      2.0313           0.0000   1822.0865      2.0313
          3       0.0000     -9.5070   1813.6872           0.0000     -9.5070   1824.3052
          (    1810.5718     10.0037      0.5555 ) (    1821.1409     10.0640      0.5497 )
    8     1    1806.4961      0.0000      0.0000        1817.0309      0.0000      0.0000
          2       0.0000   1811.5322     -2.0313           0.0000   1822.0865     -2.0313
          3       0.0000      9.5070   1813.6872           0.0000      9.5070   1824.3052
          (    1810.5718     10.0037      0.5555 ) (    1821.1409     10.0640      0.5497 )
    9     1    3994.6816      0.0000      0.0000        4005.2164      0.0000      0.0000
          2       0.0000   4053.4597      0.0000           0.0000   4064.0140      0.0000
          3       0.0000      0.0000   4240.7652           0.0000      0.0000   4251.3832
          (    4096.3022    246.0836      0.5223 ) (    4106.8712    246.1667      0.5223 )
   10     1    3994.6816      0.0000      0.0000        4005.2164      0.0000      0.0000
          2       0.0000   4053.4597     -0.0000           0.0000   4064.0140     -0.0000
          3       0.0000      0.0000   4240.7652           0.0000      0.0000   4251.3832
          (    4096.3022    246.0836      0.5223 ) (    4106.8712    246.1667      0.5223 )
```

The susceptibility's mean is -73.0. For a cell of 122.4 Å³ that is -0.990×10⁻⁶ by volume, so the sample's own field adds −(8π/3) × (-0.990) = 8.29 ppm. Atom 1's tensor without that term has the diagonal 376.08, 351.41, 362.61, whose mean is 363.37. With the term, and averaged over like atoms, F1 has 371.66 ppm. Like atoms differ by at most 0.00 ppm before they are averaged.

| Site | σ₁₁ | σ₂₂ | σ₃₃ | Isotropic |
| --- | --- | --- | --- | --- |
| F1 | 359.7 | 362.3 | 393.0 | 371.7 |
| F2 | 361.0 | 381.7 | 407.8 | 383.5 |
| Zn1 | 1814.8 | 1817.0 | 1824.8 | 1818.9 |
| Ag1 | 4003.0 | 4061.7 | 4249.0 | 4104.6 |

| Site | Atoms | Isotropic shielding (ppm) | Span (ppm) | Skew |
| --- | --- | --- | --- | --- |
| F1 | 4 | 371.7 ± <0.1 | 33.3 ± <0.1 | +0.84 |
| F2 | 2 | 383.5 ± <0.1 | 46.8 ± <0.1 | +0.11 |
| Zn1 | 2 | 1818.9 ± <0.1 | 9.9 ± 0.1 | +0.58 |
| Ag1 | 2 | 4104.6 ± <0.1 | 246.0 ± 0.1 | +0.52 |

### KZnF3, a competing phase

Within 0.02 Å its space group is Pm-3m, and its cell of 5 atoms has these vectors in Å, which fix x, y and z: a₁ = (4.0309, 0.0000, 0.0000); a₂ = (0.0000, 4.0309, 0.0000); a₃ = (0.0000, 0.0000, 4.0309). Each atom's number in VASP's tables for this cell (a supercell has its own), its site and its fractional coordinates are:

```
  1 F1    0.00000 0.00000 0.50000
  2 F1    0.50000 0.00000 0.00000
  3 F1    0.00000 0.50000 0.00000
  4 K1    0.50000 0.50000 0.50000
  5 Zn1   0.00000 0.00000 0.00000
```

| Site | Atoms in the cell | Neighbours (within 1.2 times either atom's nearest, as they are or scaled by covalent radii, with no atom but hydrogen between; a cation among anions lists only those) |
| --- | --- | --- |
| F1 | 3 | 2 Zn at 2.02 Å; 4 K at 2.85 Å |
| K1 | 1 | 12 F at 2.85 Å |
| Zn1 | 1 | 6 F at 2.02 Å |

The main mesh makes the crystal repeat after at least 28.2 Å, with 343 k-points. On it r²SCAN-L's least direct gap is 6.35 eV. VASP's susceptibility, in 10⁻⁶ cm³ per mole of cells, and its tensors, in ppm, are:

```
Approximate magnetic susceptibility, vGv (10^-6 cm^3/mole)
     1        -39.031658         -0.000000          0.000000
     2          0.000000        -39.031658          0.000000
     3         -0.000000          0.000000        -39.031658

CSA tensor (J. Mason, Solid State Nucl. Magn. Reson. 2, 285 (1993))
  for chemical shielding  (including the isotropic core contribution)
  BDIR labels direction of applied magnetic field (i.e. B0)
  For BDIR==1, B0 along x-axis, etc.
  Induced field listed along cartesian directions for each BDIR
 ------------------------------------------------------------------------------------------
                 EXCLUDING G=0 CONTRIBUTION              INCLUDING G=0 CONTRIBUTION
 ------------------------------------------------------------------------------------------
  ion  BDIR            X           Y           Z                X           Y           Z
          (   iso_shield        span        skew ) (   iso_shield        span        skew )
 ------------------------------------------------------------------------------------------
    1     1     333.4329      0.0000     -0.0000         342.3894      0.0000     -0.0000
          2       0.0000    333.4329     -0.0000           0.0000    342.3894     -0.0000
          3      -0.0000      0.0000    358.4763          -0.0000      0.0000    367.4327
          (     341.7807     25.0434      1.0000 ) (     350.7371     25.0434      1.0000 )
    2     1     358.4763      0.0000      0.0000         367.4327      0.0000     -0.0000
          2      -0.0000    333.4329      0.0000          -0.0000    342.3894      0.0000
          3      -0.0000     -0.0000    333.4329          -0.0000     -0.0000    342.3894
          (     341.7807     25.0434      1.0000 ) (     350.7371     25.0434      1.0000 )
    3     1     333.4329     -0.0000      0.0000         342.3894     -0.0000      0.0000
          2      -0.0000    358.4763      0.0000          -0.0000    367.4327      0.0000
          3      -0.0000     -0.0000    333.4329          -0.0000     -0.0000    342.3894
          (     341.7807     25.0434      1.0000 ) (     350.7371     25.0434      1.0000 )
    4     1    1208.3512     -0.0000     -0.0000        1217.3077     -0.0000     -0.0000
          2      -0.0000   1208.3512     -0.0000          -0.0000   1217.3077     -0.0000
          3       0.0000      0.0000   1208.3512           0.0000      0.0000   1217.3077
          (    1208.3512      0.0000      0.0000 ) (    1217.3077      0.0000      0.0000 )
    5     1    1820.4763      0.0000     -0.0000        1829.4328      0.0000     -0.0000
          2       0.0000   1820.4763      0.0000           0.0000   1829.4328      0.0000
          3      -0.0000      0.0000   1820.4763          -0.0000     -0.0000   1829.4328
          (    1820.4763      0.0000      0.0000 ) (    1829.4328      0.0000      0.0000 )
```

The susceptibility's mean is -39.0. For a cell of 65.5 Å³ that is -0.990×10⁻⁶ by volume, so the sample's own field adds −(8π/3) × (-0.990) = 8.29 ppm. Atom 1's tensor without that term has the diagonal 333.43, 333.43, 358.48, whose mean is 341.78. With the term, and averaged over like atoms, F1 has 350.07 ppm. Like atoms differ by at most 0.00 ppm before they are averaged.

| Site | σ₁₁ | σ₂₂ | σ₃₃ | Isotropic |
| --- | --- | --- | --- | --- |
| F1 | 341.7 | 341.7 | 366.8 | 350.1 |
| K1 | 1216.6 | 1216.6 | 1216.6 | 1216.6 |
| Zn1 | 1828.8 | 1828.8 | 1828.8 | 1828.8 |

The coarser mesh makes the crystal repeat after at least 20.2 Å, with 125 k-points. On it r²SCAN-L's least direct gap is 6.54 eV. VASP's susceptibility, in 10⁻⁶ cm³ per mole of cells, and its tensors, in ppm, are:

```
Approximate magnetic susceptibility, vGv (10^-6 cm^3/mole)
     1        -38.955505          0.000000          0.000000
     2          0.000000        -38.955505         -0.000000
     3          0.000000         -0.000000        -38.955505

CSA tensor (J. Mason, Solid State Nucl. Magn. Reson. 2, 285 (1993))
  for chemical shielding  (including the isotropic core contribution)
  BDIR labels direction of applied magnetic field (i.e. B0)
  For BDIR==1, B0 along x-axis, etc.
  Induced field listed along cartesian directions for each BDIR
 ------------------------------------------------------------------------------------------
                 EXCLUDING G=0 CONTRIBUTION              INCLUDING G=0 CONTRIBUTION
 ------------------------------------------------------------------------------------------
  ion  BDIR            X           Y           Z                X           Y           Z
          (   iso_shield        span        skew ) (   iso_shield        span        skew )
 ------------------------------------------------------------------------------------------
    1     1     333.4523      0.0000      0.0000         342.3772      0.0000      0.0000
          2      -0.0000    333.4523      0.0000          -0.0000    342.3772      0.0000
          3      -0.0000      0.0000    358.4813          -0.0000      0.0000    367.4062
          (     341.7953     25.0290      1.0000 ) (     350.7202     25.0290      1.0000 )
    2     1     358.4813      0.0000      0.0000         367.4062      0.0000      0.0000
          2      -0.0000    333.4523      0.0000          -0.0000    342.3772      0.0000
          3      -0.0000      0.0000    333.4523          -0.0000      0.0000    342.3772
          (     341.7953     25.0290      1.0000 ) (     350.7202     25.0290      1.0000 )
    3     1     333.4523      0.0000     -0.0000         342.3772      0.0000     -0.0000
          2       0.0000    358.4813      0.0000           0.0000    367.4062      0.0000
          3       0.0000      0.0000    333.4523           0.0000      0.0000    342.3772
          (     341.7953     25.0290      1.0000 ) (     350.7202     25.0290      1.0000 )
    4     1    1208.3669     -0.0000      0.0000        1217.2918     -0.0000      0.0000
          2      -0.0000   1208.3669     -0.0000          -0.0000   1217.2918     -0.0000
          3      -0.0000     -0.0000   1208.3669          -0.0000     -0.0000   1217.2918
          (    1208.3669      0.0000      0.0000 ) (    1217.2918      0.0000      0.0000 )
    5     1    1820.5285     -0.0000      0.0000        1829.4534     -0.0000      0.0000
          2      -0.0000   1820.5285     -0.0000          -0.0000   1829.4534     -0.0000
          3       0.0000     -0.0000   1820.5285           0.0000     -0.0000   1829.4534
          (    1820.5285      0.0000      0.0000 ) (    1829.4534      0.0000      0.0000 )
```

The susceptibility's mean is -39.0. For a cell of 65.5 Å³ that is -0.988×10⁻⁶ by volume, so the sample's own field adds −(8π/3) × (-0.988) = 8.27 ppm. Atom 1's tensor without that term has the diagonal 333.45, 333.45, 358.48, whose mean is 341.80. With the term, and averaged over like atoms, F1 has 350.07 ppm. Like atoms differ by at most 0.00 ppm before they are averaged.

| Site | σ₁₁ | σ₂₂ | σ₃₃ | Isotropic |
| --- | --- | --- | --- | --- |
| F1 | 341.7 | 341.7 | 366.8 | 350.1 |
| K1 | 1216.6 | 1216.6 | 1216.6 | 1216.6 |
| Zn1 | 1828.8 | 1828.8 | 1828.8 | 1828.8 |

| Site | Atoms | Isotropic shielding (ppm) | Span (ppm) | Skew |
| --- | --- | --- | --- | --- |
| F1 | 3 | 350.1 ± <0.1 | 25.0 ± <0.1 | +1.00 |
| K1 | 1 | 1216.6 ± <0.1 | 0.0 ± <0.1 | none |
| Zn1 | 1 | 1828.8 ± <0.1 | 0.0 ± <0.1 | none |

### AgAu3, a competing phase

It has no shieldings, since it has next to no gap in r²SCAN.

### Shifts

F's mean shielding in ZnF2 is 363.5 ppm, so F1 has a shift of 363.5 − (322.0) = +41.4 ppm. The others follow in the same way.

| Element | Reference | Its mean shielding (ppm) |
| --- | --- | --- |
| F | ZnF2 | 363.5 |
| K | KZnF3 | 1216.6 |
| Zn | ZnF2 | 1852.7 |
| Ag | ZnAgF3 | 4104.6 |

| Phase | Site | Reference | Shift (ppm) |
| --- | --- | --- | --- |
| F1-3 | F1 | ZnF2 | +41.4 ± 7.2 |
| F1-3 | F2 | ZnF2 | +67.6 ± 2.0 |
| F1-3 | F3 | ZnF2 | +85.2 ± 21.3 |
| F1-3 | F4 | ZnF2 | -128.8 ± 0.3 |
| F1-3 | F5 | ZnF2 | +27.2 ± 2.6 |
| F1-3 | F6 | ZnF2 | +24.8 ± 6.2 |
| F1-3 | F7 | ZnF2 | -105.0 ± 7.4 |
| F1-3 | F8 | ZnF2 | +87.5 ± 23.9 |
| F1-3 | F9 | ZnF2 | +65.2 ± 1.4 |
| F1-3 | F10 | ZnF2 | +39.7 ± 10.5 |
| F1-3 | F11 | ZnF2 | +52.0 ± 11.5 |
| F1-3 | F12 | ZnF2 | +54.8 ± 9.8 |
| F1-3 | F13 | ZnF2 | +41.2 ± 10.1 |
| F1-3 | F14 | ZnF2 | +77.0 ± 2.0 |
| F1-3 | F15 | ZnF2 | +65.6 ± 16.7 |
| F1-3 | F16 | ZnF2 | -107.0 ± 3.1 |
| F1-3 | F17 | ZnF2 | +24.6 ± 7.3 |
| F1-3 | F18 | ZnF2 | +25.5 ± 10.1 |
| F1-3 | F19 | ZnF2 | -109.1 ± 3.3 |
| F1-3 | F20 | ZnF2 | +60.8 ± 1.0 |
| F1-3 | F21 | ZnF2 | +63.7 ± 6.6 |
| F1-3 | F22 | ZnF2 | +42.5 ± 7.3 |
| F1-3 | F23 | ZnF2 | +29.9 ± 3.0 |
| F1-3 | F24 | ZnF2 | +21.3 ± 7.1 |
| F1-3 | F25 | ZnF2 | +27.6 ± 9.4 |
| F1-3 | F26 | ZnF2 | +61.8 ± 8.3 |
| F1-3 | F27 | ZnF2 | +61.1 ± 6.0 |
| F1-3 | F28 | ZnF2 | -103.7 ± 7.9 |
| F1-3 | F29 | ZnF2 | +26.3 ± 7.7 |
| F1-3 | F30 | ZnF2 | +27.3 ± 7.3 |
| F1-3 | F31 | ZnF2 | -126.6 ± 0.2 |
| F1-3 | F32 | ZnF2 | +62.8 ± 21.5 |
| F1-3 | F33 | ZnF2 | +79.7 ± <0.1 |
| F1-3 | F34 | ZnF2 | +24.0 ± 9.1 |
| F1-3 | F35 | ZnF2 | +47.1 ± 10.3 |
| F1-3 | F36 | ZnF2 | +53.2 ± 8.0 |
| ZnAgF3 | F1 | ZnF2 | -8.2 ± <0.1 |
| ZnAgF3 | F2 | ZnF2 | -20.1 ± <0.1 |
| KZnF3 | F1 | ZnF2 | +13.4 ± <0.1 |
| F1-3 | K1 | KZnF3 | +30.7 ± 4.1 |
| F1-3 | Zn1 | ZnF2 | +25.0 ± 10.1 |
| F1-3 | Zn2 | ZnF2 | +19.2 ± 10.9 |
| F1-3 | Zn3 | ZnF2 | +27.5 ± 6.4 |
| F1-3 | Zn4 | ZnF2 | +26.4 ± 8.4 |
| F1-3 | Zn5 | ZnF2 | +22.6 ± 7.7 |
| F1-3 | Zn6 | ZnF2 | +26.7 ± 8.0 |
| F1-3 | Zn7 | ZnF2 | +25.5 ± 3.8 |
| F1-3 | Zn8 | ZnF2 | +23.8 ± 2.6 |
| F1-3 | Zn9 | ZnF2 | +22.0 ± 6.0 |
| F1-3 | Zn10 | ZnF2 | +26.2 ± 3.9 |
| F1-3 | Zn11 | ZnF2 | +27.3 ± 5.5 |
| F1-3 | Zn12 | ZnF2 | +31.3 ± 4.2 |
| ZnAgF3 | Zn1 | ZnF2 | +33.8 ± <0.1 |
| KZnF3 | Zn1 | ZnF2 | +24.0 ± 0.1 |
| F1-3 | Ag1 | ZnAgF3 | -16.8 ± 0.2 |
| F1-3 | Ag2 | ZnAgF3 | +170.7 ± 50.9 |
| F1-3 | Ag3 | ZnAgF3 | +174.8 ± 0.5 |
| F1-3 | Ag4 | ZnAgF3 | -13.2 ± 2.9 |
| F1-3 | Ag5 | ZnAgF3 | +200.2 ± 1.5 |
| F1-3 | Ag6 | ZnAgF3 | +170.7 ± 12.9 |

### Pictures

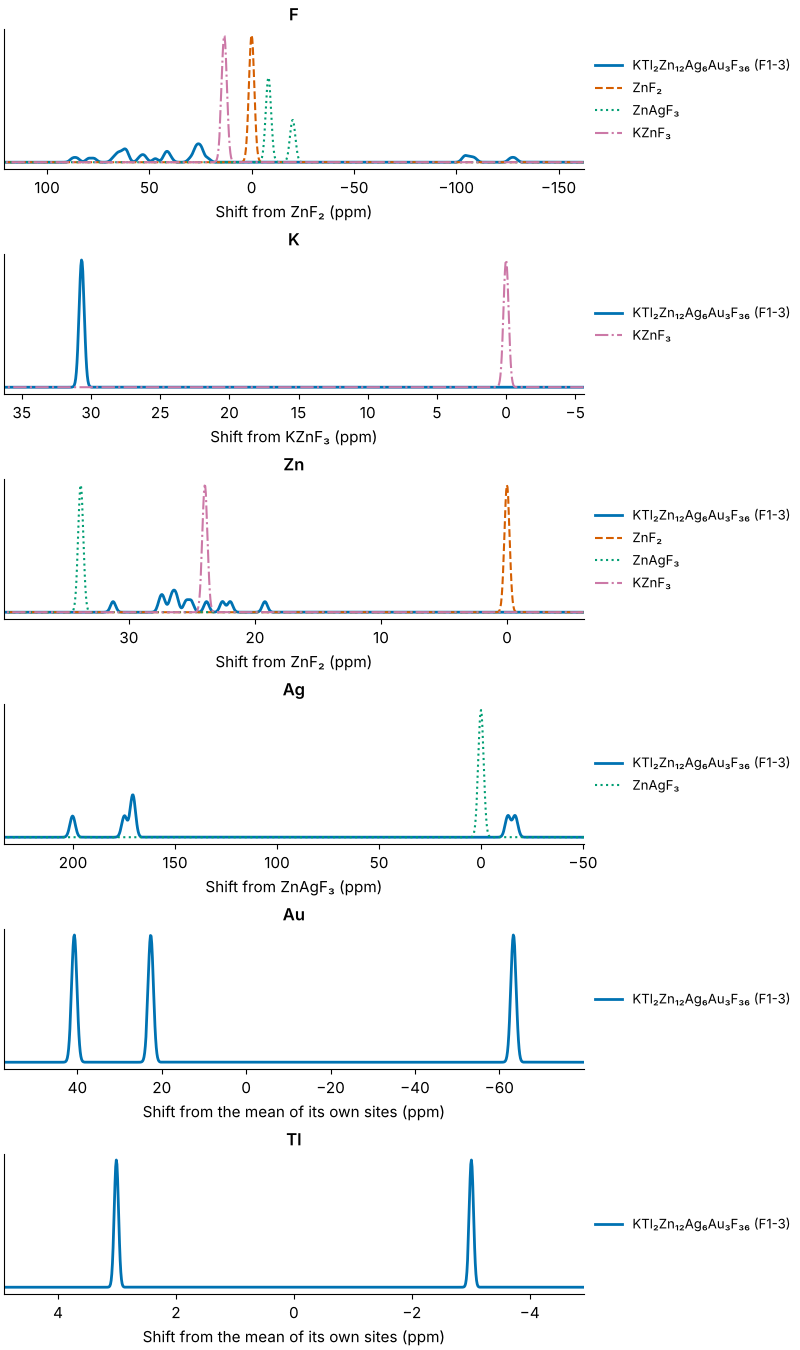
The isotropic NMR lines of KTl2Zn12Ag6Au3F36 (F1-3) and of its competing phases, as fast spinning would leave them, in r²SCAN-L. Areas follow the numbers of atoms. The widths are only for drawing, and quadrupolar shifts and broadening are left out.

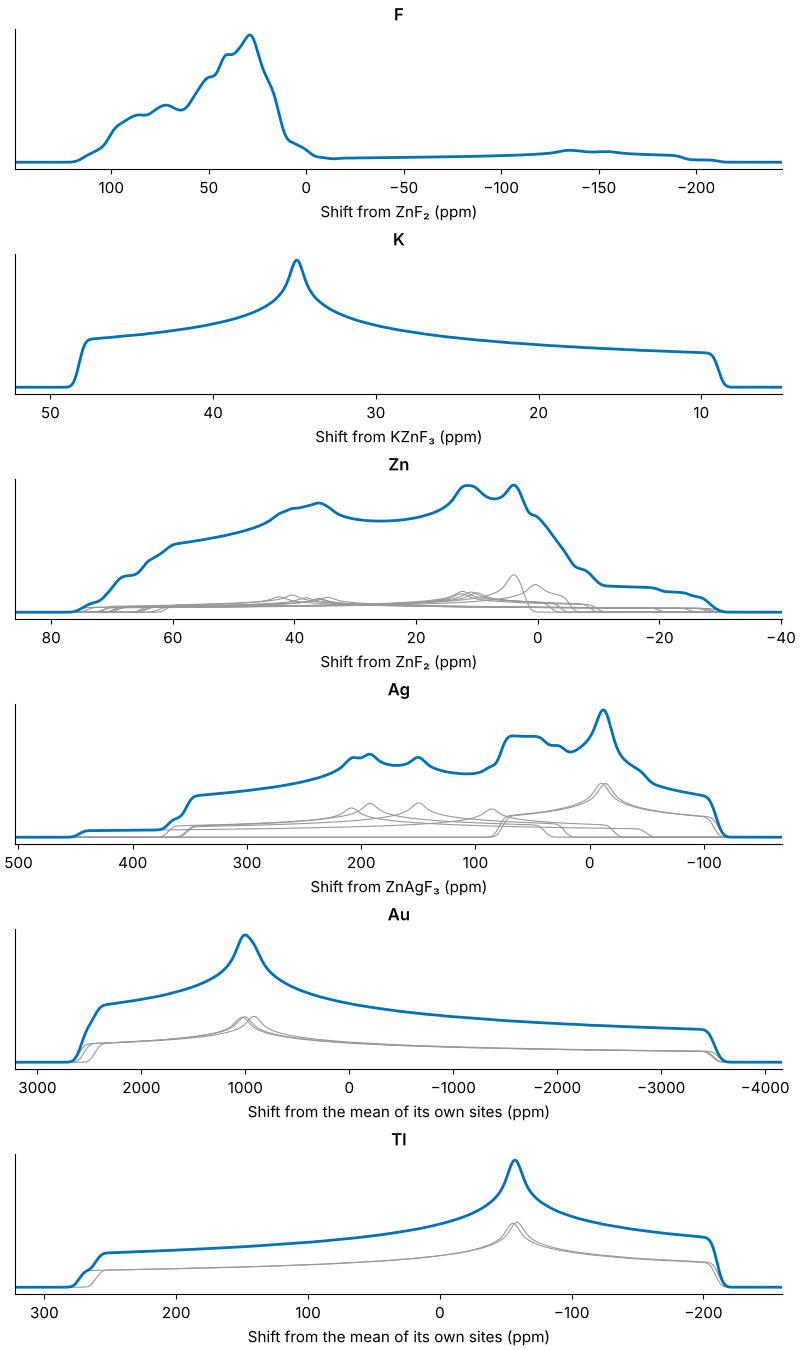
The lines of a powder of KTl2Zn12Ag6Au3F36 (F1-3) at rest, from the shieldings' anisotropy alone. Thick lines are the sums, and thin ones single sites. Quadrupolar and dipolar broadening are left out.

### Wall times

Each is the whole time from the start to the converged result. Like runs can differ several times over from one machine to another.

```
VASP, r²SCAN-L, NMR shieldings, KTl2Zn12Ag6Au3F36 (F1-3), 60 atoms, 600 eV, 4 k-points: 229.1 min on 16 virtual CPU cores (AMD EPYC)
VASP, r²SCAN-L, NMR shieldings, KTl2Zn12Ag6Au3F36 (F1-3), 60 atoms, 600 eV, 2 k-points: 106.9 min on 16 virtual CPU cores (AMD EPYC)
VASP, r²SCAN-L, NMR shieldings, ZnF2, 6 atoms, 600 eV, 490 k-points: 3.6 min on 16 virtual CPU cores (Intel(R) Xeon(R) Processor)
VASP, r²SCAN-L, NMR shieldings, ZnF2, 6 atoms, 600 eV, 175 k-points: 1.9 min on 16 virtual CPU cores (AMD EPYC)
VASP, r²SCAN-L, NMR shieldings, ZnAgF3, 10 atoms, 600 eV, 490 k-points: 39.3 min on 16 virtual CPU cores (Intel(R) Xeon(R) Processor)
VASP, r²SCAN-L, NMR shieldings, ZnAgF3, 10 atoms, 600 eV, 200 k-points: 16.9 min on 16 virtual CPU cores (AMD EPYC)
VASP, r²SCAN-L, NMR shieldings, KZnF3, 5 atoms, 600 eV, 343 k-points: 1.4 min on 16 virtual CPU cores (AMD EPYC)
VASP, r²SCAN-L, NMR shieldings, KZnF3, 5 atoms, 600 eV, 125 k-points: 1.1 min on 16 virtual CPU cores (AMD EPYC)
```

## Core-level photoemission of KTl2Zn12Ag6Au3F36, polymorph F1-3

A core electron's binding energy is the cost of taking it out, and has two parts. The first is the depth of its level in the ground state, which follows the electrostatic potential at the atom. The second is the energy that the other electrons gain as they screen the hole. The second's change between crystals can outweigh the first's, so both are calculated. What the hole adds to the depth is E(hole) − E(ground) + the level in that supercell + the images' correction, or in a metal less the Fermi level in place of that correction. Softer PAW files move the zero of all levels, so a supercell's level differs from that in the crystal's own cell.

The depths come from the crystal's own cell, in r²SCAN at a cutoff of 500 eV, on the structure that r²SCAN+rVV10 relaxed. They are repeated in LAK, a meta-GGA of another design, for an error bar. A level includes exchange and correlation, and feels the potential over its own shell, so its shifts differ from shell to shell, and from those of the electrostatic potential at the core. The holes are made one at a time in supercells, in the same functional at 450 eV with the atoms held, and with softer PAW files for the atoms that only screen. They are made on sites that are picked to differ in depth and in neighbours, and each other site takes the screening of the one that is most like it in both.

Every energy with a hole holds a constant of that atom's PAW file, so the sums below aren't binding energies, and only their differences between crystals or sites have meaning. Each crystal's energies are counted from its own valence top, or from its Fermi level if it has no gap. A spectrometer counts from the Fermi level, whose place in a gap depends on the sample, so a measurement would shift all of one insulator's lines together, and their spacings are the safer test. Spin–orbit partners, multiplets and satellites aren't calculated.

Polymorph F1-3 has the space group P1 and 60 atoms in its cell. Taken as metals: AgAu3.

For reference, ZnF2, TlAg2F5, ZnAgF3, KZnF3 and AgAu3 are relaxed in the same way and put through the same calculation. They made up the lowest mixture of competing phases at 0 K in the learned potential of the structure search. DFT may favour another mixture, so a sample that split could hold other phases, with other spectra.

### KTl2Zn12Ag6Au3F36, polymorph F1-3

Within 0.02 Å its space group is P1, and its cell of 60 atoms has these vectors in Å, which fix x, y and z: a₁ = (7.4184, -0.0154, 0.0307); a₂ = (-3.6203, 8.3584, -0.0128); a₃ = (-0.5888, -3.2428, 12.4614). Each atom's number in VASP's tables for this cell (a supercell has its own), its site and its fractional coordinates are:

(This output is printed above, under “Field gradients at the nuclei of KTl2Zn12Ag6Au3F36, polymorph F1-3”.)

(This table is printed above, under “NMR shieldings of KTl2Zn12Ag6Au3F36, polymorph F1-3”.)

The ground state in r²SCAN, on a 4×3×2 mesh, where the highest filled level is at 3.0820 and the lowest empty one at 4.4042 eV. Its core levels, by atom, are:

```
       N       E                     dE             d eps       ncg     rms          rms(c)
DAV:  10    -0.722611205476E+03   -0.36781E-05   -0.10755E-04 10896   0.798E-02
   1 F= -.72261121E+03 E0= -.72261121E+03  d E =-.775651-103

the core state eigenenergies are
   1-  1s   -666.4744
   2-  1s   -666.5775
   3-  1s   -666.3913
   4-  1s   -667.3698
   5-  1s   -667.0222
   6-  1s   -667.0594
   7-  1s   -667.2668
   8-  1s   -666.3820
   9-  1s   -666.5029
  10-  1s   -666.5136
  11-  1s   -666.9887
  12-  1s   -666.9850
  13-  1s   -666.4636
  14-  1s   -666.5307
  15-  1s   -666.4267
  16-  1s   -667.2543
  17-  1s   -667.0456
  18-  1s   -667.0166
  19-  1s   -667.2838
  20-  1s   -666.4243
  21-  1s   -666.5461
  22-  1s   -666.4941
  23-  1s   -667.0042
  24-  1s   -666.9391
  25-  1s   -666.6403
  26-  1s   -666.6471
  27-  1s   -666.4099
  28-  1s   -667.1981
  29-  1s   -667.0111
  30-  1s   -667.0784
  31-  1s   -667.3260
  32-  1s   -666.4385
  33-  1s   -666.5824
  34-  1s   -666.6543
  35-  1s   -667.0242
  36-  1s   -666.9697
  37-  1s  -3550.3855  2s   -354.9182  2p   -281.8692
  38-  1s  -9580.1402  2s  -1170.1771  2p  -1017.0899  3s   -129.4890  3p    -82.9144
  39-  1s  -9580.1701  2s  -1170.2054  2p  -1017.1184  3s   -129.5140  3p    -82.9393
  40-  1s  -9580.0761  2s  -1170.1090  2p  -1017.0225  3s   -129.4069  3p    -82.8313
  41-  1s  -9580.1558  2s  -1170.1865  2p  -1017.1002  3s   -129.4774  3p    -82.9014
  42-  1s  -9580.1455  2s  -1170.1807  2p  -1017.0937  3s   -129.4896  3p    -82.9149
  43-  1s  -9580.1669  2s  -1170.2023  2p  -1017.1153  3s   -129.5117  3p    -82.9370
  44-  1s  -9580.0874  2s  -1170.1179  2p  -1017.0317  3s   -129.4113  3p    -82.8354
  45-  1s  -9580.1143  2s  -1170.1451  2p  -1017.0587  3s   -129.4402  3p    -82.8644
  46-  1s  -9580.1358  2s  -1170.1698  2p  -1017.0830  3s   -129.4782  3p    -82.9034
  47-  1s  -9580.1578  2s  -1170.1943  2p  -1017.1072  3s   -129.5044  3p    -82.9298
  48-  1s  -9580.0874  2s  -1170.1196  2p  -1017.0331  3s   -129.4155  3p    -82.8398
  49-  1s  -9580.0857  2s  -1170.1196  2p  -1017.0329  3s   -129.4195  3p    -82.8441
  50-  1s -25426.9463  2s  -3760.2757  2p  -3377.9491  3s   -693.0329  3p   -566.2002
       3d   -366.1320
  51-  1s -25427.6048  2s  -3760.9469  2p  -3378.6202  3s   -693.6911  3p   -566.8586
       3d   -366.7923
  52-  1s -25426.6680  2s  -3760.0096  2p  -3377.6823  3s   -692.7678  3p   -565.9352
       3d   -365.8674
  53-  1s -25426.9567  2s  -3760.2863  2p  -3377.9596  3s   -693.0436  3p   -566.2109
       3d   -366.1426
  54-  1s -25426.7336  2s  -3760.0769  2p  -3377.7495  3s   -692.8350  3p   -566.0024
       3d   -365.9347
  55-  1s -25426.8222  2s  -3760.1636  2p  -3377.8365  3s   -692.9188  3p   -566.0862
       3d   -366.0187
  56-  1s -80955.6751  2s -14321.6878  2p -12388.5037  3s  -3395.6032  3p  -2833.3055
       3d  -2234.5498  4s   -744.0787  4p   -558.6506  4d   -335.7599  4f    -88.0069
  57-  1s -80955.6811  2s -14321.6946  2p -12388.5105  3s  -3395.6093  3p  -2833.3116
       3d  -2234.5561  4s   -744.0838  4p   -558.6557  4d   -335.7650  4f    -88.0118
  58-  1s -80955.6703  2s -14321.6834  2p -12388.4994  3s  -3395.5982  3p  -2833.3004
       3d  -2234.5449  4s   -744.0726  4p   -558.6444  4d   -335.7537  4f    -88.0004
  59-  1s -85807.0429  2s -15315.3555  2p -13179.2772  3s  -3670.3684  3p  -3053.9499
       3d  -2417.4389  4s   -825.5604  4p   -622.4374  4d   -384.1714  4f   -120.4024
       5p    -74.0619
  60-  1s -85807.0342  2s -15315.3468  2p -13179.2685  3s  -3670.3597  3p  -3053.9412
       3d  -2417.4301  4s   -825.5517  4p   -622.4287  4d   -384.1627  4f   -120.3937
       5p    -74.0534
```

The ground state in LAK, on a 4×3×2 mesh, where the highest filled level is at 3.2442 and the lowest empty one at 4.6701 eV. Its core levels, by atom, are:

```
       N       E                     dE             d eps       ncg     rms          rms(c)
DAV:  10     0.446663815394E+03    0.98507E-05   -0.91986E-05  9552   0.625E-02
   1 F= 0.44666382E+03 E0= 0.44666382E+03  d E =-.204007E-11

the core state eigenenergies are
   1-  1s   -667.2955
   2-  1s   -667.3926
   3-  1s   -667.1470
   4-  1s   -668.1255
   5-  1s   -667.8565
   6-  1s   -667.8929
   7-  1s   -668.0389
   8-  1s   -667.1338
   9-  1s   -667.3202
  10-  1s   -667.3363
  11-  1s   -667.7989
  12-  1s   -667.7936
  13-  1s   -667.2835
  14-  1s   -667.3475
  15-  1s   -667.1818
  16-  1s   -668.0258
  17-  1s   -667.8779
  18-  1s   -667.8496
  19-  1s   -668.0557
  20-  1s   -667.1796
  21-  1s   -667.3640
  22-  1s   -667.3147
  23-  1s   -667.8141
  24-  1s   -667.7624
  25-  1s   -667.4415
  26-  1s   -667.4592
  27-  1s   -667.1660
  28-  1s   -667.9701
  29-  1s   -667.8448
  30-  1s   -667.9130
  31-  1s   -668.0816
  32-  1s   -667.1957
  33-  1s   -667.3974
  34-  1s   -667.4564
  35-  1s   -667.8395
  36-  1s   -667.7790
  37-  1s  -3556.3574  2s   -357.8425  2p   -284.8364
  38-  1s  -9591.8857  2s  -1175.7457  2p  -1023.3745  3s   -132.0683  3p    -85.1244
  39-  1s  -9591.9023  2s  -1175.7624  2p  -1023.3910  3s   -132.0893  3p    -85.1455
  40-  1s  -9591.8282  2s  -1175.6848  2p  -1023.3141  3s   -131.9967  3p    -85.0521
  41-  1s  -9591.9060  2s  -1175.7605  2p  -1023.3901  3s   -132.0658  3p    -85.1205
  42-  1s  -9591.8776  2s  -1175.7374  2p  -1023.3661  3s   -132.0647  3p    -85.1209
  43-  1s  -9591.9093  2s  -1175.7684  2p  -1023.3972  3s   -132.0907  3p    -85.1468
  44-  1s  -9591.8363  2s  -1175.6905  2p  -1023.3201  3s   -131.9967  3p    -85.0515
  45-  1s  -9591.8632  2s  -1175.7179  2p  -1023.3474  3s   -132.0274  3p    -85.0825
  46-  1s  -9591.8701  2s  -1175.7288  2p  -1023.3575  3s   -132.0543  3p    -85.1104
  47-  1s  -9591.8903  2s  -1175.7515  2p  -1023.3800  3s   -132.0810  3p    -85.1374
  48-  1s  -9591.8379  2s  -1175.6939  2p  -1023.3233  3s   -132.0041  3p    -85.0592
  49-  1s  -9591.8321  2s  -1175.6900  2p  -1023.3190  3s   -132.0069  3p    -85.0626
  50-  1s -25448.2028  2s  -3771.9133  2p  -3390.6399  3s   -697.6535  3p   -570.8348
       3d   -371.0248
  51-  1s -25448.8691  2s  -3772.5908  2p  -3391.3177  3s   -698.3208  3p   -571.5021
       3d   -371.6934
  52-  1s -25447.9157  2s  -3771.6376  2p  -3390.3636  3s   -697.3813  3p   -570.5626
       3d   -370.7526
  53-  1s -25448.2133  2s  -3771.9241  2p  -3390.6506  3s   -697.6645  3p   -570.8458
       3d   -371.0358
  54-  1s -25447.9789  2s  -3771.7021  2p  -3390.4281  3s   -697.4464  3p   -570.6277
       3d   -370.8177
  55-  1s -25448.0756  2s  -3771.7973  2p  -3390.5236  3s   -697.5377  3p   -570.7190
       3d   -370.9094
  56-  1s -80989.6636  2s -14343.1361  2p -12412.0351  3s  -3405.1567  3p  -2843.4063
       3d  -2245.9748  4s   -748.5737  4p   -563.0850  4d   -340.2359  4f    -91.8416
  57-  1s -80989.6730  2s -14343.1465  2p -12412.0455  3s  -3405.1660  3p  -2843.4156
       3d  -2245.9843  4s   -748.5815  4p   -563.0928  4d   -340.2437  4f    -91.8491
  58-  1s -80989.6602  2s -14343.1332  2p -12412.0322  3s  -3405.1530  3p  -2843.4026
       3d  -2245.9713  4s   -748.5688  4p   -563.0801  4d   -340.2310  4f    -91.8365
  59-  1s -85841.7771  2s -15337.4782  2p -13203.7294  3s  -3680.3141  3p  -3064.5047
       3d  -2429.3234  4s   -830.2355  4p   -627.0518  4d   -388.8578  4f   -124.5342
       5p    -75.4044
  60-  1s -85841.7678  2s -15337.4688  2p -13203.7200  3s  -3680.3047  3p  -3064.4953
       3d  -2429.3141  4s   -830.2261  4p   -627.0424  4d   -388.8484  4f   -124.5248
       5p    -75.3949
```

A level's depth is the highest filled level less its own energy:

| Site | Shell | Depth in r²SCAN (eV) | Depth in LAK (eV) |
| --- | --- | --- | --- |
| F1 | 1s | 669.556 | 670.540 |
| F2 | 1s | 669.659 | 670.637 |
| F3 | 1s | 669.473 | 670.391 |
| F4 | 1s | 670.452 | 671.370 |
| F5 | 1s | 670.104 | 671.101 |
| F6 | 1s | 670.141 | 671.137 |
| F7 | 1s | 670.349 | 671.283 |
| F8 | 1s | 669.464 | 670.378 |
| F9 | 1s | 669.585 | 670.564 |
| F10 | 1s | 669.596 | 670.581 |
| F11 | 1s | 670.071 | 671.043 |
| F12 | 1s | 670.067 | 671.038 |
| F13 | 1s | 669.546 | 670.528 |
| F14 | 1s | 669.613 | 670.592 |
| F15 | 1s | 669.509 | 670.426 |
| F16 | 1s | 670.336 | 671.270 |
| F17 | 1s | 670.128 | 671.122 |
| F18 | 1s | 670.099 | 671.094 |
| F19 | 1s | 670.366 | 671.300 |
| F20 | 1s | 669.506 | 670.424 |
| F21 | 1s | 669.628 | 670.608 |
| F22 | 1s | 669.576 | 670.559 |
| F23 | 1s | 670.086 | 671.058 |
| F24 | 1s | 670.021 | 671.007 |
| F25 | 1s | 669.722 | 670.686 |
| F26 | 1s | 669.729 | 670.703 |
| F27 | 1s | 669.492 | 670.410 |
| F28 | 1s | 670.280 | 671.214 |
| F29 | 1s | 670.093 | 671.089 |
| F30 | 1s | 670.160 | 671.157 |
| F31 | 1s | 670.408 | 671.326 |
| F32 | 1s | 669.520 | 670.440 |
| F33 | 1s | 669.664 | 670.642 |
| F34 | 1s | 669.736 | 670.701 |
| F35 | 1s | 670.106 | 671.084 |
| F36 | 1s | 670.052 | 671.023 |
| K1 | 2p | 284.951 | 288.081 |
| Zn1 | 2p | 1020.172 | 1026.619 |
| Zn2 | 2p | 1020.200 | 1026.635 |
| Zn3 | 2p | 1020.105 | 1026.558 |
| Zn4 | 2p | 1020.182 | 1026.634 |
| Zn5 | 2p | 1020.176 | 1026.610 |
| Zn6 | 2p | 1020.197 | 1026.641 |
| Zn7 | 2p | 1020.114 | 1026.564 |
| Zn8 | 2p | 1020.141 | 1026.592 |
| Zn9 | 2p | 1020.165 | 1026.602 |
| Zn10 | 2p | 1020.189 | 1026.624 |
| Zn11 | 2p | 1020.115 | 1026.568 |
| Zn12 | 2p | 1020.115 | 1026.563 |
| Ag1 | 3d | 369.214 | 374.269 |
| Ag2 | 3d | 369.874 | 374.938 |
| Ag3 | 3d | 368.949 | 373.997 |
| Ag4 | 3d | 369.225 | 374.280 |
| Ag5 | 3d | 369.017 | 374.062 |
| Ag6 | 3d | 369.101 | 374.154 |
| Au1 | 4f | 91.089 | 95.086 |
| Au2 | 4f | 91.094 | 95.093 |
| Au3 | 4f | 91.082 | 95.081 |
| Tl1 | 4f | 123.484 | 127.778 |
| Tl2 | 4f | 123.476 | 127.769 |

Its holes are made in a supercell of 120 atoms, in which a hole's images lie at least 9.2 Å away. The electron leaves the cell, whose charge a uniform background cancels.

The charge's images are screened by the electrons' permittivity, which r²SCAN gives, for independent particles and at zero frequency, as:

```
  frequency dependent      REAL DIELECTRIC FUNCTION (independent particle, no local field effects) density-density
     E(ev)        X           Y           Z
  ------------------------------------------------
    0.000000    3.130548    3.480195    2.946390
```

Only the diagonal is shown and used.

With it, Ewald's sum for a point charge in this supercell gives 0.530 eV, which the images have taken off the hole's energy and is added back.

A hole in F4's 1s shell, on a 3×2×2 mesh. The settings with the hole are below, and then the last cycles without it and with it.

```
ENCUT = 450
LREAL = Auto
NBANDS = 526
ISMEAR = 0
SIGMA = 0.03
METAGGA = R2SCAN
ICORELEVEL = 2
CLNT = 1
CLN = 1
CLL = 0
CLZ = 1
NELECT = 1016.0

       N       E                     dE             d eps       ncg     rms          rms(c)
DAV:   8    -0.146953333271E+04   -0.21483E-03   -0.23414E-03 11936   0.176E-01    0.570E-02
DAV:   9    -0.146953323549E+04    0.97212E-04   -0.30055E-04  5168   0.615E-02
   1 F= -.14695332E+04 E0= -.14695332E+04  d E =-.615673E-23
the core state eigenenergies are
   1-  1s   -668.7185

       N       E                     dE             d eps       ncg     rms          rms(c)
DAV:  20    -0.164727278349E+04    0.33300E-03   -0.17895E-03 10096   0.102E-01    0.876E-02
DAV:  21    -0.164727270297E+04    0.80522E-04   -0.24967E-04  5104   0.727E-02
   1 F= -.16472727E+04 E0= -.16472727E+04  d E =-.485909E-26
```

VASP's list of core levels for the supercell without the hole has it at -668.7185 eV. So the hole adds (-1647.273) − (-1469.533) + (-668.718) + 0.530 = -845.928 eV to the level's depth.

A hole in F8's 1s shell, on a 3×2×2 mesh. The settings with the hole are below, and then the last cycles without it and with it.

```
ENCUT = 450
LREAL = Auto
NBANDS = 526
ISMEAR = 0
SIGMA = 0.03
METAGGA = R2SCAN
ICORELEVEL = 2
CLNT = 1
CLN = 1
CLL = 0
CLZ = 1
NELECT = 1016.0

       N       E                     dE             d eps       ncg     rms          rms(c)
DAV:   8    -0.146953423169E+04   -0.20397E-03   -0.23518E-03 11912   0.191E-01    0.565E-02
DAV:   9    -0.146953413598E+04    0.95707E-04   -0.29658E-04  5072   0.653E-02
   1 F= -.14695341E+04 E0= -.14695341E+04  d E =-.796769E-14
the core state eigenenergies are
   1-  1s   -667.7105

       N       E                     dE             d eps       ncg     rms          rms(c)
DAV:  14    -0.164810852388E+04    0.23486E-03   -0.61297E-03 12176   0.591E-01    0.117E-01
DAV:  15    -0.164810843323E+04    0.90655E-04   -0.90691E-04  8608   0.113E-01
   1 F= -.16481084E+04 E0= -.16481084E+04  d E =-.120887E-11
```

VASP's list of core levels for the supercell without the hole has it at -667.7105 eV. So the hole adds (-1648.108) − (-1469.534) + (-667.711) + 0.530 = -845.755 eV to the level's depth.

A hole in F24's 1s shell, on a 3×2×2 mesh. The settings with the hole are below, and then the last cycles without it and with it.

```
ENCUT = 450
LREAL = Auto
NBANDS = 526
ISMEAR = 0
SIGMA = 0.03
METAGGA = R2SCAN
ICORELEVEL = 2
CLNT = 1
CLN = 1
CLL = 0
CLZ = 1
NELECT = 1016.0

       N       E                     dE             d eps       ncg     rms          rms(c)
DAV:   8    -0.146952867522E+04   -0.15388E-03   -0.29140E-03 13832   0.203E-01    0.624E-02
DAV:   9    -0.146952856838E+04    0.10684E-03   -0.43634E-04  6256   0.747E-02
   1 F= -.14695286E+04 E0= -.14695286E+04  d E =-.414187E-22
the core state eigenenergies are
   1-  1s   -668.2783

       N       E                     dE             d eps       ncg     rms          rms(c)
DAV:  17    -0.164707300848E+04   -0.37298E-03   -0.21175E-03 10904   0.201E-01    0.212E-01
DAV:  18    -0.164707294866E+04    0.59817E-04   -0.28332E-04  5448   0.968E-02
   1 F= -.16470729E+04 E0= -.16470729E+04  d E =-.375685E-32
```

VASP's list of core levels for the supercell without the hole has it at -668.2783 eV. So the hole adds (-1647.073) − (-1469.529) + (-668.278) + 0.530 = -845.293 eV to the level's depth.

A hole in F28's 1s shell, on a 3×2×2 mesh. The settings with the hole are below, and then the last cycles without it and with it.

```
ENCUT = 450
LREAL = Auto
NBANDS = 526
ISMEAR = 0
SIGMA = 0.03
METAGGA = R2SCAN
ICORELEVEL = 2
CLNT = 1
CLN = 1
CLL = 0
CLZ = 1
NELECT = 1016.0

       N       E                     dE             d eps       ncg     rms          rms(c)
DAV:   8    -0.146953538615E+04   -0.24691E-03   -0.21853E-03 11480   0.171E-01    0.552E-02
DAV:   9    -0.146953528570E+04    0.10045E-03   -0.26076E-04  4904   0.582E-02
   1 F= -.14695353E+04 E0= -.14695353E+04  d E =-.278044E-17
the core state eigenenergies are
   1-  1s   -668.5391

       N       E                     dE             d eps       ncg     rms          rms(c)
DAV:  20    -0.164732170929E+04    0.53787E-03   -0.25086E-03  9768   0.120E-01    0.844E-02
DAV:  21    -0.164732164403E+04    0.65256E-04   -0.86520E-04  8456   0.831E-02
   1 F= -.16473216E+04 E0= -.16473216E+04  d E =-.363389E-26
```

VASP's list of core levels for the supercell without the hole has it at -668.5391 eV. So the hole adds (-1647.322) − (-1469.535) + (-668.539) + 0.530 = -845.796 eV to the level's depth.

A hole in K1's 2p shell, on a 3×2×2 mesh. The settings with the hole are below, and then the last cycles without it and with it.

```
ENCUT = 450
LREAL = Auto
NBANDS = 527
ISMEAR = 0
SIGMA = 0.03
NELECT = 1018.0
METAGGA = R2SCAN
ICORELEVEL = 2
CLNT = 2
CLN = 2
CLL = 1
CLZ = 1

       N       E                     dE             d eps       ncg     rms          rms(c)
DAV:  11    -0.147215590321E+04   -0.38934E-04   -0.15851E-03 11120   0.113E-01    0.645E-02
DAV:  12    -0.147215595406E+04   -0.50844E-04   -0.35615E-04  4712   0.568E-02
   1 F= -.14721560E+04 E0= -.14721560E+04  d E =-.523660E-29
the core state eigenenergies are
  73-  1s  -3551.3295  2s   -355.8684  2p   -282.8188

       N       E                     dE             d eps       ncg     rms          rms(c)
DAV:  14    -0.161233022613E+04    0.32067E-03   -0.35243E-03 15240   0.307E-01    0.159E-01
DAV:  15    -0.161233020135E+04    0.24786E-04   -0.95410E-04  9216   0.162E-01
   1 F= -.16123302E+04 E0= -.16123302E+04  d E =-.988487E-35
```

VASP's list of core levels for the supercell without the hole has it at -282.8188 eV. So the hole adds (-1612.330) − (-1472.156) + (-282.819) + 0.530 = -422.464 eV to the level's depth.

A hole in Zn9's 2p shell, on a 3×2×2 mesh. The settings with the hole are below, and then the last cycles without it and with it.

```
ENCUT = 450
LREAL = Auto
NBANDS = 526
ISMEAR = 0
SIGMA = 0.03
METAGGA = R2SCAN
ICORELEVEL = 2
CLNT = 3
CLN = 2
CLL = 1
CLZ = 1
NELECT = 1016.0

       N       E                     dE             d eps       ncg     rms          rms(c)
DAV:   8    -0.146959805283E+04    0.18468E-03   -0.40531E-03 14952   0.281E-01    0.577E-02
DAV:   9    -0.146959800467E+04    0.48164E-04   -0.75944E-04  6944   0.113E-01
   1 F= -.14695980E+04 E0= -.14695980E+04  d E =-.100640E-22
the core state eigenenergies are
  75-  1s  -9581.2298  2s  -1171.2575  2p  -1018.1723  3s   -130.5319  3p    -83.9563

       N       E                     dE             d eps       ncg     rms          rms(c)
DAV:  19    -0.178403945602E+04    0.54625E-03   -0.42264E-03 12664   0.263E-01    0.191E-01
DAV:  20    -0.178403945057E+04    0.54402E-05   -0.60648E-04  7160   0.769E-02
   1 F= -.17840395E+04 E0= -.17840395E+04  d E =-.129646E-24
```

VASP's list of core levels for the supercell without the hole has it at -1018.1723 eV. So the hole adds (-1784.039) − (-1469.598) + (-1018.172) + 0.530 = -1332.084 eV to the level's depth.

A hole in Zn12's 2p shell, on a 3×2×2 mesh. The settings with the hole are below, and then the last cycles without it and with it.

```
ENCUT = 450
LREAL = Auto
NBANDS = 526
ISMEAR = 0
SIGMA = 0.03
METAGGA = R2SCAN
ICORELEVEL = 2
CLNT = 3
CLN = 2
CLL = 1
CLZ = 1
NELECT = 1016.0

       N       E                     dE             d eps       ncg     rms          rms(c)
DAV:   8    -0.146959763182E+04    0.20708E-03   -0.46606E-03 15440   0.290E-01    0.592E-02
DAV:   9    -0.146959757171E+04    0.60111E-04   -0.80013E-04  7400   0.114E-01
   1 F= -.14695976E+04 E0= -.14695976E+04  d E =-.620720E-14
the core state eigenenergies are
  75-  1s  -9581.1790  2s  -1171.2067  2p  -1018.1217  3s   -130.4743  3p    -83.8982

       N       E                     dE             d eps       ncg     rms          rms(c)
DAV:  18    -0.178411158687E+04    0.30048E-03   -0.66265E-04  7448   0.140E-01    0.799E-02
DAV:  19    -0.178411150805E+04    0.78820E-04   -0.10741E-03  8024   0.820E-02
   1 F= -.17841115E+04 E0= -.17841115E+04  d E =-.101524E-15
```

VASP's list of core levels for the supercell without the hole has it at -1018.1217 eV. So the hole adds (-1784.112) − (-1469.598) + (-1018.122) + 0.530 = -1332.106 eV to the level's depth.

A hole in Ag1's 3d shell, on a 3×2×2 mesh. The settings with the hole are below, and then the last cycles without it and with it.

```
ENCUT = 450
LREAL = Auto
NBANDS = 530
ISMEAR = 0
SIGMA = 0.03
NELECT = 1024.0
METAGGA = R2SCAN
ICORELEVEL = 2
CLNT = 4
CLN = 3
CLL = 2
CLZ = 1

       N       E                     dE             d eps       ncg     rms          rms(c)
DAV:  11    -0.146747078320E+04   -0.78041E-04   -0.18670E-03 11160   0.119E-01    0.665E-02
DAV:  12    -0.146747082199E+04   -0.38794E-04   -0.34758E-04  4832   0.592E-02
   1 F= -.14674708E+04 E0= -.14674708E+04  d E =-.474972E-41
the core state eigenenergies are
  99-  1s -25427.8634  2s  -3761.2246  2p  -3378.8932  3s   -694.0376  3p   -567.2048
       3d   -367.1323

       N       E                     dE             d eps       ncg     rms          rms(c)
DAV:  19    -0.189342317181E+04   -0.94382E-04   -0.22011E-03  9016   0.938E-02    0.709E-02
DAV:  20    -0.189342316542E+04    0.63893E-05   -0.14350E-04  4536   0.459E-02
   1 F= -.18934232E+04 E0= -.18934232E+04  d E =-.182888E-35
```

VASP's list of core levels for the supercell without the hole has it at -367.1323 eV. So the hole adds (-1893.423) − (-1467.471) + (-367.132) + 0.530 = -792.555 eV to the level's depth.

A hole in Ag2's 3d shell, on a 3×2×2 mesh. The hole pulls an empty level down to the valence top or below it, and the gap, which is negative if an empty level of one spin lies under a filled one of the other, goes from 1.43 to 0.05 eV. Electrons flow into that level, and the charge may spread. The settings with the hole are below, and then the last cycles without it and with it.

```
ENCUT = 450
LREAL = Auto
NBANDS = 530
ISMEAR = 0
SIGMA = 0.03
NELECT = 1024.0
METAGGA = R2SCAN
ICORELEVEL = 2
CLNT = 4
CLN = 3
CLL = 2
CLZ = 1

       N       E                     dE             d eps       ncg     rms          rms(c)
DAV:   9    -0.146747266811E+04    0.16578E-03   -0.25525E-03  9120   0.125E-01    0.898E-02
DAV:  10    -0.146747255297E+04    0.11514E-03   -0.19434E-04  4584   0.780E-02
   1 F= -.14674726E+04 E0= -.14674726E+04  d E =-.275334E-38
the core state eigenenergies are
  99-  1s -25428.5575  2s  -3761.9292  2p  -3379.5981  3s   -694.7277  3p   -567.8951
       3d   -367.8246

       N       E                     dE             d eps       ncg     rms          rms(c)
DAV:  17    -0.189296282602E+04    0.40121E-03   -0.25675E-03  9168   0.216E-01    0.148E-01
DAV:  18    -0.189296276260E+04    0.63411E-04   -0.92489E-04  8552   0.103E-01
   1 F= -.18929628E+04 E0= -.18929589E+04  d E =-.775509E-02
```

VASP's list of core levels for the supercell without the hole has it at -367.8246 eV. So the hole adds (-1892.959) − (-1467.473) + (-367.825) + 0.530 = -792.781 eV to the level's depth.

A hole in Ag3's 3d shell, on a 3×2×2 mesh. The settings with the hole are below, and then the last cycles without it and with it.

```
ENCUT = 450
LREAL = Auto
NBANDS = 530
ISMEAR = 0
SIGMA = 0.03
NELECT = 1024.0
METAGGA = R2SCAN
ICORELEVEL = 2
CLNT = 4
CLN = 3
CLL = 2
CLZ = 1

       N       E                     dE             d eps       ncg     rms          rms(c)
DAV:   9    -0.146746954874E+04    0.20528E-03   -0.41136E-04  6280   0.992E-02    0.544E-02
DAV:  10    -0.146746946848E+04    0.80258E-04   -0.35746E-04  5624   0.105E-01
   1 F= -.14674695E+04 E0= -.14674695E+04  d E =-.377225E-42
the core state eigenenergies are
  99-  1s -25427.5899  2s  -3760.9627  2p  -3378.6307  3s   -693.7759  3p   -566.9432
       3d   -366.8712

       N       E                     dE             d eps       ncg     rms          rms(c)
DAV:  18    -0.189378266290E+04   -0.10022E-03   -0.22187E-03 10832   0.109E-01    0.790E-02
DAV:  19    -0.189378267663E+04   -0.13734E-04   -0.11406E-04  4692   0.477E-02
   1 F= -.18937827E+04 E0= -.18937827E+04  d E =-.563738E-26
```

VASP's list of core levels for the supercell without the hole has it at -366.8712 eV. So the hole adds (-1893.783) − (-1467.469) + (-366.871) + 0.530 = -792.655 eV to the level's depth.

A hole in Ag6's 3d shell, on a 3×2×2 mesh. The settings with the hole are below, and then the last cycles without it and with it.

```
ENCUT = 450
LREAL = Auto
NBANDS = 530
ISMEAR = 0
SIGMA = 0.03
NELECT = 1024.0
METAGGA = R2SCAN
ICORELEVEL = 2
CLNT = 4
CLN = 3
CLL = 2
CLZ = 1

       N       E                     dE             d eps       ncg     rms          rms(c)
DAV:  10    -0.146746849729E+04    0.14031E-03   -0.27234E-04  4968   0.103E-01    0.402E-02
DAV:  11    -0.146746851991E+04   -0.22621E-04   -0.11921E-03  9552   0.880E-02
   1 F= -.14674685E+04 E0= -.14674685E+04  d E =-.443364E-43
the core state eigenenergies are
  99-  1s -25427.7382  2s  -3761.1110  2p  -3378.7791  3s   -693.9221  3p   -567.0894
       3d   -367.0177

       N       E                     dE             d eps       ncg     rms          rms(c)
DAV:  18    -0.189364128530E+04   -0.94596E-04   -0.14641E-03  8544   0.844E-02    0.529E-02
DAV:  19    -0.189364129431E+04   -0.90151E-05   -0.10664E-04  4644   0.528E-02
   1 F= -.18936413E+04 E0= -.18936413E+04  d E =-.158345E-23
```

VASP's list of core levels for the supercell without the hole has it at -367.0177 eV. So the hole adds (-1893.641) − (-1467.469) + (-367.018) + 0.530 = -792.661 eV to the level's depth.

A hole in Au1's 4f shell, on a 3×2×2 mesh. The hole pulls an empty level down to the valence top or below it, and the gap, which is negative if an empty level of one spin lies under a filled one of the other, goes from 1.43 to 0.06 eV. Electrons flow into that level, and the charge may spread. The settings with the hole are below, and then the last cycles without it and with it.

```
ENCUT = 450
LREAL = Auto
NBANDS = 530
ISMEAR = 0
SIGMA = 0.03
NELECT = 1024.0
METAGGA = R2SCAN
ICORELEVEL = 2
CLNT = 5
CLN = 4
CLL = 3
CLZ = 1

       N       E                     dE             d eps       ncg     rms          rms(c)
DAV:   8    -0.146887319835E+04    0.56815E-04   -0.32357E-03 14896   0.186E-01    0.808E-02
DAV:   9    -0.146887308114E+04    0.11721E-03   -0.69840E-04  7760   0.707E-02
   1 F= -.14688731E+04 E0= -.14688731E+04  d E =-.550112E-30
the core state eigenenergies are
 111-  1s -80956.7747  2s -14322.7880  2p -12389.6041  3s  -3396.7004  3p  -2834.4026
       3d  -2235.6475  4s   -745.1707  4p   -559.7421  4d   -336.8509  4f    -89.0968

       N       E                     dE             d eps       ncg     rms          rms(c)
DAV:  20    -0.183656060843E+04    0.22225E-03   -0.51016E-04  6832   0.932E-02    0.107E-01
DAV:  21    -0.183656060972E+04   -0.12911E-05   -0.67494E-05  4592   0.646E-02
   1 F= -.18365606E+04 E0= -.18365585E+04  d E =-.414500E-02
```

VASP's list of core levels for the supercell without the hole has it at -89.0968 eV. So the hole adds (-1836.559) − (-1468.873) + (-89.097) + 0.530 = -456.253 eV to the level's depth.

A hole in Tl2's 4f shell, on a 3×2×2 mesh. The settings with the hole are below, and then the last cycles without it and with it.

```
ENCUT = 450
LREAL = Auto
NBANDS = 532
ISMEAR = 0
SIGMA = 0.03
NELECT = 1028.0
METAGGA = R2SCAN
ICORELEVEL = 2
CLNT = 6
CLN = 4
CLL = 3
CLZ = 1

       N       E                     dE             d eps       ncg     rms          rms(c)
DAV:   9    -0.146921794257E+04    0.15745E-03   -0.58506E-04  6664   0.865E-02    0.530E-02
DAV:  10    -0.146921784980E+04    0.92766E-04   -0.16764E-04  4484   0.671E-02
   1 F= -.14692178E+04 E0= -.14692178E+04  d E =-.119629E-52
the core state eigenenergies are
 117-  1s -85808.1140  2s -15316.4293  2p -13180.3508  3s  -3671.4459  3p  -3055.0275
       3d  -2418.5159  4s   -826.6435  4p   -623.5211  4d   -385.2557  4f   -121.4872
       5p    -75.1547

       N       E                     dE             d eps       ncg     rms          rms(c)
DAV:  19    -0.171582719750E+04   -0.18468E-03   -0.19631E-03  8328   0.871E-02    0.967E-02
DAV:  20    -0.171582716303E+04    0.34465E-04   -0.63254E-05  4540   0.325E-02
   1 F= -.17158272E+04 E0= -.17158272E+04  d E =-.669701E-28
```

VASP's list of core levels for the supercell without the hole has it at -121.4872 eV. So the hole adds (-1715.827) − (-1469.218) + (-121.487) + 0.530 = -367.567 eV to the level's depth.

| Site | Depth (eV) | Hole taken from | What it adds (eV) | Sum (eV) |
| --- | --- | --- | --- | --- |
| F1 | 669.556 | F24 | -845.293 | -175.737 |
| F2 | 669.659 | F8 | -845.755 | -176.096 |
| F3 | 669.473 | F8 | -845.755 | -176.282 |
| F4 | 670.452 | F4 | -845.928 | -175.477 |
| F5 | 670.104 | F24 | -845.293 | -175.189 |
| F6 | 670.141 | F24 | -845.293 | -175.152 |
| F7 | 670.349 | F28 | -845.796 | -175.447 |
| F8 | 669.464 | F8 | -845.755 | -176.291 |
| F9 | 669.585 | F8 | -845.755 | -176.170 |
| F10 | 669.596 | F24 | -845.293 | -175.698 |
| F11 | 670.071 | F24 | -845.293 | -175.222 |
| F12 | 670.067 | F24 | -845.293 | -175.226 |
| F13 | 669.546 | F24 | -845.293 | -175.748 |
| F14 | 669.613 | F24 | -845.293 | -175.680 |
| F15 | 669.509 | F8 | -845.755 | -176.247 |
| F16 | 670.336 | F28 | -845.796 | -175.460 |
| F17 | 670.128 | F24 | -845.293 | -175.166 |
| F18 | 670.099 | F24 | -845.293 | -175.195 |
| F19 | 670.366 | F28 | -845.796 | -175.430 |
| F20 | 669.506 | F8 | -845.755 | -176.249 |
| F21 | 669.628 | F8 | -845.755 | -176.127 |
| F22 | 669.576 | F24 | -845.293 | -175.717 |
| F23 | 670.086 | F24 | -845.293 | -175.207 |
| F24 | 670.021 | F24 | -845.293 | -175.272 |
| F25 | 669.722 | F8 | -845.755 | -176.033 |
| F26 | 669.729 | F8 | -845.755 | -176.026 |
| F27 | 669.492 | F8 | -845.755 | -176.263 |
| F28 | 670.280 | F28 | -845.796 | -175.516 |
| F29 | 670.093 | F24 | -845.293 | -175.200 |
| F30 | 670.160 | F24 | -845.293 | -175.133 |
| F31 | 670.408 | F4 | -845.928 | -175.520 |
| F32 | 669.520 | F8 | -845.755 | -176.235 |
| F33 | 669.664 | F8 | -845.755 | -176.091 |
| F34 | 669.736 | F8 | -845.755 | -176.019 |
| F35 | 670.106 | F24 | -845.293 | -175.187 |
| F36 | 670.052 | F24 | -845.293 | -175.241 |
| K1 | 284.951 | K1 | -422.464 | -137.512 |
| Zn1 | 1020.172 | Zn9 | -1332.084 | -311.912 |
| Zn2 | 1020.200 | Zn9 | -1332.084 | -311.884 |
| Zn3 | 1020.105 | Zn9 | -1332.084 | -311.980 |
| Zn4 | 1020.182 | Zn9 | -1332.084 | -311.902 |
| Zn5 | 1020.176 | Zn9 | -1332.084 | -311.909 |
| Zn6 | 1020.197 | Zn9 | -1332.084 | -311.887 |
| Zn7 | 1020.114 | Zn9 | -1332.084 | -311.971 |
| Zn8 | 1020.141 | Zn9 | -1332.084 | -311.944 |
| Zn9 | 1020.165 | Zn9 | -1332.084 | -311.919 |
| Zn10 | 1020.189 | Zn9 | -1332.084 | -311.895 |
| Zn11 | 1020.115 | Zn9 | -1332.084 | -311.969 |
| Zn12 | 1020.115 | Zn12 | -1332.106 | -311.991 |
| Ag1 | 369.214 | Ag1 | -792.555 | -423.341 |
| Ag2 | 369.874 | Ag2 | -792.781 | -422.907 |
| Ag3 | 368.949 | Ag3 | -792.655 | -423.706 |
| Ag4 | 369.225 | Ag1 | -792.555 | -423.331 |
| Ag5 | 369.017 | Ag3 | -792.655 | -423.638 |
| Ag6 | 369.101 | Ag6 | -792.661 | -423.560 |
| Au1 | 91.089 | Au1 | -456.253 | -365.164 |
| Au2 | 91.094 | Au1 | -456.253 | -365.159 |
| Au3 | 91.082 | Au1 | -456.253 | -365.170 |
| Tl1 | 123.484 | Tl2 | -367.567 | -244.083 |
| Tl2 | 123.476 | Tl2 | -367.567 | -244.091 |

### ZnF2, a competing phase

Within 0.02 Å its space group is P42/mnm, and its cell of 6 atoms has these vectors in Å, which fix x, y and z: a₁ = (0.0000, 0.0000, 3.1252); a₂ = (4.6867, 0.0000, 0.0000); a₃ = (0.0000, 4.6867, 0.0000). Each atom's number in VASP's tables for this cell (a supercell has its own), its site and its fractional coordinates are:

```
  1 F1    0.00000 0.69696 0.69696
  2 F1    0.50000 0.80304 0.19696
  3 F1    0.00000 0.30304 0.30304
  4 F1    0.50000 0.19696 0.80304
  5 Zn1   0.50000 0.50000 0.50000
  6 Zn1   0.00000 0.00000 0.00000
```

| Site | Atoms in the cell | Neighbours (within 1.2 times either atom's nearest, as they are or scaled by covalent radii, with no atom but hydrogen between; a cation among anions lists only those) |
| --- | --- | --- |
| F1 | 4 | 3 Zn at 2.01–2.04 Å |
| Zn1 | 2 | 6 F at 2.01–2.04 Å |

The ground state in r²SCAN, on a 7×5×5 mesh, where the highest filled level is at 0.3369 and the lowest empty one at 4.6102 eV. Its core levels, by atom, are:

```
       N       E                     dE             d eps       ncg     rms          rms(c)
DAV:   9    -0.457406840834E+02   -0.87756E-06   -0.15300E-06  1496   0.139E-02
   1 F= -.45740684E+02 E0= -.45740684E+02  d E =-.194788E-39

the core state eigenenergies are
   1-  1s   -667.3112
   2-  1s   -667.3112
   3-  1s   -667.3112
   4-  1s   -667.3112
   5-  1s  -9580.4949  2s  -1170.5231  2p  -1017.4365  3s   -129.8430  3p    -83.2688
   6-  1s  -9580.4949  2s  -1170.5231  2p  -1017.4365  3s   -129.8430  3p    -83.2688
```

The ground state in LAK, on a 7×5×5 mesh, where the highest filled level is at 0.4149 and the lowest empty one at 4.7498 eV. Its core levels, by atom, are:

```
       N       E                     dE             d eps       ncg     rms          rms(c)
DAV:  12     0.731634284179E+01    0.32090E-06   -0.20986E-07  1248   0.128E-02
   1 F= 0.73163428E+01 E0= 0.73163428E+01  d E =-.461141E-36

the core state eigenenergies are
   1-  1s   -668.1636
   2-  1s   -668.1636
   3-  1s   -668.1636
   4-  1s   -668.1636
   5-  1s  -9592.2654  2s  -1176.1173  2p  -1023.7465  3s   -132.4428  3p    -85.4988
   6-  1s  -9592.2654  2s  -1176.1173  2p  -1023.7465  3s   -132.4428  3p    -85.4988
```

A level's depth is the highest filled level less its own energy:

| Site | Shell | Depth in r²SCAN (eV) | Depth in LAK (eV) |
| --- | --- | --- | --- |
| F1 | 1s | 667.648 | 668.578 |
| Zn1 | 2p | 1017.773 | 1024.161 |

Its holes are made in a supercell of 48 atoms, in which a hole's images lie at least 9.1 Å away. The electron leaves the cell, whose charge a uniform background cancels.

The charge's images are screened by the electrons' permittivity, which r²SCAN gives, for independent particles and at zero frequency, as:

```
  frequency dependent      REAL DIELECTRIC FUNCTION (independent particle, no local field effects) density-density
     E(ev)        X           Y           Z          XY          YZ          ZX
  --------------------------------------------------------------------------------------------------------------
    0.000000    2.313426    2.313426    2.399440   -0.000000    0.000000    0.000000
```

With it, Ewald's sum for a point charge in this supercell gives 1.084 eV, which the images have taken off the hole's energy and is added back.

A hole in F1's 1s shell, on a 3×3×3 mesh. The settings with the hole are below, and then the last cycles without it and with it.

```
ENCUT = 450
LREAL = Auto
NBANDS = 216
ISMEAR = 0
SIGMA = 0.03
METAGGA = R2SCAN
ICORELEVEL = 2
CLNT = 1
CLN = 1
CLL = 0
CLZ = 1
NELECT = 416.0

       N       E                     dE             d eps       ncg     rms          rms(c)
DAV:   9    -0.365380141958E+03   -0.72066E-04   -0.11192E-04  2672   0.630E-02    0.148E-02
DAV:  10    -0.365380119168E+03    0.22790E-04   -0.52337E-05  1920   0.486E-02
   1 F= -.36538012E+03 E0= -.36538012E+03  d E =-.973678E-24
the core state eigenenergies are
   1-  1s   -669.4875

       N       E                     dE             d eps       ncg     rms          rms(c)
DAV:  16    -0.541891419631E+03    0.15902E-06   -0.49805E-04  4304   0.175E-01    0.503E-02
DAV:  17    -0.541891414360E+03    0.52712E-05   -0.15566E-04  2720   0.900E-02
   1 F= -.54189141E+03 E0= -.54189141E+03  d E =-.112724E-29
```

VASP's list of core levels for the supercell without the hole has it at -669.4875 eV. So the hole adds (-541.891) − (-365.380) + (-669.487) + 1.084 = -844.914 eV to the level's depth.

A hole in Zn1's 2p shell, on a 3×3×3 mesh. The settings with the hole are below, and then the last cycles without it and with it.

```
ENCUT = 450
LREAL = Auto
NBANDS = 216
ISMEAR = 0
SIGMA = 0.03
METAGGA = R2SCAN
ICORELEVEL = 2
CLNT = 2
CLN = 2
CLL = 1
CLZ = 1
NELECT = 416.0

       N       E                     dE             d eps       ncg     rms          rms(c)
DAV:   8    -0.365447341752E+03   -0.89650E-04   -0.38911E-05  1896   0.111E-01    0.183E-02
DAV:   9    -0.365447388832E+03   -0.47079E-04   -0.51708E-05  1944   0.993E-02
   1 F= -.36544739E+03 E0= -.36544739E+03  d E =-.647014E-25
the core state eigenenergies are
  33-  1s  -9582.3684  2s  -1172.3899  2p  -1019.3050  3s   -131.6736  3p    -85.0986

       N       E                     dE             d eps       ncg     rms          rms(c)
DAV:  14    -0.678922947420E+03    0.15722E-03   -0.47556E-04  4736   0.110E-01    0.325E-02
DAV:  15    -0.678922899656E+03    0.47764E-04   -0.34059E-04  4432   0.943E-02
   1 F= -.67892290E+03 E0= -.67892290E+03  d E =-.797314E-27
```

VASP's list of core levels for the supercell without the hole has it at -1019.3050 eV. So the hole adds (-678.923) − (-365.447) + (-1019.305) + 1.084 = -1331.696 eV to the level's depth.

| Site | Depth (eV) | Hole taken from | What it adds (eV) | Sum (eV) |
| --- | --- | --- | --- | --- |
| F1 | 667.648 | F1 | -844.914 | -177.266 |
| Zn1 | 1017.773 | Zn1 | -1331.696 | -313.923 |

### TlAg2F5, a competing phase

Within 0.02 Å its space group is Pnma, and its cell of 32 atoms has these vectors in Å, which fix x, y and z: a₁ = (0.0000, 0.0000, -6.1296); a₂ = (0.0000, -7.0967, 0.0000); a₃ = (-9.8666, 0.0000, 0.0000). Each atom's number in VASP's tables for this cell (a supercell has its own), its site and its fractional coordinates are:

(This output is printed above, under “Field gradients at the nuclei of KTl2Zn12Ag6Au3F36, polymorph F1-3”.)

(This table is printed above, under “Field gradients at the nuclei of KTl2Zn12Ag6Au3F36, polymorph F1-3”.)

The ground state in r²SCAN, on a 4×4×3 mesh, where the highest filled level is at 2.0691 and the lowest empty one at 2.3770 eV. Its core levels, by atom, are:

```
       N       E                     dE             d eps       ncg     rms          rms(c)
DAV:   8    -0.480171663396E+03   -0.38088E-05   -0.12808E-05  4976   0.269E-02
   1 F= -.48017166E+03 E0= -.48017166E+03  d E =-.423623E-13

the core state eigenenergies are
   1-  1s   -666.7131
   2-  1s   -666.7131
   3-  1s   -666.7131
   4-  1s   -666.7131
   5-  1s   -667.0651
   6-  1s   -667.0651
   7-  1s   -667.0651
   8-  1s   -667.0651
   9-  1s   -667.0651
  10-  1s   -667.0651
  11-  1s   -667.0651
  12-  1s   -667.0651
  13-  1s   -666.8503
  14-  1s   -666.8503
  15-  1s   -666.8503
  16-  1s   -666.8503
  17-  1s   -666.8131
  18-  1s   -666.8131
  19-  1s   -666.8131
  20-  1s   -666.8131
  21-  1s -25426.5519  2s  -3759.8850  2p  -3377.5580  3s   -692.6458  3p   -565.8131
       3d   -365.7447
  22-  1s -25426.5519  2s  -3759.8850  2p  -3377.5580  3s   -692.6458  3p   -565.8131
       3d   -365.7447
  23-  1s -25426.5519  2s  -3759.8850  2p  -3377.5580  3s   -692.6458  3p   -565.8131
       3d   -365.7447
  24-  1s -25426.5519  2s  -3759.8850  2p  -3377.5580  3s   -692.6458  3p   -565.8131
       3d   -365.7447
  25-  1s -25426.5519  2s  -3759.8850  2p  -3377.5580  3s   -692.6458  3p   -565.8131
       3d   -365.7447
  26-  1s -25426.5519  2s  -3759.8850  2p  -3377.5580  3s   -692.6458  3p   -565.8131
       3d   -365.7447
  27-  1s -25426.5519  2s  -3759.8850  2p  -3377.5580  3s   -692.6458  3p   -565.8131
       3d   -365.7447
  28-  1s -25426.5519  2s  -3759.8850  2p  -3377.5580  3s   -692.6458  3p   -565.8131
       3d   -365.7447
  29-  1s -85807.6631  2s -15315.8988  2p -13179.8170  3s  -3670.9717  3p  -3054.5542
       3d  -2418.0311  4s   -826.2416  4p   -623.1222  4d   -384.8572  4f   -121.0983
       5p    -74.9516
  30-  1s -85807.6631  2s -15315.8988  2p -13179.8170  3s  -3670.9717  3p  -3054.5542
       3d  -2418.0311  4s   -826.2416  4p   -623.1222  4d   -384.8572  4f   -121.0983
       5p    -74.9516
  31-  1s -85807.6631  2s -15315.8988  2p -13179.8170  3s  -3670.9717  3p  -3054.5542
       3d  -2418.0311  4s   -826.2416  4p   -623.1222  4d   -384.8572  4f   -121.0983
       5p    -74.9516
  32-  1s -85807.6631  2s -15315.8988  2p -13179.8170  3s  -3670.9717  3p  -3054.5542
       3d  -2418.0311  4s   -826.2416  4p   -623.1222  4d   -384.8572  4f   -121.0983
       5p    -74.9516
```

The ground state in LAK, on a 4×4×3 mesh, where the highest filled level is at 2.1790 and the lowest empty one at 2.6420 eV. Its core levels, by atom, are:

```
       N       E                     dE             d eps       ncg     rms          rms(c)
DAV:  10     0.371991515011E+03   -0.24527E-05   -0.20706E-06  4552   0.116E-02
   1 F= 0.37199152E+03 E0= 0.37199152E+03  d E =-.132248E-27

the core state eigenenergies are
   1-  1s   -667.4342
   2-  1s   -667.4342
   3-  1s   -667.4342
   4-  1s   -667.4342
   5-  1s   -667.8408
   6-  1s   -667.8408
   7-  1s   -667.8408
   8-  1s   -667.8408
   9-  1s   -667.8408
  10-  1s   -667.8408
  11-  1s   -667.8408
  12-  1s   -667.8408
  13-  1s   -667.5885
  14-  1s   -667.5885
  15-  1s   -667.5885
  16-  1s   -667.5885
  17-  1s   -667.5709
  18-  1s   -667.5709
  19-  1s   -667.5709
  20-  1s   -667.5709
  21-  1s -25447.7846  2s  -3771.4995  2p  -3390.2255  3s   -697.2454  3p   -570.4267
       3d   -370.6163
  22-  1s -25447.7846  2s  -3771.4995  2p  -3390.2255  3s   -697.2454  3p   -570.4267
       3d   -370.6163
  23-  1s -25447.7846  2s  -3771.4995  2p  -3390.2255  3s   -697.2454  3p   -570.4267
       3d   -370.6163
  24-  1s -25447.7846  2s  -3771.4995  2p  -3390.2255  3s   -697.2454  3p   -570.4267
       3d   -370.6163
  25-  1s -25447.7846  2s  -3771.4995  2p  -3390.2255  3s   -697.2454  3p   -570.4267
       3d   -370.6163
  26-  1s -25447.7846  2s  -3771.4995  2p  -3390.2255  3s   -697.2454  3p   -570.4267
       3d   -370.6163
  27-  1s -25447.7846  2s  -3771.4995  2p  -3390.2255  3s   -697.2454  3p   -570.4267
       3d   -370.6163
  28-  1s -25447.7846  2s  -3771.4995  2p  -3390.2255  3s   -697.2454  3p   -570.4267
       3d   -370.6163
  29-  1s -85842.3897  2s -15338.0146  2p -13204.2618  3s  -3680.9261  3p  -3065.1184
       3d  -2429.9236  4s   -830.9484  4p   -627.7662  4d   -389.5721  4f   -125.2671
       5p    -76.4675
  30-  1s -85842.3897  2s -15338.0146  2p -13204.2618  3s  -3680.9261  3p  -3065.1184
       3d  -2429.9236  4s   -830.9484  4p   -627.7662  4d   -389.5721  4f   -125.2671
       5p    -76.4675
  31-  1s -85842.3897  2s -15338.0146  2p -13204.2618  3s  -3680.9261  3p  -3065.1184
       3d  -2429.9236  4s   -830.9484  4p   -627.7662  4d   -389.5721  4f   -125.2671
       5p    -76.4675
  32-  1s -85842.3897  2s -15338.0146  2p -13204.2618  3s  -3680.9261  3p  -3065.1184
       3d  -2429.9236  4s   -830.9484  4p   -627.7662  4d   -389.5721  4f   -125.2671
       5p    -76.4675
```

A level's depth is the highest filled level less its own energy:

| Site | Shell | Depth in r²SCAN (eV) | Depth in LAK (eV) |
| --- | --- | --- | --- |
| F1 | 1s | 668.782 | 669.613 |
| F2 | 1s | 669.134 | 670.020 |
| F3 | 1s | 668.919 | 669.767 |
| F4 | 1s | 668.882 | 669.750 |
| Ag1 | 3d | 367.814 | 372.795 |
| Tl1 | 4f | 123.167 | 127.446 |

Its holes are made in a supercell of 64 atoms, in which a hole's images lie at least 9.4 Å away. The electron leaves the cell, whose charge a uniform background cancels.

The charge's images are screened by the electrons' permittivity, which r²SCAN gives, for independent particles and at zero frequency, as:

```
  frequency dependent      REAL DIELECTRIC FUNCTION (independent particle, no local field effects) density-density
     E(ev)        X           Y           Z          XY          YZ          ZX
  --------------------------------------------------------------------------------------------------------------
    0.000000    3.688669    4.187772    3.998285    0.000000    0.000000    0.000000
```

With it, Ewald's sum for a point charge in this supercell gives 0.545 eV, which the images have taken off the hole's energy and is added back.

A hole in F1's 1s shell, on a 3×3×2 mesh. The hole pulls an empty level down to the valence top or below it, and the gap, which is negative if an empty level of one spin lies under a filled one of the other, goes from 0.13 to 0.38 eV. Electrons flow into that level, and the charge may spread. The settings with the hole are below, and then the last cycles without it and with it.

```
ENCUT = 450
LREAL = Auto
NBANDS = 250
ISMEAR = 0
SIGMA = 0.03
METAGGA = R2SCAN
ICORELEVEL = 2
CLNT = 1
CLN = 1
CLL = 0
CLZ = 1
NELECT = 480.0

       N       E                     dE             d eps       ncg     rms          rms(c)
DAV:   7    -0.993493211414E+03    0.47502E-03   -0.45580E-03  5520   0.225E-01    0.479E-02
DAV:   8    -0.993493266966E+03   -0.55552E-04   -0.26016E-04  2800   0.629E-02
   1 F= -.99349327E+03 E0= -.99349326E+03  d E =-.162847E-04
the core state eigenenergies are
   1-  1s   -666.6409

       N       E                     dE             d eps       ncg     rms          rms(c)
DAV:  14    -0.117377551611E+04    0.97474E-05   -0.89707E-04  4088   0.996E-02    0.673E-02
DAV:  15    -0.117377548236E+04    0.33746E-04   -0.43814E-04  3496   0.729E-02
   1 F= -.11737755E+04 E0= -.11737734E+04  d E =-.413278E-02
```

VASP's list of core levels for the supercell without the hole has it at -666.6409 eV. So the hole adds (-1173.773) − (-993.493) + (-666.641) + 0.545 = -846.376 eV to the level's depth.

A hole in F2's 1s shell, on a 3×3×2 mesh. The hole pulls an empty level down to the valence top or below it, and the gap, which is negative if an empty level of one spin lies under a filled one of the other, goes from 0.13 to 0.37 eV. Electrons flow into that level, and the charge may spread. The settings with the hole are below, and then the last cycles without it and with it.

```
ENCUT = 450
LREAL = Auto
NBANDS = 250
ISMEAR = 0
SIGMA = 0.03
METAGGA = R2SCAN
ICORELEVEL = 2
CLNT = 1
CLN = 1
CLL = 0
CLZ = 1
NELECT = 480.0

       N       E                     dE             d eps       ncg     rms          rms(c)
DAV:   8    -0.993490181929E+03   -0.56369E-04   -0.96318E-04  4640   0.836E-02    0.542E-02
DAV:   9    -0.993490193887E+03   -0.11958E-04   -0.38454E-04  4072   0.519E-02
   1 F= -.99349019E+03 E0= -.99349019E+03  d E =-.164252E-04
the core state eigenenergies are
   1-  1s   -666.9559

       N       E                     dE             d eps       ncg     rms          rms(c)
DAV:  13    -0.117334949165E+04    0.10376E-03   -0.65720E-04  5656   0.132E-01    0.330E-02
DAV:  14    -0.117334952169E+04   -0.30033E-04   -0.36361E-04  4216   0.578E-02
   1 F= -.11733495E+04 E0= -.11733474E+04  d E =-.426284E-02
```

VASP's list of core levels for the supercell without the hole has it at -666.9559 eV. So the hole adds (-1173.347) − (-993.490) + (-666.956) + 0.545 = -846.268 eV to the level's depth.

A hole in F3's 1s shell, on a 3×3×2 mesh. The hole pulls an empty level down to the valence top or below it, and the gap, which is negative if an empty level of one spin lies under a filled one of the other, goes from 0.13 to 0.40 eV. Electrons flow into that level, and the charge may spread. The settings with the hole are below, and then the last cycles without it and with it.

```
ENCUT = 450
LREAL = Auto
NBANDS = 250
ISMEAR = 0
SIGMA = 0.03
METAGGA = R2SCAN
ICORELEVEL = 2
CLNT = 1
CLN = 1
CLL = 0
CLZ = 1
NELECT = 480.0

       N       E                     dE             d eps       ncg     rms          rms(c)
DAV:   7    -0.993492404942E+03    0.53612E-03   -0.48209E-03  4360   0.222E-01    0.488E-02
DAV:   8    -0.993492463061E+03   -0.58119E-04   -0.34463E-04  3304   0.642E-02
   1 F= -.99349246E+03 E0= -.99349245E+03  d E =-.164197E-04
the core state eigenenergies are
   1-  1s   -666.7672

       N       E                     dE             d eps       ncg     rms          rms(c)
DAV:  14    -0.117362045313E+04    0.12865E-03   -0.44911E-04  3720   0.900E-02    0.410E-02
DAV:  15    -0.117362044022E+04    0.12911E-04   -0.29453E-04  3422   0.552E-02
   1 F= -.11736204E+04 E0= -.11736183E+04  d E =-.422499E-02
```

VASP's list of core levels for the supercell without the hole has it at -666.7672 eV. So the hole adds (-1173.618) − (-993.492) + (-666.767) + 0.545 = -846.348 eV to the level's depth.

A hole in Ag1's 3d shell, on a 3×3×2 mesh. The hole pulls an empty level down to the valence top or below it, and the gap, which is negative if an empty level of one spin lies under a filled one of the other, goes from 0.13 to 0.45 eV. Electrons flow into that level, and the charge may spread. The settings with the hole are below, and then the last cycles without it and with it.

```
ENCUT = 450
LREAL = Auto
NBANDS = 254
ISMEAR = 0
SIGMA = 0.03
NELECT = 488.0
METAGGA = R2SCAN
ICORELEVEL = 2
CLNT = 2
CLN = 3
CLL = 2
CLZ = 1

       N       E                     dE             d eps       ncg     rms          rms(c)
DAV:   8    -0.991428794428E+03   -0.62037E-04   -0.16269E-03  5660   0.126E-01    0.697E-02
DAV:   9    -0.991428744669E+03    0.49759E-04   -0.23750E-04  3888   0.605E-02
   1 F= -.99142874E+03 E0= -.99142874E+03  d E =-.131581E-04
the core state eigenenergies are
  41-  1s -25426.0783  2s  -3759.4441  2p  -3377.1122  3s   -692.2616  3p   -565.4289
       3d   -365.3561

       N       E                     dE             d eps       ncg     rms          rms(c)
DAV:  12    -0.141939836441E+04    0.98605E-04   -0.41702E-04  4592   0.993E-02    0.534E-02
DAV:  13    -0.141939832679E+04    0.37622E-04   -0.16772E-04  3266   0.643E-02
   1 F= -.14193983E+04 E0= -.14193966E+04  d E =-.351420E-02
```

VASP's list of core levels for the supercell without the hole has it at -365.3561 eV. So the hole adds (-1419.397) − (-991.429) + (-365.356) + 0.545 = -792.779 eV to the level's depth.

A hole in Tl1's 4f shell, on a 3×3×2 mesh. The hole pulls an empty level down to the valence top or below it, and the gap, which is negative if an empty level of one spin lies under a filled one of the other, goes from 0.14 to 0.04 eV. Electrons flow into that level, and the charge may spread. The settings with the hole are below, and then the last cycles without it and with it.

```
ENCUT = 450
LREAL = Auto
NBANDS = 256
ISMEAR = 0
SIGMA = 0.03
NELECT = 492.0
METAGGA = R2SCAN
ICORELEVEL = 2
CLNT = 3
CLN = 4
CLL = 3
CLZ = 1

       N       E                     dE             d eps       ncg     rms          rms(c)
DAV:   8    -0.993515389502E+03   -0.36728E-04   -0.87336E-04  4552   0.929E-02    0.624E-02
DAV:   9    -0.993515339754E+03    0.49748E-04   -0.92908E-05  2184   0.474E-02
   1 F= -.99351534E+03 E0= -.99351534E+03  d E =-.715204E-05
the core state eigenenergies are
  57-  1s -85807.3562  2s -15315.5955  2p -13179.5135  3s  -3670.6729  3p  -3054.2555
       3d  -2417.7318  4s   -825.9496  4p   -622.8309  4d   -384.5666  4f   -120.8084
       5p    -74.6710

       N       E                     dE             d eps       ncg     rms          rms(c)
DAV:  14    -0.124133931050E+04    0.99679E-04   -0.46106E-03  5440   0.208E-01    0.909E-02
DAV:  15    -0.124133926010E+04    0.50400E-04   -0.40112E-04  3616   0.106E-01
   1 F= -.12413393E+04 E0= -.12413361E+04  d E =-.640789E-02
```

VASP's list of core levels for the supercell without the hole has it at -120.8084 eV. So the hole adds (-1241.336) − (-993.515) + (-120.808) + 0.545 = -368.084 eV to the level's depth.

| Site | Depth (eV) | Hole taken from | What it adds (eV) | Sum (eV) |
| --- | --- | --- | --- | --- |
| F1 | 668.782 | F1 | -846.376 | -177.594 |
| F2 | 669.134 | F2 | -846.268 | -177.134 |
| F3 | 668.919 | F3 | -846.348 | -177.429 |
| F4 | 668.882 | F3 | -846.348 | -177.466 |
| Ag1 | 367.814 | Ag1 | -792.779 | -424.965 |
| Tl1 | 123.167 | Tl1 | -368.084 | -244.917 |

### ZnAgF3, a competing phase

Within 0.02 Å its space group is Imma, and its cell of 10 atoms has these vectors in Å, which fix x, y and z: a₁ = (-2.7863, 3.8966, 2.8195); a₂ = (2.7863, -3.8966, 2.8195); a₃ = (2.7863, 3.8966, -2.8195). Each atom's number in VASP's tables for this cell (a supercell has its own), its site and its fractional coordinates are:

(This output is printed above, under “NMR shieldings of KTl2Zn12Ag6Au3F36, polymorph F1-3”.)

(This table is printed above, under “NMR shieldings of KTl2Zn12Ag6Au3F36, polymorph F1-3”.)

The ground state in r²SCAN, on a 5×6×5 mesh, where the highest filled level is at 1.9012 and the lowest empty one at 4.0738 eV. Its core levels, by atom, are:

```
       N       E                     dE             d eps       ncg     rms          rms(c)
DAV:  10    -0.952269509554E+02   -0.56828E-06   -0.60571E-07  5960   0.222E-02
   1 F= -.95226951E+02 E0= -.95226951E+02  d E =-.147312E-34

the core state eigenenergies are
   1-  1s   -666.5097
   2-  1s   -666.5097
   3-  1s   -666.5511
   4-  1s   -666.5097
   5-  1s   -666.5097
   6-  1s   -666.5511
   7-  1s  -9579.7416  2s  -1169.7769  2p  -1016.6895  3s   -129.1014  3p    -82.5274
   8-  1s  -9579.7415  2s  -1169.7769  2p  -1016.6895  3s   -129.1014  3p    -82.5274
   9-  1s -25426.4411  2s  -3759.7740  2p  -3377.4470  3s   -692.5328  3p   -565.7001
       3d   -365.6319
  10-  1s -25426.4411  2s  -3759.7740  2p  -3377.4470  3s   -692.5328  3p   -565.7001
       3d   -365.6319
```

The ground state in LAK, on a 5×6×5 mesh, where the highest filled level is at 1.9748 and the lowest empty one at 4.3337 eV. Its core levels, by atom, are:

```
       N       E                     dE             d eps       ncg     rms          rms(c)
DAV:   9     0.571342511264E+02    0.10946E-05   -0.13513E-06  6088   0.227E-02
   1 F= 0.57134251E+02 E0= 0.57134251E+02  d E =-.110274E-79

the core state eigenenergies are
   1-  1s   -667.3055
   2-  1s   -667.3055
   3-  1s   -667.3482
   4-  1s   -667.3055
   5-  1s   -667.3055
   6-  1s   -667.3482
   7-  1s  -9591.4669  2s  -1175.3265  2p  -1022.9547  3s   -131.6689  3p    -84.7262
   8-  1s  -9591.4669  2s  -1175.3265  2p  -1022.9547  3s   -131.6689  3p    -84.7262
   9-  1s -25447.7241  2s  -3771.4391  2p  -3390.1654  3s   -697.1817  3p   -570.3630
       3d   -370.5529
  10-  1s -25447.7241  2s  -3771.4391  2p  -3390.1654  3s   -697.1817  3p   -570.3630
       3d   -370.5529
```

A level's depth is the highest filled level less its own energy:

| Site | Shell | Depth in r²SCAN (eV) | Depth in LAK (eV) |
| --- | --- | --- | --- |
| F1 | 1s | 668.411 | 669.280 |
| F2 | 1s | 668.452 | 669.323 |
| Zn1 | 2p | 1018.591 | 1024.929 |
| Ag1 | 3d | 367.533 | 372.528 |

Its holes are made in a supercell of 60 atoms, in which a hole's images lie at least 9.6 Å away. The electron leaves the cell, whose charge a uniform background cancels.

The charge's images are screened by the electrons' permittivity, which r²SCAN gives, for independent particles and at zero frequency, as:

```
  frequency dependent      REAL DIELECTRIC FUNCTION (independent particle, no local field effects) density-density
     E(ev)        X           Y           Z          XY          YZ          ZX
  --------------------------------------------------------------------------------------------------------------
    0.000000    2.806066    2.814043    2.813833   -0.000000    0.000000    0.000000
```

With it, Ewald's sum for a point charge in this supercell gives 0.815 eV, which the images have taken off the hole's energy and is added back.

A hole in F1's 1s shell, on a 2×2×2 mesh. The settings with the hole are below, and then the last cycles without it and with it.

```
ENCUT = 450
LREAL = Auto
NBANDS = 273
ISMEAR = 0
SIGMA = 0.03
METAGGA = R2SCAN
ICORELEVEL = 2
CLNT = 1
CLN = 1
CLL = 0
CLZ = 1
NELECT = 528.0

       N       E                     dE             d eps       ncg     rms          rms(c)
DAV:   8    -0.595829306581E+03   -0.69832E-05   -0.70909E-04  4504   0.147E-01    0.248E-02
DAV:   9    -0.595829340578E+03   -0.33997E-04   -0.23038E-04  3408   0.599E-02
   1 F= -.59582934E+03 E0= -.59582934E+03  d E =-.100225E-19
the core state eigenenergies are
   1-  1s   -667.6734

       N       E                     dE             d eps       ncg     rms          rms(c)
DAV:  13    -0.774464881491E+03   -0.65346E-04   -0.14713E-03  5264   0.121E-01    0.689E-02
DAV:  14    -0.774464897539E+03   -0.16048E-04   -0.11732E-04  2512   0.563E-02
   1 F= -.77446490E+03 E0= -.77446490E+03  d E =-.523223E-21
```

VASP's list of core levels for the supercell without the hole has it at -667.6734 eV. So the hole adds (-774.465) − (-595.829) + (-667.673) + 0.815 = -845.494 eV to the level's depth.

A hole in F2's 1s shell, on a 2×2×2 mesh. The settings with the hole are below, and then the last cycles without it and with it.

```
ENCUT = 450
LREAL = Auto
NBANDS = 273
ISMEAR = 0
SIGMA = 0.03
METAGGA = R2SCAN
ICORELEVEL = 2
CLNT = 1
CLN = 1
CLL = 0
CLZ = 1
NELECT = 528.0

       N       E                     dE             d eps       ncg     rms          rms(c)
DAV:   8    -0.595828803946E+03   -0.11655E-05   -0.63629E-04  4528   0.131E-01    0.229E-02
DAV:   9    -0.595828825172E+03   -0.21226E-04   -0.17032E-04  2952   0.515E-02
   1 F= -.59582883E+03 E0= -.59582883E+03  d E =-.903079E-21
the core state eigenenergies are
   1-  1s   -667.7205

       N       E                     dE             d eps       ncg     rms          rms(c)
DAV:  13    -0.774399326417E+03    0.13256E-06   -0.13730E-03  5928   0.155E-01    0.651E-02
DAV:  14    -0.774399349610E+03   -0.23193E-04   -0.16969E-04  2992   0.788E-02
   1 F= -.77439935E+03 E0= -.77439935E+03  d E =-.410912E-22
```

VASP's list of core levels for the supercell without the hole has it at -667.7205 eV. So the hole adds (-774.399) − (-595.829) + (-667.721) + 0.815 = -845.476 eV to the level's depth.

A hole in Zn1's 2p shell, on a 2×2×2 mesh. The settings with the hole are below, and then the last cycles without it and with it.

```
ENCUT = 450
LREAL = Auto
NBANDS = 273
ISMEAR = 0
SIGMA = 0.03
METAGGA = R2SCAN
ICORELEVEL = 2
CLNT = 2
CLN = 2
CLL = 1
CLZ = 1
NELECT = 528.0

       N       E                     dE             d eps       ncg     rms          rms(c)
DAV:   7    -0.595896017529E+03   -0.75864E-04   -0.12147E-04  2584   0.704E-02    0.208E-02
DAV:   8    -0.595896062622E+03   -0.45093E-04   -0.11022E-04  2472   0.688E-02
   1 F= -.59589606E+03 E0= -.59589606E+03  d E =-.680525E-20
the core state eigenenergies are
  37-  1s  -9580.6212  2s  -1170.6498  2p  -1017.5642  3s   -129.9389  3p    -83.3640

       N       E                     dE             d eps       ncg     rms          rms(c)
DAV:  12    -0.911168038861E+03    0.74829E-04   -0.23431E-04  3240   0.460E-02    0.140E-01
DAV:  13    -0.911168069254E+03   -0.30393E-04   -0.18774E-04  2896   0.116E-01
   1 F= -.91116807E+03 E0= -.91116807E+03  d E =-.450643E-18
```

VASP's list of core levels for the supercell without the hole has it at -1017.5642 eV. So the hole adds (-911.168) − (-595.896) + (-1017.564) + 0.815 = -1332.021 eV to the level's depth.

A hole in Ag1's 3d shell, on a 2×2×2 mesh. The settings with the hole are below, and then the last cycles without it and with it.

```
ENCUT = 450
LREAL = Auto
NBANDS = 277
ISMEAR = 0
SIGMA = 0.03
NELECT = 536.0
METAGGA = R2SCAN
ICORELEVEL = 2
CLNT = 3
CLN = 3
CLL = 2
CLZ = 1

       N       E                     dE             d eps       ncg     rms          rms(c)
DAV:   9    -0.593771035939E+03    0.59992E-04   -0.93296E-04  4443   0.982E-02    0.631E-02
DAV:  10    -0.593770980099E+03    0.55840E-04   -0.67584E-05  2384   0.669E-02
   1 F= -.59377098E+03 E0= -.59377098E+03  d E =-.173110E-19
the core state eigenenergies are
  49-  1s -25427.2067  2s  -3760.5709  2p  -3378.2393  3s   -693.3848  3p   -566.5520
       3d   -366.4796

       N       E                     dE             d eps       ncg     rms          rms(c)
DAV:  11    -0.102048307333E+04   -0.82523E-04   -0.12625E-03  5712   0.125E-01    0.248E-01
DAV:  12    -0.102048305438E+04    0.18952E-04   -0.31622E-05  2499   0.383E-02
   1 F= -.10204831E+04 E0= -.10204831E+04  d E =-.365773E-13
```

VASP's list of core levels for the supercell without the hole has it at -366.4796 eV. So the hole adds (-1020.483) − (-593.771) + (-366.480) + 0.815 = -792.376 eV to the level's depth.

| Site | Depth (eV) | Hole taken from | What it adds (eV) | Sum (eV) |
| --- | --- | --- | --- | --- |
| F1 | 668.411 | F1 | -845.494 | -177.083 |
| F2 | 668.452 | F2 | -845.476 | -177.023 |
| Zn1 | 1018.591 | Zn1 | -1332.021 | -313.430 |
| Ag1 | 367.533 | Ag1 | -792.376 | -424.843 |

### KZnF3, a competing phase

Within 0.02 Å its space group is Pm-3m, and its cell of 5 atoms has these vectors in Å, which fix x, y and z: a₁ = (4.0309, 0.0000, 0.0000); a₂ = (0.0000, 4.0309, 0.0000); a₃ = (0.0000, 0.0000, 4.0309). Each atom's number in VASP's tables for this cell (a supercell has its own), its site and its fractional coordinates are:

```
  1 F1    0.00000 0.00000 0.50000
  2 F1    0.50000 0.00000 0.00000
  3 F1    0.00000 0.50000 0.00000
  4 K1    0.50000 0.50000 0.50000
  5 Zn1   0.00000 0.00000 0.00000
```

(This table is printed above, under “NMR shieldings of KTl2Zn12Ag6Au3F36, polymorph F1-3”.)

The ground state in r²SCAN, on a 6×6×6 mesh, where the highest filled level is at 1.2536 and the lowest empty one at 5.9208 eV. Its core levels, by atom, are:

```
       N       E                     dE             d eps       ncg     rms          rms(c)
DAV:   8    -0.408505382653E+02   -0.55194E-07   -0.17868E-07  1216   0.108E-02
   1 F= -.40850538E+02 E0= -.40850538E+02  d E =-.131758E-29

the core state eigenenergies are
   1-  1s   -666.3983
   2-  1s   -666.3983
   3-  1s   -666.3983
   4-  1s  -3550.8013  2s   -355.3105  2p   -282.2639
   5-  1s  -9579.8854  2s  -1169.9260  2p  -1016.8381  3s   -129.2502  3p    -82.6764
```

The ground state in LAK, on a 6×6×6 mesh, where the highest filled level is at 1.3041 and the lowest empty one at 6.0759 eV. Its core levels, by atom, are:

```
       N       E                     dE             d eps       ncg     rms          rms(c)
DAV:   9    -0.444128589483E+01    0.32831E-06   -0.32509E-07  1072   0.835E-03
   1 F= -.44412859E+01 E0= -.44412859E+01  d E =-.130694E-17

the core state eigenenergies are
   1-  1s   -667.3022
   2-  1s   -667.3022
   3-  1s   -667.3022
   4-  1s  -3556.8452  2s   -358.3052  2p   -285.3015
   5-  1s  -9591.6598  2s  -1175.5226  2p  -1023.1508  3s   -131.8599  3p    -84.9169
```

A level's depth is the highest filled level less its own energy:

| Site | Shell | Depth in r²SCAN (eV) | Depth in LAK (eV) |
| --- | --- | --- | --- |
| F1 | 1s | 667.652 | 668.606 |
| K1 | 2p | 283.517 | 286.606 |
| Zn1 | 2p | 1018.092 | 1024.455 |

Its holes are made in a supercell of 45 atoms, in which a hole's images lie at least 9.0 Å away. The electron leaves the cell, whose charge a uniform background cancels.

The charge's images are screened by the electrons' permittivity, which r²SCAN gives, for independent particles and at zero frequency, as:

```
  frequency dependent      REAL DIELECTRIC FUNCTION (independent particle, no local field effects) density-density
     E(ev)        X           Y           Z          XY          YZ          ZX
  --------------------------------------------------------------------------------------------------------------
    0.000000    2.269050    2.269050    2.269050   -0.000000   -0.000000   -0.000000
```

With it, Ewald's sum for a point charge in this supercell gives 1.090 eV, which the images have taken off the hole's energy and is added back.

A hole in F1's 1s shell, on a 2×2×2 mesh. The settings with the hole are below, and then the last cycles without it and with it.

```
ENCUT = 450
LREAL = Auto
NBANDS = 188
ISMEAR = 0
SIGMA = 0.03
METAGGA = R2SCAN
ICORELEVEL = 2
CLNT = 1
CLN = 1
CLL = 0
CLZ = 1
NELECT = 360.0

       N       E                     dE             d eps       ncg     rms          rms(c)
DAV:   8    -0.344543531607E+03   -0.13533E-03   -0.32774E-05  1684   0.571E-02    0.665E-03
DAV:   9    -0.344543551673E+03   -0.20066E-04   -0.37650E-05  1748   0.317E-02
   1 F= -.34454355E+03 E0= -.34454355E+03  d E =-.835163E-19
the core state eigenenergies are
   1-  1s   -670.2618

       N       E                     dE             d eps       ncg     rms          rms(c)
DAV:  11    -0.520151234144E+03   -0.45445E-04   -0.33281E-03  3824   0.333E-01    0.615E-02
DAV:  12    -0.520151221817E+03    0.12327E-04   -0.44274E-04  3120   0.152E-01
   1 F= -.52015122E+03 E0= -.52015122E+03  d E =-.168884E-26
```

VASP's list of core levels for the supercell without the hole has it at -670.2618 eV. So the hole adds (-520.151) − (-344.544) + (-670.262) + 1.090 = -844.779 eV to the level's depth.

A hole in K1's 2p shell, on a 2×2×2 mesh. The settings with the hole are below, and then the last cycles without it and with it.

```
ENCUT = 450
LREAL = Auto
NBANDS = 189
ISMEAR = 0
SIGMA = 0.03
NELECT = 362.0
METAGGA = R2SCAN
ICORELEVEL = 2
CLNT = 2
CLN = 2
CLL = 1
CLZ = 1

       N       E                     dE             d eps       ncg     rms          rms(c)
DAV:   8    -0.347110509747E+03   -0.17987E-03   -0.93396E-05  1024   0.615E-02    0.198E-02
DAV:   9    -0.347110534408E+03   -0.24661E-04   -0.37577E-05   848   0.548E-02
   1 F= -.34711053E+03 E0= -.34711053E+03  d E =-.988051E-27
the core state eigenenergies are
  28-  1s  -3554.1190  2s   -358.6357  2p   -285.5885

       N       E                     dE             d eps       ncg     rms          rms(c)
DAV:  14    -0.484587634835E+03    0.10341E-03   -0.94792E-04  2200   0.176E-01    0.622E-02
DAV:  15    -0.484587608525E+03    0.26310E-04   -0.16987E-04  1408   0.849E-02
   1 F= -.48458761E+03 E0= -.48458761E+03  d E =-.703846E-35
```

VASP's list of core levels for the supercell without the hole has it at -285.5885 eV. So the hole adds (-484.588) − (-347.111) + (-285.589) + 1.090 = -421.975 eV to the level's depth.

A hole in Zn1's 2p shell, on a 2×2×2 mesh. The settings with the hole are below, and then the last cycles without it and with it.

```
ENCUT = 450
LREAL = Auto
NBANDS = 188
ISMEAR = 0
SIGMA = 0.03
METAGGA = R2SCAN
ICORELEVEL = 2
CLNT = 3
CLN = 2
CLL = 1
CLZ = 1
NELECT = 360.0

       N       E                     dE             d eps       ncg     rms          rms(c)
DAV:   8    -0.344623539883E+03   -0.12208E-03   -0.63658E-05   888   0.669E-02    0.945E-03
DAV:   9    -0.344623563146E+03   -0.23262E-04   -0.31585E-05   840   0.699E-02
   1 F= -.34462356E+03 E0= -.34462356E+03  d E =-.231103E-15
the core state eigenenergies are
  37-  1s  -9583.4604  2s  -1173.4945  2p  -1020.4084  3s   -132.7827  3p    -86.2081

       N       E                     dE             d eps       ncg     rms          rms(c)
DAV:  14    -0.657041461248E+03    0.15029E-03   -0.50696E-04  1976   0.138E-01    0.277E-02
DAV:  15    -0.657041483382E+03   -0.22134E-04   -0.43378E-04  1600   0.831E-02
   1 F= -.65704148E+03 E0= -.65704148E+03  d E =-.978131E-21
```

VASP's list of core levels for the supercell without the hole has it at -1020.4084 eV. So the hole adds (-657.041) − (-344.624) + (-1020.408) + 1.090 = -1331.736 eV to the level's depth.

| Site | Depth (eV) | Hole taken from | What it adds (eV) | Sum (eV) |
| --- | --- | --- | --- | --- |
| F1 | 667.652 | F1 | -844.779 | -177.127 |
| K1 | 283.517 | K1 | -421.975 | -138.458 |
| Zn1 | 1018.092 | Zn1 | -1331.736 | -313.644 |

### AgAu3, a competing phase

Within 0.02 Å its space group is Pm-3m, and its cell of 4 atoms has these vectors in Å, which fix x, y and z: a₁ = (4.0944, 0.0000, 0.0000); a₂ = (0.0000, 4.0944, 0.0000); a₃ = (0.0000, 0.0000, 4.0944). Each atom's number in VASP's tables for this cell (a supercell has its own), its site and its fractional coordinates are:

```
  1 Ag1   0.50000 0.50000 0.50000
  2 Au1   0.50000 0.00000 0.00000
  3 Au1   0.00000 0.50000 0.00000
  4 Au1   0.00000 0.00000 0.50000
```

| Site | Atoms in the cell | Neighbours (within 1.2 times either atom's nearest, as they are or scaled by covalent radii, with no atom but hydrogen between; a cation among anions lists only those) |
| --- | --- | --- |
| Ag1 | 1 | 12 Au at 2.90 Å |
| Au1 | 3 | 4 Ag at 2.90 Å; 8 Au at 2.90 Å |

The ground state in r²SCAN, on a 8×8×8 mesh, where the Fermi level is at 8.1693 eV. Its core levels, by atom, are:

```
       N       E                     dE             d eps       ncg     rms          rms(c)
DAV:   8    -0.169136633198E+03   -0.35640E-06   -0.53701E-07  2504   0.107E-02
   1 F= -.16913663E+03 E0= -.16913375E+03  d E =-.575647E-02

the core state eigenenergies are
   1-  1s -25424.1277  2s  -3757.6143  2p  -3375.2814  3s   -690.3395  3p   -563.5080
       3d   -363.4507
   2-  1s -80952.3013  2s -14318.3555  2p -12385.1715  3s  -3392.2534  3p  -2829.9554
       3d  -2231.2051  4s   -740.6984  4p   -555.2686  4d   -332.3777  4f    -84.6203
   3-  1s -80952.3013  2s -14318.3555  2p -12385.1715  3s  -3392.2534  3p  -2829.9554
       3d  -2231.2051  4s   -740.6984  4p   -555.2686  4d   -332.3777  4f    -84.6203
   4-  1s -80952.3013  2s -14318.3555  2p -12385.1715  3s  -3392.2534  3p  -2829.9554
       3d  -2231.2051  4s   -740.6984  4p   -555.2686  4d   -332.3777  4f    -84.6203
```

The ground state in LAK, on a 8×8×8 mesh, where the Fermi level is at 8.6286 eV. Its core levels, by atom, are:

```
       N       E                     dE             d eps       ncg     rms          rms(c)
DAV:   9     0.198670508229E+03   -0.17184E-06   -0.17608E-06  3304   0.149E-02
   1 F= 0.19867051E+03 E0= 0.19867366E+03  d E =-.630712E-02

the core state eigenenergies are
   1-  1s -25445.0968  2s  -3768.9540  2p  -3387.6760  3s   -694.6997  3p   -567.8818
       3d   -368.0758
   2-  1s -80985.9806  2s -14339.4982  2p -12408.3965  3s  -3401.5099  3p  -2839.7592
       3d  -2242.3314  4s   -744.9126  4p   -559.4251  4d   -336.5780  4f    -88.1799
   3-  1s -80985.9806  2s -14339.4982  2p -12408.3965  3s  -3401.5099  3p  -2839.7592
       3d  -2242.3314  4s   -744.9126  4p   -559.4251  4d   -336.5780  4f    -88.1799
   4-  1s -80985.9806  2s -14339.4982  2p -12408.3965  3s  -3401.5099  3p  -2839.7592
       3d  -2242.3314  4s   -744.9126  4p   -559.4251  4d   -336.5780  4f    -88.1799
```

A level's depth is the Fermi level less its own energy:

| Site | Shell | Depth in r²SCAN (eV) | Depth in LAK (eV) |
| --- | --- | --- | --- |
| Ag1 | 3d | 371.620 | 376.704 |
| Au1 | 4f | 92.790 | 96.809 |

Its holes are made in a supercell of 36 atoms, in which a hole's images lie at least 9.2 Å away. It has no gap, so the electron stays in the cell, at the Fermi level.

A hole in Ag1's 3d shell, on a 4×4×4 mesh. The settings with the hole are below, and then the last cycles without it and with it.

```
ENCUT = 450
LREAL = Auto
NBANDS = 219
ISMEAR = 0
SIGMA = 0.1
NELECT = 405.0
METAGGA = R2SCAN
ICORELEVEL = 2
CLNT = 1
CLN = 3
CLL = 2
CLZ = 1

       N       E                     dE             d eps       ncg     rms          rms(c)
DAV:   7    -0.155822061555E+04   -0.49638E-04   -0.18047E-03 11648   0.285E-01    0.311E-02
DAV:   8    -0.155822062277E+04   -0.72148E-05   -0.89642E-05  4450   0.118E-01
   1 F= -.15582206E+04 E0= -.15582005E+04  d E =-.401884E-01
the core state eigenenergies are
   1-  1s -25423.2007  2s  -3756.7212  2p  -3374.3833  3s   -689.5054  3p   -562.6738
       3d   -362.6120

       N       E                     dE             d eps       ncg     rms          rms(c)
DAV:  10    -0.198142660508E+04   -0.48439E-04   -0.10416E-04  4520   0.286E-02    0.350E-02
DAV:  11    -0.198142662595E+04   -0.20876E-04   -0.23902E-05  3352   0.216E-02
   1 F= -.19814266E+04 E0= -.19814047E+04  d E =-.438423E-01
```

VASP's list of core levels for the supercell without the hole has it at -362.6120 eV, and that run has its Fermi level at 8.9232 eV. So the hole adds (-1981.405) − (-1558.201) + (-362.612) − (8.923) = -794.739 eV to the level's depth.

A hole in Au1's 4f shell, on a 4×4×4 mesh. The settings with the hole are below, and then the last cycles without it and with it.

```
ENCUT = 450
LREAL = Auto
NBANDS = 219
ISMEAR = 0
SIGMA = 0.1
NELECT = 405.0
METAGGA = R2SCAN
ICORELEVEL = 2
CLNT = 2
CLN = 4
CLL = 3
CLZ = 1

       N       E                     dE             d eps       ncg     rms          rms(c)
DAV:   7    -0.155962996372E+04   -0.27955E-03   -0.25725E-03 23552   0.155E-01    0.497E-02
DAV:   8    -0.155962993409E+04    0.29628E-04   -0.45777E-05  9489   0.119E-01
   1 F= -.15596299E+04 E0= -.15596099E+04  d E =-.401513E-01
the core state eigenenergies are
  10-  1s -80951.5586  2s -14317.6141  2p -12384.4303  3s  -3391.5092  3p  -2829.2111
       3d  -2230.4614  4s   -739.9494  4p   -554.5191  4d   -331.6277  4f    -83.8692

       N       E                     dE             d eps       ncg     rms          rms(c)
DAV:   9    -0.192449551422E+04    0.10523E-03   -0.14895E-03 24398   0.133E-01    0.515E-01
DAV:  10    -0.192449550774E+04    0.64834E-05   -0.20422E-04 15514   0.962E-02
   1 F= -.19244955E+04 E0= -.19244724E+04  d E =-.462201E-01
```

VASP's list of core levels for the supercell without the hole has it at -83.8692 eV, and that run has its Fermi level at 8.9380 eV. So the hole adds (-1924.472) − (-1559.610) + (-83.869) − (8.938) = -457.670 eV to the level's depth.

| Site | Depth (eV) | Hole taken from | What it adds (eV) | Sum (eV) |
| --- | --- | --- | --- | --- |
| Ag1 | 371.620 | Ag1 | -794.739 | -423.119 |
| Au1 | 92.790 | Au1 | -457.670 | -364.880 |

### Shifts

The mean of F's sums in ZnF2, weighted by atoms, is -177.266 eV. So F1's line lies at -175.737 − (-177.266) = +1.53 eV from it. The column without the hole is the same difference of the depths alone, and the error bar is how much that changes in LAK.

| Element | Reference | Mean of its sums (eV) |
| --- | --- | --- |
| F | ZnF2 | -177.266 |
| K | KZnF3 | -138.458 |
| Zn | ZnF2 | -313.923 |
| Ag | TlAg2F5 | -424.965 |
| Au | AgAu3 | -364.880 |
| Tl | TlAg2F5 | -244.917 |

| Line | Phase | Site | Atoms | Reference | Shift (eV) | That shell's level, without the hole (eV) | Own hole |
| --- | --- | --- | --- | --- | --- | --- | --- |
| F 1s | F1-3 | F1 | 1 | ZnF2 | +1.53 ± 0.05 | +1.91 | no |
| F 1s | F1-3 | F2 | 1 | ZnF2 | +1.17 ± 0.05 | +2.01 | no |
| F 1s | F1-3 | F3 | 1 | ZnF2 | +0.98 ± 0.01 | +1.83 | no |
| F 1s | F1-3 | F4 | 1 | ZnF2 | +1.79 ± 0.01 | +2.80 | yes |
| F 1s | F1-3 | F5 | 1 | ZnF2 | +2.08 ± 0.07 | +2.46 | no |
| F 1s | F1-3 | F6 | 1 | ZnF2 | +2.11 ± 0.07 | +2.49 | no |
| F 1s | F1-3 | F7 | 1 | ZnF2 | +1.82 ± <0.01 | +2.70 | no |
| F 1s | F1-3 | F8 | 1 | ZnF2 | +0.98 ± 0.02 | +1.82 | yes |
| F 1s | F1-3 | F9 | 1 | ZnF2 | +1.10 ± 0.05 | +1.94 | no |
| F 1s | F1-3 | F10 | 1 | ZnF2 | +1.57 ± 0.05 | +1.95 | no |
| F 1s | F1-3 | F11 | 1 | ZnF2 | +2.04 ± 0.04 | +2.42 | no |
| F 1s | F1-3 | F12 | 1 | ZnF2 | +2.04 ± 0.04 | +2.42 | no |
| F 1s | F1-3 | F13 | 1 | ZnF2 | +1.52 ± 0.05 | +1.90 | no |
| F 1s | F1-3 | F14 | 1 | ZnF2 | +1.59 ± 0.05 | +1.96 | no |
| F 1s | F1-3 | F15 | 1 | ZnF2 | +1.02 ± 0.01 | +1.86 | no |
| F 1s | F1-3 | F16 | 1 | ZnF2 | +1.81 ± <0.01 | +2.69 | no |
| F 1s | F1-3 | F17 | 1 | ZnF2 | +2.10 ± 0.06 | +2.48 | no |
| F 1s | F1-3 | F18 | 1 | ZnF2 | +2.07 ± 0.06 | +2.45 | no |
| F 1s | F1-3 | F19 | 1 | ZnF2 | +1.84 ± <0.01 | +2.72 | no |
| F 1s | F1-3 | F20 | 1 | ZnF2 | +1.02 ± 0.01 | +1.86 | no |
| F 1s | F1-3 | F21 | 1 | ZnF2 | +1.14 ± 0.05 | +1.98 | no |
| F 1s | F1-3 | F22 | 1 | ZnF2 | +1.55 ± 0.05 | +1.93 | no |
| F 1s | F1-3 | F23 | 1 | ZnF2 | +2.06 ± 0.04 | +2.44 | no |
| F 1s | F1-3 | F24 | 1 | ZnF2 | +1.99 ± 0.06 | +2.37 | yes |
| F 1s | F1-3 | F25 | 1 | ZnF2 | +1.23 ± 0.03 | +2.07 | no |
| F 1s | F1-3 | F26 | 1 | ZnF2 | +1.24 ± 0.04 | +2.08 | no |
| F 1s | F1-3 | F27 | 1 | ZnF2 | +1.00 ± 0.01 | +1.84 | no |
| F 1s | F1-3 | F28 | 1 | ZnF2 | +1.75 ± <0.01 | +2.63 | yes |
| F 1s | F1-3 | F29 | 1 | ZnF2 | +2.07 ± 0.07 | +2.45 | no |
| F 1s | F1-3 | F30 | 1 | ZnF2 | +2.13 ± 0.07 | +2.51 | no |
| F 1s | F1-3 | F31 | 1 | ZnF2 | +1.75 ± 0.01 | +2.76 | no |
| F 1s | F1-3 | F32 | 1 | ZnF2 | +1.03 ± 0.01 | +1.87 | no |
| F 1s | F1-3 | F33 | 1 | ZnF2 | +1.18 ± 0.05 | +2.02 | no |
| F 1s | F1-3 | F34 | 1 | ZnF2 | +1.25 ± 0.03 | +2.09 | no |
| F 1s | F1-3 | F35 | 1 | ZnF2 | +2.08 ± 0.05 | +2.46 | no |
| F 1s | F1-3 | F36 | 1 | ZnF2 | +2.02 ± 0.04 | +2.40 | no |
| F 1s | TlAg2F5 | F1 | 4 | ZnF2 | -0.33 ± 0.64 | +1.13 | yes |
| F 1s | TlAg2F5 | F2 | 8 | ZnF2 | +0.13 ± 0.59 | +1.49 | yes |
| F 1s | TlAg2F5 | F3 | 4 | ZnF2 | -0.16 ± 0.63 | +1.27 | yes |
| F 1s | TlAg2F5 | F4 | 4 | ZnF2 | -0.20 ± 0.61 | +1.23 | no |
| F 1s | ZnAgF3 | F1 | 4 | ZnF2 | +0.18 ± 0.06 | +0.76 | yes |
| F 1s | ZnAgF3 | F2 | 2 | ZnF2 | +0.24 ± 0.06 | +0.80 | yes |
| F 1s | KZnF3 | F1 | 3 | ZnF2 | +0.14 ± 0.02 | +0.00 | yes |
| K 2p | F1-3 | K1 | 1 | KZnF3 | +0.95 ± 0.04 | +1.43 | yes |
| Zn 2p | F1-3 | Zn1 | 1 | ZnF2 | +2.01 ± 0.06 | +2.40 | no |
| Zn 2p | F1-3 | Zn2 | 1 | ZnF2 | +2.04 ± 0.05 | +2.43 | no |
| Zn 2p | F1-3 | Zn3 | 1 | ZnF2 | +1.94 ± 0.07 | +2.33 | no |
| Zn 2p | F1-3 | Zn4 | 1 | ZnF2 | +2.02 ± 0.06 | +2.41 | no |
| Zn 2p | F1-3 | Zn5 | 1 | ZnF2 | +2.01 ± 0.05 | +2.40 | no |
| Zn 2p | F1-3 | Zn6 | 1 | ZnF2 | +2.04 ± 0.06 | +2.42 | no |
| Zn 2p | F1-3 | Zn7 | 1 | ZnF2 | +1.95 ± 0.06 | +2.34 | no |
| Zn 2p | F1-3 | Zn8 | 1 | ZnF2 | +1.98 ± 0.06 | +2.37 | no |
| Zn 2p | F1-3 | Zn9 | 1 | ZnF2 | +2.00 ± 0.05 | +2.39 | yes |
| Zn 2p | F1-3 | Zn10 | 1 | ZnF2 | +2.03 ± 0.05 | +2.42 | no |
| Zn 2p | F1-3 | Zn11 | 1 | ZnF2 | +1.95 ± 0.06 | +2.34 | no |
| Zn 2p | F1-3 | Zn12 | 1 | ZnF2 | +1.93 ± 0.06 | +2.34 | yes |
| Zn 2p | ZnAgF3 | Zn1 | 2 | ZnF2 | +0.49 ± 0.05 | +0.82 | yes |
| Zn 2p | KZnF3 | Zn1 | 1 | ZnF2 | +0.28 ± 0.02 | +0.32 | yes |
| Ag 3d | F1-3 | Ag1 | 1 | TlAg2F5 | +1.62 ± 0.09 | +1.40 | yes |
| Ag 3d | F1-3 | Ag2 | 1 | TlAg2F5 | +2.06 ± 0.10 | +2.06 | yes |
| Ag 3d | F1-3 | Ag3 | 1 | TlAg2F5 | +1.26 ± 0.08 | +1.14 | yes |
| Ag 3d | F1-3 | Ag4 | 1 | TlAg2F5 | +1.63 ± 0.09 | +1.41 | no |
| Ag 3d | F1-3 | Ag5 | 1 | TlAg2F5 | +1.33 ± 0.08 | +1.20 | no |
| Ag 3d | F1-3 | Ag6 | 1 | TlAg2F5 | +1.40 ± 0.09 | +1.29 | yes |
| Ag 3d | ZnAgF3 | Ag1 | 2 | TlAg2F5 | +0.12 ± 0.56 | -0.28 | yes |
| Ag 3d | AgAu3 | Ag1 | 1 | TlAg2F5 | +1.85 ± 0.65 | +3.81 | yes |
| Au 4f | F1-3 | Au1 | 1 | AgAu3 | -0.28 ± 0.55 | -1.70 | yes |
| Au 4f | F1-3 | Au2 | 1 | AgAu3 | -0.28 ± 0.55 | -1.70 | no |
| Au 4f | F1-3 | Au3 | 1 | AgAu3 | -0.29 ± 0.55 | -1.71 | no |
| Tl 4f | F1-3 | Tl1 | 1 | TlAg2F5 | +0.83 ± 0.56 | +0.32 | no |
| Tl 4f | F1-3 | Tl2 | 1 | TlAg2F5 | +0.83 ± 0.56 | +0.31 | yes |

Where a hole closes the gap in one of two crystals that are compared, that crystal's correction for images is added to the ± of that line's shifts and spacings, and where it does in both, the difference between their corrections is.

The spacing of two elements' lines needs no valence top, and no correction for images while both holes stay compact, so its change from a competing phase is the surer mark. Its error bar is how much the same change, taken from the depths alone, differs in LAK.

| Lines | Phase | Competing phase | Difference of the mean sums (eV) | The same in the competing phase (eV) | Change (eV) |
| --- | --- | --- | --- | --- | --- |
| K 2p − F 1s | F1-3 | KZnF3 | 38.153 | 38.669 | -0.52 ± 0.03 |
| Zn 2p − F 1s | F1-3 | ZnF2 | -136.265 | -136.656 | +0.39 ± 0.03 |
| Zn 2p − F 1s | F1-3 | ZnAgF3 | -136.265 | -136.367 | +0.10 ± 0.01 |
| Zn 2p − F 1s | F1-3 | KZnF3 | -136.265 | -136.517 | +0.25 ± 0.07 |
| Ag 3d − F 1s | F1-3 | TlAg2F5 | -247.749 | -247.614 | -0.13 ± 0.59 |
| Ag 3d − F 1s | F1-3 | ZnAgF3 | -247.749 | -247.780 | +0.03 ± 0.56 |
| Tl 4f − F 1s | F1-3 | TlAg2F5 | -68.422 | -67.565 | -0.86 ± 0.63 |
| Zn 2p − K 2p | F1-3 | KZnF3 | -174.418 | -175.187 | +0.77 ± 0.04 |
| Ag 3d − Zn 2p | F1-3 | ZnAgF3 | -111.484 | -111.413 | -0.07 ± 0.58 |
| Au 4f − Ag 3d | F1-3 | AgAu3 | 58.249 | 58.239 | +0.01 ± 0.54 |
| Tl 4f − Ag 3d | F1-3 | TlAg2F5 | 179.327 | 180.048 | -0.72 ± 0.62 |

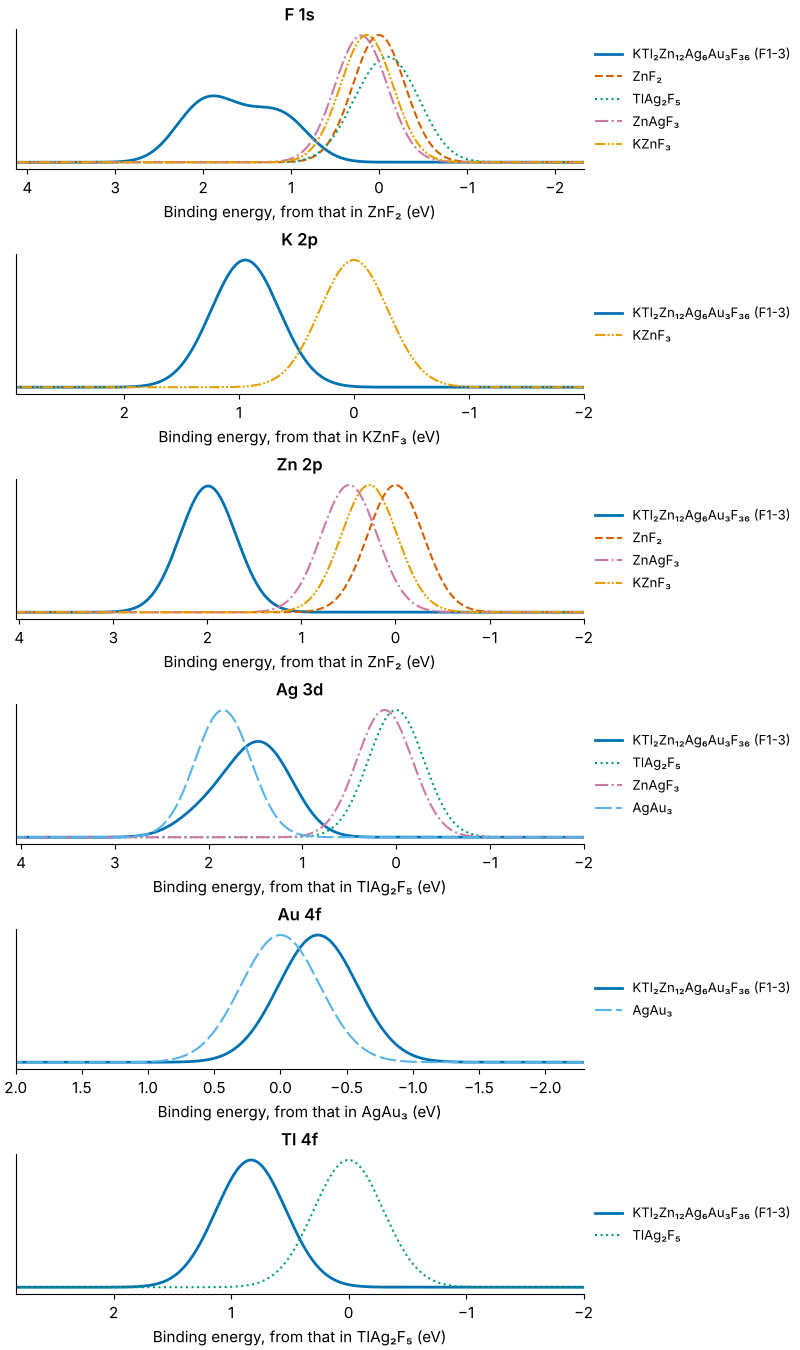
The core-level photoemission lines of KTl2Zn12Ag6Au3F36 (F1-3) and of its competing phases, with a core hole, in r²SCAN. Each crystal's energies are counted from its own valence top, or Fermi level if it has no gap, so unless both are metals, an offset between two crystals' lines includes the difference between those zeros. Each panel's zero is the mean line of the phase that its axis names. Lines are drawn 0.7 eV wide, without spin–orbit partners or satellites.

### Wall times

Each is the whole time from the start to the converged result. Like runs can differ several times over from one machine to another.

```
VASP, r²SCAN, core levels, KTl2Zn12Ag6Au3F36 (F1-3), 60 atoms, 500 eV, 4×3×2 k-points: 27.0 min on 16 virtual CPU cores (AMD EPYC)
VASP, LAK, core levels, KTl2Zn12Ag6Au3F36 (F1-3), 60 atoms, 500 eV, 4×3×2 k-points: 28.0 min on 16 virtual CPU cores (AMD EPYC)
VASP, r²SCAN, permittivity, KTl2Zn12Ag6Au3F36 (F1-3), 60 atoms, 450 eV, 4×4×2 k-points: 49.1 min on 16 virtual CPU cores (AMD EPYC)
VASP, r²SCAN, ground state, a hole in F4's 1s and its K edge, KTl2Zn12Ag6Au3F36 (F1-3), 120 atoms, 450 eV, 3×2×2 k-points, then 1376 bands on 3×2×2: 78.5 min on 16 virtual CPU cores (AMD EPYC)
VASP, r²SCAN, ground state, a hole in F8's 1s and its K edge, KTl2Zn12Ag6Au3F36 (F1-3), 120 atoms, 450 eV, 3×2×2 k-points, then 1376 bands on 3×2×2: 72.4 min on 16 virtual CPU cores (AMD EPYC)
VASP, r²SCAN, ground state, a hole in F24's 1s and its K edge, KTl2Zn12Ag6Au3F36 (F1-3), 120 atoms, 450 eV, 3×2×2 k-points, then 1376 bands on 3×2×2: 74.0 min on 16 virtual CPU cores (AMD EPYC)
VASP, r²SCAN, ground state, a hole in F28's 1s and its K edge, KTl2Zn12Ag6Au3F36 (F1-3), 120 atoms, 450 eV, 3×2×2 k-points, then 1376 bands on 3×2×2: 58.9 min on 16 virtual CPU cores (AMD EPYC)
VASP, r²SCAN, ground state and a hole in K1's 2p, KTl2Zn12Ag6Au3F36 (F1-3), 120 atoms, 450 eV, 3×2×2 k-points: 51.1 min on 16 virtual CPU cores (AMD EPYC)
VASP, r²SCAN, ground state and a hole in Zn9's 2p, KTl2Zn12Ag6Au3F36 (F1-3), 120 atoms, 450 eV, 3×2×2 k-points: 51.1 min on 16 virtual CPU cores (AMD EPYC)
VASP, r²SCAN, ground state and a hole in Zn12's 2p, KTl2Zn12Ag6Au3F36 (F1-3), 120 atoms, 450 eV, 3×2×2 k-points: 43.9 min on 16 virtual CPU cores (AMD EPYC)
VASP, r²SCAN, ground state and a hole in Ag1's 3d, KTl2Zn12Ag6Au3F36 (F1-3), 120 atoms, 450 eV, 3×2×2 k-points: 28.5 min on 16 virtual CPU cores (AMD EPYC)
VASP, r²SCAN, ground state and a hole in Ag2's 3d, KTl2Zn12Ag6Au3F36 (F1-3), 120 atoms, 450 eV, 3×2×2 k-points: 50.8 min on 16 virtual CPU cores (AMD EPYC)
VASP, r²SCAN, ground state and a hole in Ag3's 3d, KTl2Zn12Ag6Au3F36 (F1-3), 120 atoms, 450 eV, 3×2×2 k-points: 44.7 min on 16 virtual CPU cores (AMD EPYC)
VASP, r²SCAN, ground state and a hole in Ag6's 3d, KTl2Zn12Ag6Au3F36 (F1-3), 120 atoms, 450 eV, 3×2×2 k-points: 71.5 min on 16 virtual CPU cores (AMD EPYC)
VASP, r²SCAN, ground state and a hole in Au1's 4f, KTl2Zn12Ag6Au3F36 (F1-3), 120 atoms, 450 eV, 3×2×2 k-points: 241.9 min on 16 virtual CPU cores (AMD EPYC)
VASP, r²SCAN, ground state and a hole in Tl2's 4f, KTl2Zn12Ag6Au3F36 (F1-3), 120 atoms, 450 eV, 3×2×2 k-points: 70.7 min on 16 virtual CPU cores (AMD EPYC)
VASP, r²SCAN, core levels, ZnF2, 6 atoms, 500 eV, 7×5×5 k-points: 0.27 min on 16 virtual CPU cores (AMD EPYC)
VASP, LAK, core levels, ZnF2, 6 atoms, 500 eV, 7×5×5 k-points: 0.52 min on 16 virtual CPU cores (AMD EPYC)
VASP, r²SCAN, permittivity, ZnF2, 6 atoms, 450 eV, 7×5×5 k-points: 0.28 min on 16 virtual CPU cores (AMD EPYC)
VASP, r²SCAN, ground state, a hole in F1's 1s and its K edge, ZnF2, 48 atoms, 450 eV, 3×3×3 k-points, then 528 bands on 4×4×4: 15.4 min on 16 virtual CPU cores (Intel(R) Xeon(R) Processor @ 2.80GHz)
VASP, r²SCAN, ground state and a hole in Zn1's 2p, ZnF2, 48 atoms, 450 eV, 3×3×3 k-points: 7.0 min on 16 virtual CPU cores (AMD EPYC)
VASP, r²SCAN, core levels, TlAg2F5, 32 atoms, 500 eV, 4×4×3 k-points: 6.5 min on 16 virtual CPU cores (Intel(R) Xeon(R) Processor)
VASP, LAK, core levels, TlAg2F5, 32 atoms, 500 eV, 4×4×3 k-points: 7.0 min on 16 virtual CPU cores (AMD EPYC)
VASP, r²SCAN, permittivity, TlAg2F5, 32 atoms, 450 eV, 6×5×4 k-points: 16.0 min on 16 virtual CPU cores (AMD EPYC)
VASP, r²SCAN, ground state, a hole in F1's 1s and its K edge, TlAg2F5, 64 atoms, 450 eV, 3×3×2 k-points, then 736 bands on 3×3×3: 20.5 min on 16 virtual CPU cores (AMD EPYC)
VASP, r²SCAN, ground state, a hole in F2's 1s and its K edge, TlAg2F5, 64 atoms, 450 eV, 3×3×2 k-points, then 736 bands on 3×3×3: 22.5 min on 16 virtual CPU cores (AMD EPYC)
VASP, r²SCAN, ground state, a hole in F3's 1s and its K edge, TlAg2F5, 64 atoms, 450 eV, 3×3×2 k-points, then 736 bands on 3×3×3: 11.6 min on 16 virtual CPU cores (AMD EPYC)
VASP, r²SCAN, ground state and a hole in Ag1's 3d, TlAg2F5, 64 atoms, 450 eV, 3×3×2 k-points: 13.4 min on 16 virtual CPU cores (AMD EPYC)
VASP, r²SCAN, ground state and a hole in Tl1's 4f, TlAg2F5, 64 atoms, 450 eV, 3×3×2 k-points: 8.2 min on 16 virtual CPU cores (AMD EPYC)
VASP, r²SCAN, core levels, ZnAgF3, 10 atoms, 500 eV, 5×6×5 k-points: 1.7 min on 16 virtual CPU cores (AMD EPYC)
VASP, LAK, core levels, ZnAgF3, 10 atoms, 500 eV, 5×6×5 k-points: 1.1 min on 16 virtual CPU cores (AMD EPYC)
VASP, r²SCAN, permittivity, ZnAgF3, 10 atoms, 450 eV, 6×7×6 k-points: 3.2 min on 16 virtual CPU cores (AMD EPYC)
VASP, r²SCAN, ground state, a hole in F1's 1s and its K edge, ZnAgF3, 60 atoms, 450 eV, 2×2×2 k-points, then 688 bands on 3×3×3: 17.9 min on 16 virtual CPU cores (AMD EPYC)
VASP, r²SCAN, ground state, a hole in F2's 1s and its K edge, ZnAgF3, 60 atoms, 450 eV, 2×2×2 k-points, then 688 bands on 3×3×3: 19.1 min on 16 virtual CPU cores (AMD EPYC)
VASP, r²SCAN, ground state and a hole in Zn1's 2p, ZnAgF3, 60 atoms, 450 eV, 2×2×2 k-points: 12.5 min on 16 virtual CPU cores (AMD EPYC)
VASP, r²SCAN, ground state and a hole in Ag1's 3d, ZnAgF3, 60 atoms, 450 eV, 2×2×2 k-points: 8.9 min on 16 virtual CPU cores (Intel(R) Xeon(R) Processor @ 2.80GHz)
VASP, r²SCAN, core levels, KZnF3, 5 atoms, 500 eV, 6×6×6 k-points: 0.28 min on 16 virtual CPU cores (AMD EPYC)
VASP, LAK, core levels, KZnF3, 5 atoms, 500 eV, 6×6×6 k-points: 0.65 min on 16 virtual CPU cores (AMD EPYC)
VASP, r²SCAN, permittivity, KZnF3, 5 atoms, 450 eV, 5×5×5 k-points: 0.35 min on 16 virtual CPU cores (AMD EPYC)
VASP, r²SCAN, ground state, a hole in F1's 1s and its K edge, KZnF3, 45 atoms, 450 eV, 2×2×2 k-points, then 528 bands on 3×3×3: 10.1 min on 16 virtual CPU cores (AMD EPYC)
VASP, r²SCAN, ground state and a hole in K1's 2p, KZnF3, 45 atoms, 450 eV, 2×2×2 k-points: 2.2 min on 16 virtual CPU cores (AMD EPYC)
VASP, r²SCAN, ground state and a hole in Zn1's 2p, KZnF3, 45 atoms, 450 eV, 2×2×2 k-points: 5.3 min on 16 virtual CPU cores (AMD EPYC)
VASP, r²SCAN, core levels, AgAu3, 4 atoms, 500 eV, 8×8×8 k-points: 2.0 min on 16 virtual CPU cores (AMD EPYC)
VASP, LAK, core levels, AgAu3, 4 atoms, 500 eV, 8×8×8 k-points: 0.43 min on 16 virtual CPU cores (AMD EPYC)
VASP, r²SCAN, ground state and a hole in Ag1's 3d, AgAu3, 36 atoms, 450 eV, 4×4×4 k-points: 8.5 min on 16 virtual CPU cores (AMD EPYC)
VASP, r²SCAN, ground state and a hole in Au1's 4f, AgAu3, 36 atoms, 450 eV, 4×4×4 k-points: 12.5 min on 16 virtual CPU cores (AMD EPYC)
```

Further known sources of error: forms, sites, paths or phases that the search missed; a numerical error that none of the above covers.

## Valence photoemission of KTl2Zn12Ag6Au3F36, polymorph F1-3

An X-ray ejects a valence electron from close to a nucleus, where its orbital is much as in the free atom. So the spectrum is the density of filled states, with each element's s, p, d and f parts weighted by that atomic shell's cross-section: I(E) = Σ (σ/s) × D(E), with s the share that is explained below. The weights fall at different rates as the photons harden, so two photon energies tell the orbitals apart.

The states are from r²SCAN, at a cutoff of 500 eV, on the structure that r²SCAN+rVV10 relaxed, and are repeated in LAK, a meta-GGA of another design, for an error bar. Their energies are Kohn–Sham levels, which put localised bands at too small a binding energy. Spin–orbit splitting, satellites, lifetimes and the angle of emission are left out. Spectra are broadened to 0.6 eV at half height.

A cross-section is for a whole electron, while D(E) counts only the part of each state that lies inside the atoms' spheres. So each cross-section is divided by the share of the free atom's orbital that lies inside the same sphere. That is rough where the share is small, as for a cation's empty outer shells.

Nothing bound by more than 34 eV is shown.

Polymorph F1-3 has the space group P1 and 60 atoms in its cell. Taken as metals: AgAu3.

For reference, ZnF2, TlAg2F5, ZnAgF3, KZnF3 and AgAu3 are relaxed in the same way and put through the same calculation. They made up the lowest mixture of competing phases at 0 K in the learned potential of the structure search. DFT may favour another mixture, so a sample that split could hold other phases, with other spectra.

The cross-sections are calculated for free atoms in their ground configurations, in the Hartree–Fock–Slater model, without relativity. For each electron of a shell l they are σ = (4π²αω/3)[l R(l − 1)² + (l + 1) R(l + 1)²]/(2l + 1), with R the radial dipole integral to the continuum. Each orbital is given the cross-section of the element's outermost shell of that kind. Where the filled s or p shell beneath is in the valence too, states within 6 eV of that deep band's peak are given the deep shell's cross-section instead. A d or f part with no such shell in the valence is mostly the neighbours' tails, and gets no weight.

| Shell | Level in the free atom (eV) | Barns per electron at 1.5 keV | Barns per electron at 6 keV | Radius set for the sphere (Å) | Share inside it |
| --- | --- | --- | --- | --- | --- |
| F 2s | -35.9 | 1400 | 29.8 | 0.85 | 0.908 |
| F 2p | -17.0 | 126 | 0.679 | 0.85 | 0.846 |
| K 4s | -4.2 | 92.7 | 3.65 | 1.45 | 0.0918 |
| K 3s | -40.2 | 1890 | 75.2 | 1.45 | 0.992 |
| K 4p | -2.7 | 19.1 | 0.226 | 1.45 | 0.0236 |
| K 3p | -23.6 | 799 | 9.34 | 1.45 | 0.975 |
| Zn 4s | -8.4 | 408 | 22.3 | 1.22 | 0.432 |
| Zn 4p | -3.8 | 107 | 2.31 | 1.22 | 0.129 |
| Zn 3d | -17.1 | 1080 | 5.15 | 1.22 | 0.985 |
| Ag 5s | -6.4 | 271 | 18.3 | 1.45 | 0.375 |
| Ag 5p | -3.3 | 85 | 3.48 | 1.45 | 0.101 |
| Ag 4d | -12.7 | 2100 | 24.3 | 1.45 | 0.969 |
| Au 6s | -6.5 | 273 | 21.2 | 1.36 | 0.304 |
| Au 5d | -12.6 | 2590 | 94.9 | 1.36 | 0.938 |
| Tl 6s | -10.0 | 470 | 36.6 | 1.45 | 0.576 |
| Tl 5d | -24.0 | 3410 | 132 | 1.45 | 0.985 |
| Tl 6p | -4.6 | 237 | 17.1 | 1.45 | 0.273 |
| K 3d | -1.8 | 2.96 | 0.00784 | 1.45 | 0.185 |
| Au 6p | -3.3 | 84.4 | 5.98 | 1.36 | 0.0732 |

### KTl2Zn12Ag6Au3F36, polymorph F1-3

In r²SCAN, on a 4×4×2 mesh, the highest filled level is at 3.0819 eV. The settings and the last cycles are below, and then, as a sample of VASP's projections, those of the highest filled band at the first k-point. The atoms are 36 F, 1 K, 12 Zn, 6 Ag, 3 Au, 2 Tl, in that order.

```
ENCUT = 500
ISMEAR = 0
SIGMA = 0.03
METAGGA = R2SCAN
LORBIT = 1
RWIGS = 0.85 1.45 1.22 1.45 1.36 1.45

       N       E                     dE             d eps       ncg     rms          rms(c)
DAV:   9    -0.722610993208E+03   -0.68762E-04   -0.27326E-04 13040   0.104E-01    0.159E-02
DAV:  10    -0.722610990872E+03    0.23353E-05   -0.77682E-05  9096   0.108E-01
   1 F= -.72261099E+03 E0= -.72261099E+03  d E =-.623801E-15

band   303 # energy    2.14790930 # occ.  2.00000000
ion      s     py     pz     px    dxy    dyz    dz2    dxz  x2-y2  fy3x2   fxyz   fyz2    fz3   fxz2   fzx2    fx3    tot
    1  0.000  0.000  0.002  0.006  0.000  0.000  0.000  0.000  0.000  0.000  0.000  0.000  0.000  0.000  0.000  0.000  0.008
    2  0.000  0.000  0.000  0.000  0.000  0.000  0.000  0.000  0.000  0.000  0.000  0.000  0.000  0.000  0.000  0.000  0.000
    3  0.000  0.002  0.000  0.000  0.000  0.000  0.000  0.000  0.000  0.000  0.000  0.000  0.000  0.000  0.000  0.000  0.002
    4  0.000  0.000  0.003  0.013  0.000  0.000  0.000  0.000  0.000  0.000  0.000  0.000  0.000  0.000  0.000  0.000  0.017
    5  0.000  0.000  0.000  0.000  0.000  0.000  0.000  0.000  0.000  0.000  0.000  0.000  0.000  0.000  0.000  0.000  0.000
    6  0.000  0.000  0.002  0.000  0.000  0.000  0.000  0.000  0.000  0.000  0.000  0.000  0.000  0.000  0.000  0.000  0.002
    7  0.000  0.003  0.004  0.011  0.000  0.000  0.000  0.000  0.000  0.000  0.000  0.000  0.000  0.000  0.000  0.000  0.019
    8  0.000  0.002  0.000  0.000  0.000  0.000  0.000  0.000  0.000  0.000  0.000  0.000  0.000  0.000  0.000  0.000  0.003
    9  0.000  0.000  0.000  0.000  0.000  0.000  0.000  0.000  0.000  0.000  0.000  0.000  0.000  0.000  0.000  0.000  0.000
   10  0.000  0.000  0.000  0.000  0.000  0.000  0.000  0.000  0.000  0.000  0.000  0.000  0.000  0.000  0.000  0.000  0.000
   11  0.000  0.000  0.000  0.000  0.000  0.000  0.000  0.000  0.000  0.000  0.000  0.000  0.000  0.000  0.000  0.000  0.001
   12  0.000  0.001  0.000  0.000  0.000  0.000  0.000  0.000  0.000  0.000  0.000  0.000  0.000  0.000  0.000  0.000  0.001
   13  0.000  0.000  0.000  0.000  0.000  0.000  0.000  0.000  0.000  0.000  0.000  0.000  0.000  0.000  0.000  0.000  0.001
   14  0.000  0.000  0.000  0.000  0.000  0.000  0.000  0.000  0.000  0.000  0.000  0.000  0.000  0.000  0.000  0.000  0.000
   15  0.000  0.000  0.000  0.002  0.000  0.000  0.000  0.000  0.000  0.000  0.000  0.000  0.000  0.000  0.000  0.000  0.003
   16  0.000  0.001  0.000  0.001  0.000  0.000  0.000  0.000  0.000  0.000  0.000  0.000  0.000  0.000  0.000  0.000  0.002
   17  0.000  0.000  0.001  0.000  0.000  0.000  0.000  0.000  0.000  0.000  0.000  0.000  0.000  0.000  0.000  0.000  0.001
   18  0.000  0.000  0.000  0.000  0.000  0.000  0.000  0.000  0.000  0.000  0.000  0.000  0.000  0.000  0.000  0.000  0.000
   19  0.000  0.002  0.000  0.000  0.000  0.000  0.000  0.000  0.000  0.000  0.000  0.000  0.000  0.000  0.000  0.000  0.002
   20  0.000  0.001  0.001  0.003  0.000  0.000  0.000  0.000  0.000  0.000  0.000  0.000  0.000  0.000  0.000  0.000  0.005
   21  0.000  0.000  0.000  0.000  0.000  0.000  0.000  0.000  0.000  0.000  0.000  0.000  0.000  0.000  0.000  0.000  0.000
   22  0.000  0.000  0.001  0.005  0.000  0.000  0.000  0.000  0.000  0.000  0.000  0.000  0.000  0.000  0.000  0.000  0.007
   23  0.000  0.001  0.000  0.000  0.000  0.000  0.000  0.000  0.000  0.000  0.000  0.000  0.000  0.000  0.000  0.000  0.001
   24  0.000  0.000  0.000  0.000  0.000  0.000  0.000  0.000  0.000  0.000  0.000  0.000  0.000  0.000  0.000  0.000  0.000
   25  0.000  0.001  0.001  0.003  0.000  0.000  0.000  0.000  0.000  0.000  0.000  0.000  0.000  0.000  0.000  0.000  0.006
   26  0.000  0.000  0.000  0.000  0.000  0.000  0.000  0.000  0.000  0.000  0.000  0.000  0.000  0.000  0.000  0.000  0.000
   27  0.000  0.002  0.001  0.002  0.000  0.000  0.000  0.000  0.000  0.000  0.000  0.000  0.000  0.000  0.000  0.000  0.004
   28  0.000  0.004  0.003  0.010  0.000  0.000  0.000  0.000  0.000  0.000  0.000  0.000  0.000  0.000  0.000  0.000  0.017
   29  0.000  0.000  0.002  0.000  0.000  0.000  0.000  0.000  0.000  0.000  0.000  0.000  0.000  0.000  0.000  0.000  0.002
   30  0.000  0.000  0.002  0.000  0.000  0.000  0.000  0.000  0.000  0.000  0.000  0.000  0.000  0.000  0.000  0.000  0.002
   31  0.000  0.000  0.003  0.012  0.000  0.000  0.000  0.000  0.000  0.000  0.000  0.000  0.000  0.000  0.000  0.000  0.016
   32  0.000  0.000  0.000  0.002  0.000  0.000  0.000  0.000  0.000  0.000  0.000  0.000  0.000  0.000  0.000  0.000  0.002
   33  0.000  0.000  0.000  0.000  0.000  0.000  0.000  0.000  0.000  0.000  0.000  0.000  0.000  0.000  0.000  0.000  0.000
   34  0.000  0.001  0.002  0.004  0.000  0.000  0.000  0.000  0.000  0.000  0.000  0.000  0.000  0.000  0.000  0.000  0.006
   35  0.000  0.000  0.000  0.000  0.000  0.000  0.000  0.000  0.000  0.000  0.000  0.000  0.000  0.000  0.000  0.000  0.000
   36  0.000  0.000  0.000  0.000  0.000  0.000  0.000  0.000  0.000  0.000  0.000  0.000  0.000  0.000  0.000  0.000  0.001
   37  0.000  0.000  0.000  0.000  0.000  0.000  0.000  0.000  0.000  0.000  0.000  0.000  0.000  0.000  0.000  0.000  0.000
   38  0.000  0.000  0.000  0.000  0.000  0.000  0.000  0.001  0.000  0.000  0.000  0.000  0.000  0.000  0.000  0.000  0.001
   39  0.000  0.000  0.000  0.000  0.000  0.000  0.000  0.000  0.000  0.000  0.000  0.000  0.000  0.000  0.000  0.000  0.000
   40  0.000  0.000  0.000  0.000  0.000  0.000  0.000  0.000  0.000  0.000  0.000  0.000  0.000  0.000  0.000  0.000  0.001
   41  0.000  0.000  0.000  0.000  0.000  0.000  0.000  0.000  0.000  0.000  0.000  0.000  0.000  0.000  0.000  0.000  0.000
   42  0.000  0.000  0.000  0.000  0.000  0.000  0.000  0.000  0.000  0.000  0.000  0.000  0.000  0.000  0.000  0.000  0.001
   43  0.000  0.000  0.000  0.000  0.000  0.000  0.000  0.000  0.000  0.000  0.000  0.000  0.000  0.000  0.000  0.000  0.001
   44  0.000  0.000  0.000  0.000  0.000  0.000  0.000  0.000  0.000  0.000  0.000  0.000  0.000  0.000  0.000  0.000  0.000
   45  0.000  0.000  0.000  0.000  0.000  0.000  0.000  0.000  0.000  0.000  0.000  0.000  0.000  0.000  0.000  0.000  0.000
   46  0.000  0.000  0.000  0.000  0.000  0.000  0.000  0.001  0.000  0.000  0.000  0.000  0.000  0.000  0.000  0.000  0.001
   47  0.000  0.000  0.000  0.000  0.000  0.000  0.000  0.000  0.000  0.000  0.000  0.000  0.000  0.000  0.000  0.000  0.001
   48  0.000  0.000  0.000  0.000  0.000  0.000  0.000  0.000  0.000  0.000  0.000  0.000  0.000  0.000  0.000  0.000  0.000
   49  0.000  0.000  0.000  0.000  0.000  0.000  0.000  0.000  0.000  0.000  0.000  0.000  0.000  0.000  0.000  0.000  0.000
   50  0.000  0.000  0.000  0.000  0.001  0.003  0.000  0.006  0.000  0.000  0.000  0.000  0.000  0.000  0.000  0.000  0.011
   51  0.000  0.000  0.000  0.000  0.000  0.000  0.000  0.000  0.000  0.000  0.000  0.000  0.000  0.000  0.000  0.000  0.000
   52  0.000  0.000  0.000  0.000  0.005  0.011  0.000  0.002  0.012  0.000  0.000  0.000  0.000  0.000  0.000  0.000  0.031
   53  0.000  0.000  0.000  0.000  0.001  0.003  0.000  0.006  0.000  0.000  0.000  0.000  0.000  0.000  0.000  0.000  0.011
   54  0.000  0.000  0.000  0.000  0.003  0.007  0.000  0.001  0.007  0.000  0.000  0.000  0.000  0.000  0.000  0.000  0.018
   55  0.000  0.000  0.000  0.000  0.000  0.000  0.000  0.000  0.000  0.000  0.000  0.000  0.000  0.000  0.000  0.000  0.000
   56  0.050  0.002  0.000  0.000  0.053  0.026  0.002  0.139  0.038  0.000  0.000  0.000  0.000  0.000  0.000  0.000  0.310
   57  0.000  0.007  0.000  0.002  0.000  0.000  0.000  0.000  0.000  0.000  0.000  0.000  0.000  0.000  0.000  0.000  0.010
   58  0.046  0.002  0.000  0.000  0.048  0.023  0.002  0.126  0.031  0.000  0.000  0.000  0.000  0.000  0.000  0.000  0.280
   59  0.004  0.000  0.000  0.000  0.000  0.000  0.000  0.000  0.000  0.000  0.000  0.000  0.000  0.000  0.000  0.000  0.004
   60  0.003  0.000  0.000  0.000  0.000  0.000  0.000  0.000  0.000  0.000  0.000  0.000  0.000  0.000  0.000  0.000  0.003
tot    0.106  0.034  0.030  0.080  0.111  0.074  0.007  0.282  0.091  0.000  0.000  0.000  0.000  0.000  0.000  0.001  0.816
```

In LAK, on a 4×4×2 mesh, the highest filled level is at 3.2443 eV. The settings and the last cycles are below, and then, as a sample of VASP's projections, those of the highest filled band at the first k-point. The atoms are 36 F, 1 K, 12 Zn, 6 Ag, 3 Au, 2 Tl, in that order.

```
ENCUT = 500
ISMEAR = 0
SIGMA = 0.03
METAGGA = LAK
LORBIT = 1
RWIGS = 0.85 1.45 1.22 1.45 1.36 1.45

       N       E                     dE             d eps       ncg     rms          rms(c)
DAV:   8     0.446664114357E+03   -0.22705E-03   -0.10524E-03 16488   0.304E-01    0.557E-02
DAV:   9     0.446664088281E+03   -0.26076E-04   -0.31183E-04 12816   0.181E-01
   1 F= 0.44666409E+03 E0= 0.44666409E+03  d E =-.180918E-24

band   303 # energy    2.32949255 # occ.  2.00000000
ion      s     py     pz     px    dxy    dyz    dz2    dxz  x2-y2  fy3x2   fxyz   fyz2    fz3   fxz2   fzx2    fx3    tot
    1  0.000  0.000  0.002  0.006  0.000  0.000  0.000  0.000  0.000  0.000  0.000  0.000  0.000  0.000  0.000  0.000  0.008
    2  0.000  0.000  0.000  0.000  0.000  0.000  0.000  0.000  0.000  0.000  0.000  0.000  0.000  0.000  0.000  0.000  0.000
    3  0.000  0.000  0.000  0.000  0.000  0.000  0.000  0.000  0.000  0.000  0.000  0.000  0.000  0.000  0.000  0.000  0.000
    4  0.000  0.000  0.003  0.014  0.000  0.000  0.000  0.000  0.000  0.000  0.000  0.000  0.000  0.000  0.000  0.000  0.018
    5  0.000  0.000  0.000  0.000  0.000  0.000  0.000  0.000  0.000  0.000  0.000  0.000  0.000  0.000  0.000  0.000  0.000
    6  0.000  0.000  0.002  0.000  0.000  0.000  0.000  0.000  0.000  0.000  0.000  0.000  0.000  0.000  0.000  0.000  0.002
    7  0.000  0.004  0.004  0.012  0.000  0.000  0.000  0.000  0.000  0.000  0.000  0.000  0.000  0.000  0.000  0.000  0.019
    8  0.000  0.000  0.000  0.000  0.000  0.000  0.000  0.000  0.000  0.000  0.000  0.000  0.000  0.000  0.000  0.000  0.000
    9  0.000  0.000  0.000  0.000  0.000  0.000  0.000  0.000  0.000  0.000  0.000  0.000  0.000  0.000  0.000  0.000  0.000
   10  0.000  0.000  0.000  0.000  0.000  0.000  0.000  0.000  0.000  0.000  0.000  0.000  0.000  0.000  0.000  0.000  0.000
   11  0.000  0.000  0.000  0.000  0.000  0.000  0.000  0.000  0.000  0.000  0.000  0.000  0.000  0.000  0.000  0.000  0.000
   12  0.000  0.000  0.000  0.000  0.000  0.000  0.000  0.000  0.000  0.000  0.000  0.000  0.000  0.000  0.000  0.000  0.000
   13  0.000  0.000  0.000  0.000  0.000  0.000  0.000  0.000  0.000  0.000  0.000  0.000  0.000  0.000  0.000  0.000  0.001
   14  0.000  0.000  0.000  0.000  0.000  0.000  0.000  0.000  0.000  0.000  0.000  0.000  0.000  0.000  0.000  0.000  0.000
   15  0.000  0.000  0.000  0.000  0.000  0.000  0.000  0.000  0.000  0.000  0.000  0.000  0.000  0.000  0.000  0.000  0.000
   16  0.000  0.001  0.000  0.001  0.000  0.000  0.000  0.000  0.000  0.000  0.000  0.000  0.000  0.000  0.000  0.000  0.002
   17  0.000  0.000  0.001  0.000  0.000  0.000  0.000  0.000  0.000  0.000  0.000  0.000  0.000  0.000  0.000  0.000  0.002
   18  0.000  0.000  0.000  0.000  0.000  0.000  0.000  0.000  0.000  0.000  0.000  0.000  0.000  0.000  0.000  0.000  0.001
   19  0.000  0.002  0.000  0.000  0.000  0.000  0.000  0.000  0.000  0.000  0.000  0.000  0.000  0.000  0.000  0.000  0.002
   20  0.000  0.000  0.000  0.000  0.000  0.000  0.000  0.000  0.000  0.000  0.000  0.000  0.000  0.000  0.000  0.000  0.000
   21  0.000  0.000  0.000  0.000  0.000  0.000  0.000  0.000  0.000  0.000  0.000  0.000  0.000  0.000  0.000  0.000  0.000
   22  0.000  0.000  0.001  0.005  0.000  0.000  0.000  0.000  0.000  0.000  0.000  0.000  0.000  0.000  0.000  0.000  0.007
   23  0.000  0.000  0.000  0.000  0.000  0.000  0.000  0.000  0.000  0.000  0.000  0.000  0.000  0.000  0.000  0.000  0.001
   24  0.000  0.000  0.000  0.000  0.000  0.000  0.000  0.000  0.000  0.000  0.000  0.000  0.000  0.000  0.000  0.000  0.000
   25  0.000  0.001  0.001  0.003  0.000  0.000  0.000  0.000  0.000  0.000  0.000  0.000  0.000  0.000  0.000  0.000  0.006
   26  0.000  0.000  0.000  0.000  0.000  0.000  0.000  0.000  0.000  0.000  0.000  0.000  0.000  0.000  0.000  0.000  0.000
   27  0.000  0.000  0.000  0.000  0.000  0.000  0.000  0.000  0.000  0.000  0.000  0.000  0.000  0.000  0.000  0.000  0.000
   28  0.000  0.004  0.004  0.011  0.000  0.000  0.000  0.000  0.000  0.000  0.000  0.000  0.000  0.000  0.000  0.000  0.018
   29  0.000  0.000  0.002  0.000  0.000  0.000  0.000  0.000  0.000  0.000  0.000  0.000  0.000  0.000  0.000  0.000  0.002
   30  0.000  0.000  0.002  0.000  0.000  0.000  0.000  0.000  0.000  0.000  0.000  0.000  0.000  0.000  0.000  0.000  0.002
   31  0.000  0.000  0.003  0.013  0.000  0.000  0.000  0.000  0.000  0.000  0.000  0.000  0.000  0.000  0.000  0.000  0.017
   32  0.000  0.000  0.000  0.000  0.000  0.000  0.000  0.000  0.000  0.000  0.000  0.000  0.000  0.000  0.000  0.000  0.000
   33  0.000  0.000  0.000  0.000  0.000  0.000  0.000  0.000  0.000  0.000  0.000  0.000  0.000  0.000  0.000  0.000  0.000
   34  0.000  0.001  0.001  0.004  0.000  0.000  0.000  0.000  0.000  0.000  0.000  0.000  0.000  0.000  0.000  0.000  0.006
   35  0.000  0.000  0.000  0.000  0.000  0.000  0.000  0.000  0.000  0.000  0.000  0.000  0.000  0.000  0.000  0.000  0.000
   36  0.000  0.000  0.000  0.000  0.000  0.000  0.000  0.000  0.000  0.000  0.000  0.000  0.000  0.000  0.000  0.000  0.001
   37  0.000  0.000  0.000  0.000  0.000  0.000  0.000  0.000  0.000  0.000  0.000  0.000  0.000  0.000  0.000  0.000  0.000
   38  0.000  0.000  0.000  0.000  0.000  0.000  0.000  0.001  0.000  0.000  0.000  0.000  0.000  0.000  0.000  0.000  0.001
   39  0.000  0.000  0.000  0.000  0.000  0.000  0.000  0.000  0.000  0.000  0.000  0.000  0.000  0.000  0.000  0.000  0.000
   40  0.000  0.000  0.000  0.000  0.000  0.000  0.000  0.000  0.000  0.000  0.000  0.000  0.000  0.000  0.000  0.000  0.000
   41  0.000  0.000  0.000  0.000  0.000  0.000  0.000  0.000  0.000  0.000  0.000  0.000  0.000  0.000  0.000  0.000  0.000
   42  0.000  0.000  0.000  0.000  0.000  0.000  0.000  0.000  0.000  0.000  0.000  0.000  0.000  0.000  0.000  0.000  0.000
   43  0.000  0.000  0.000  0.000  0.000  0.000  0.000  0.000  0.000  0.000  0.000  0.000  0.000  0.000  0.000  0.000  0.001
   44  0.000  0.000  0.000  0.000  0.000  0.000  0.000  0.000  0.000  0.000  0.000  0.000  0.000  0.000  0.000  0.000  0.000
   45  0.000  0.000  0.000  0.000  0.000  0.000  0.000  0.000  0.000  0.000  0.000  0.000  0.000  0.000  0.000  0.000  0.000
   46  0.000  0.000  0.000  0.000  0.000  0.000  0.000  0.000  0.000  0.000  0.000  0.000  0.000  0.000  0.000  0.000  0.001
   47  0.000  0.000  0.000  0.000  0.000  0.000  0.000  0.000  0.000  0.000  0.000  0.000  0.000  0.000  0.000  0.000  0.001
   48  0.000  0.000  0.000  0.000  0.000  0.000  0.000  0.000  0.000  0.000  0.000  0.000  0.000  0.000  0.000  0.000  0.000
   49  0.000  0.000  0.000  0.000  0.000  0.000  0.000  0.000  0.000  0.000  0.000  0.000  0.000  0.000  0.000  0.000  0.000
   50  0.000  0.000  0.000  0.000  0.001  0.003  0.000  0.005  0.000  0.000  0.000  0.000  0.000  0.000  0.000  0.000  0.010
   51  0.000  0.000  0.000  0.000  0.000  0.000  0.000  0.000  0.000  0.000  0.000  0.000  0.000  0.000  0.000  0.000  0.000
   52  0.000  0.000  0.000  0.000  0.000  0.000  0.000  0.000  0.000  0.000  0.000  0.000  0.000  0.000  0.000  0.000  0.000
   53  0.000  0.000  0.000  0.000  0.001  0.003  0.000  0.006  0.000  0.000  0.000  0.000  0.000  0.000  0.000  0.000  0.011
   54  0.000  0.000  0.000  0.000  0.000  0.000  0.000  0.000  0.000  0.000  0.000  0.000  0.000  0.000  0.000  0.000  0.000
   55  0.000  0.000  0.000  0.000  0.000  0.000  0.000  0.000  0.000  0.000  0.000  0.000  0.000  0.000  0.000  0.000  0.000
   56  0.054  0.002  0.000  0.000  0.059  0.027  0.003  0.148  0.043  0.000  0.000  0.000  0.000  0.000  0.000  0.000  0.337
   57  0.000  0.007  0.000  0.002  0.000  0.000  0.000  0.000  0.000  0.000  0.000  0.000  0.000  0.000  0.000  0.000  0.010
   58  0.052  0.002  0.000  0.000  0.056  0.026  0.003  0.141  0.038  0.000  0.000  0.000  0.000  0.000  0.000  0.000  0.318
   59  0.000  0.000  0.000  0.000  0.000  0.000  0.000  0.000  0.000  0.000  0.000  0.000  0.000  0.000  0.000  0.000  0.000
   60  0.000  0.000  0.000  0.000  0.000  0.000  0.000  0.000  0.000  0.000  0.000  0.000  0.000  0.000  0.000  0.000  0.000
tot    0.108  0.028  0.027  0.073  0.117  0.061  0.007  0.302  0.083  0.000  0.000  0.000  0.000  0.000  0.000  0.001  0.808
```

The filled states of r²SCAN, per eV and atom, summed from VASP's projections with a Gaussian of standard deviation 0.15 eV, and the two spectra in barns per eV and atom, are below. Rows with next to no filled states are left out.

| Binding energy (eV) | F s | F p | K s | K p | Zn s | Zn p | Zn d | Ag s | Ag p | Ag d | Au s | Au d | Tl s | Tl d | At 1.5 keV | At 6 keV |
| --- | --- | --- | --- | --- | --- | --- | --- | --- | --- | --- | --- | --- | --- | --- | --- | --- |
| -0.4 | 0.000 | 0.000 | 0.000 | 0.000 | 0.000 | 0.000 | 0.000 | 0.000 | 0.000 | 0.000 | 0.000 | 0.000 | 0.000 | 0.000 | 9 | 0.332 |
| -0.2 | 0.000 | 0.001 | 0.000 | 0.000 | 0.000 | 0.000 | 0.000 | 0.000 | 0.000 | 0.000 | 0.000 | 0.007 | 0.000 | 0.000 | 27 | 0.998 |
| 0.0 | 0.000 | 0.003 | 0.000 | 0.000 | 0.000 | 0.000 | 0.000 | 0.000 | 0.000 | 0.000 | 0.001 | 0.020 | 0.000 | 0.000 | 52 | 1.93 |
| 0.2 | 0.000 | 0.005 | 0.000 | 0.000 | 0.000 | 0.000 | 0.000 | 0.000 | 0.000 | 0.000 | 0.002 | 0.029 | 0.000 | 0.000 | 68.5 | 2.53 |
| 0.4 | 0.000 | 0.004 | 0.000 | 0.000 | 0.000 | 0.000 | 0.000 | 0.000 | 0.000 | 0.000 | 0.002 | 0.026 | 0.000 | 0.000 | 69 | 2.38 |
| 0.6 | 0.000 | 0.002 | 0.000 | 0.000 | 0.000 | 0.000 | 0.000 | 0.000 | 0.000 | 0.002 | 0.001 | 0.006 | 0.000 | 0.000 | 90.5 | 2.31 |
| 0.8 | 0.000 | 0.014 | 0.000 | 0.000 | 0.000 | 0.000 | 0.001 | 0.000 | 0.000 | 0.037 | 0.003 | 0.013 | 0.002 | 0.000 | 196 | 3.84 |
| 1.0 | 0.001 | 0.047 | 0.000 | 0.000 | 0.000 | 0.000 | 0.003 | 0.000 | 0.000 | 0.147 | 0.005 | 0.025 | 0.006 | 0.000 | 387 | 7.3 |
| 1.2 | 0.001 | 0.053 | 0.000 | 0.000 | 0.000 | 0.000 | 0.003 | 0.001 | 0.000 | 0.185 | 0.006 | 0.040 | 0.005 | 0.000 | 665 | 13.5 |
| 1.4 | 0.001 | 0.081 | 0.000 | 0.000 | 0.000 | 0.000 | 0.008 | 0.001 | 0.000 | 0.244 | 0.011 | 0.136 | 0.010 | 0.000 | 1120 | 24 |
| 1.6 | 0.002 | 0.142 | 0.000 | 0.000 | 0.001 | 0.001 | 0.020 | 0.002 | 0.000 | 0.488 | 0.010 | 0.251 | 0.021 | 0.000 | 1710 | 36.3 |
| 1.8 | 0.002 | 0.152 | 0.000 | 0.000 | 0.001 | 0.001 | 0.026 | 0.001 | 0.000 | 0.726 | 0.003 | 0.295 | 0.016 | 0.000 | 2120 | 43.7 |
| 2.0 | 0.001 | 0.123 | 0.000 | 0.000 | 0.001 | 0.001 | 0.020 | 0.001 | 0.000 | 0.684 | 0.001 | 0.272 | 0.013 | 0.000 | 2100 | 42.8 |
| 2.2 | 0.001 | 0.103 | 0.000 | 0.000 | 0.001 | 0.001 | 0.017 | 0.001 | 0.000 | 0.514 | 0.001 | 0.213 | 0.021 | 0.000 | 1760 | 35.9 |
| 2.4 | 0.001 | 0.095 | 0.000 | 0.000 | 0.000 | 0.000 | 0.032 | 0.001 | 0.000 | 0.352 | 0.001 | 0.162 | 0.013 | 0.000 | 1380 | 27.5 |
| 2.6 | 0.000 | 0.158 | 0.000 | 0.000 | 0.000 | 0.000 | 0.111 | 0.000 | 0.000 | 0.252 | 0.001 | 0.114 | 0.003 | 0.000 | 1120 | 20.3 |
| 2.8 | 0.001 | 0.298 | 0.000 | 0.000 | 0.000 | 0.001 | 0.254 | 0.000 | 0.001 | 0.220 | 0.000 | 0.067 | 0.001 | 0.000 | 990 | 15.3 |
| 3.0 | 0.002 | 0.361 | 0.000 | 0.000 | 0.001 | 0.002 | 0.325 | 0.001 | 0.001 | 0.190 | 0.002 | 0.043 | 0.002 | 0.001 | 886 | 12 |
| 3.2 | 0.003 | 0.292 | 0.000 | 0.000 | 0.001 | 0.002 | 0.275 | 0.001 | 0.001 | 0.125 | 0.003 | 0.039 | 0.003 | 0.001 | 730 | 9.45 |
| 3.4 | 0.003 | 0.228 | 0.000 | 0.000 | 0.001 | 0.002 | 0.221 | 0.001 | 0.001 | 0.059 | 0.002 | 0.028 | 0.002 | 0.001 | 570 | 7.55 |
| 3.6 | 0.002 | 0.290 | 0.000 | 0.000 | 0.001 | 0.002 | 0.192 | 0.001 | 0.001 | 0.028 | 0.004 | 0.038 | 0.001 | 0.001 | 487 | 6.63 |
| 3.8 | 0.002 | 0.532 | 0.000 | 0.000 | 0.001 | 0.002 | 0.215 | 0.001 | 0.001 | 0.027 | 0.003 | 0.034 | 0.001 | 0.002 | 487 | 6.2 |
| 4.0 | 0.001 | 0.682 | 0.000 | 0.000 | 0.001 | 0.002 | 0.233 | 0.001 | 0.002 | 0.037 | 0.002 | 0.018 | 0.001 | 0.002 | 528 | 5.83 |
| 4.2 | 0.002 | 0.758 | 0.000 | 0.000 | 0.001 | 0.005 | 0.287 | 0.001 | 0.002 | 0.042 | 0.002 | 0.014 | 0.001 | 0.002 | 606 | 5.87 |
| 4.4 | 0.002 | 0.815 | 0.000 | 0.001 | 0.002 | 0.010 | 0.410 | 0.002 | 0.004 | 0.046 | 0.002 | 0.013 | 0.001 | 0.002 | 700 | 6.32 |
| 4.6 | 0.003 | 0.736 | 0.000 | 0.001 | 0.003 | 0.013 | 0.482 | 0.004 | 0.004 | 0.048 | 0.002 | 0.013 | 0.001 | 0.002 | 755 | 6.61 |
| 4.8 | 0.002 | 0.542 | 0.000 | 0.001 | 0.004 | 0.011 | 0.463 | 0.004 | 0.002 | 0.038 | 0.001 | 0.013 | 0.002 | 0.001 | 761 | 6.51 |
| 5.0 | 0.002 | 0.401 | 0.000 | 0.001 | 0.005 | 0.010 | 0.528 | 0.003 | 0.001 | 0.023 | 0.000 | 0.011 | 0.005 | 0.001 | 777 | 6.39 |
| 5.2 | 0.002 | 0.380 | 0.000 | 0.001 | 0.006 | 0.011 | 0.619 | 0.002 | 0.001 | 0.017 | 0.000 | 0.011 | 0.006 | 0.001 | 826 | 6.59 |
| 5.4 | 0.002 | 0.427 | 0.000 | 0.001 | 0.006 | 0.013 | 0.655 | 0.002 | 0.002 | 0.018 | 0.000 | 0.012 | 0.005 | 0.001 | 880 | 7.04 |
| 5.6 | 0.002 | 0.509 | 0.000 | 0.001 | 0.005 | 0.017 | 0.706 | 0.003 | 0.003 | 0.023 | 0.000 | 0.016 | 0.005 | 0.001 | 879 | 7.32 |
| 5.8 | 0.002 | 0.522 | 0.000 | 0.001 | 0.006 | 0.018 | 0.554 | 0.004 | 0.003 | 0.022 | 0.001 | 0.018 | 0.005 | 0.001 | 771 | 6.82 |
| 6.0 | 0.002 | 0.412 | 0.000 | 0.001 | 0.005 | 0.015 | 0.335 | 0.003 | 0.002 | 0.015 | 0.000 | 0.012 | 0.006 | 0.001 | 613 | 5.74 |
| 6.2 | 0.002 | 0.382 | 0.000 | 0.001 | 0.007 | 0.014 | 0.303 | 0.002 | 0.001 | 0.010 | 0.000 | 0.007 | 0.006 | 0.001 | 526 | 4.99 |
| 6.4 | 0.003 | 0.415 | 0.000 | 0.001 | 0.008 | 0.014 | 0.340 | 0.002 | 0.001 | 0.010 | 0.001 | 0.008 | 0.005 | 0.001 | 541 | 5.01 |
| 6.6 | 0.003 | 0.450 | 0.000 | 0.001 | 0.011 | 0.012 | 0.405 | 0.001 | 0.002 | 0.009 | 0.001 | 0.009 | 0.004 | 0.001 | 620 | 5.62 |
| 6.8 | 0.003 | 0.569 | 0.000 | 0.001 | 0.018 | 0.012 | 0.545 | 0.003 | 0.002 | 0.011 | 0.001 | 0.012 | 0.005 | 0.001 | 688 | 6.34 |
| 7.0 | 0.003 | 0.553 | 0.000 | 0.001 | 0.021 | 0.010 | 0.503 | 0.004 | 0.002 | 0.009 | 0.001 | 0.011 | 0.009 | 0.001 | 650 | 6.41 |
| 7.2 | 0.002 | 0.404 | 0.000 | 0.000 | 0.020 | 0.008 | 0.315 | 0.003 | 0.001 | 0.005 | 0.002 | 0.010 | 0.010 | 0.001 | 509 | 5.86 |
| 7.4 | 0.001 | 0.304 | 0.000 | 0.000 | 0.024 | 0.006 | 0.163 | 0.002 | 0.000 | 0.002 | 0.004 | 0.018 | 0.006 | 0.001 | 363 | 5.33 |
| 7.6 | 0.001 | 0.283 | 0.000 | 0.000 | 0.027 | 0.006 | 0.101 | 0.000 | 0.000 | 0.001 | 0.007 | 0.025 | 0.002 | 0.000 | 254 | 4.6 |
| 7.8 | 0.001 | 0.172 | 0.000 | 0.000 | 0.020 | 0.004 | 0.058 | 0.000 | 0.000 | 0.001 | 0.003 | 0.011 | 0.001 | 0.000 | 164 | 3.21 |
| 8.0 | 0.001 | 0.087 | 0.000 | 0.000 | 0.013 | 0.002 | 0.036 | 0.000 | 0.000 | 0.000 | 0.001 | 0.002 | 0.000 | 0.000 | 91.1 | 1.72 |
| 8.2 | 0.000 | 0.042 | 0.000 | 0.000 | 0.007 | 0.000 | 0.019 | 0.000 | 0.000 | 0.000 | 0.000 | 0.000 | 0.000 | 0.000 | 43.7 | 0.757 |
| 8.4 | 0.000 | 0.008 | 0.000 | 0.000 | 0.001 | 0.000 | 0.004 | 0.000 | 0.000 | 0.000 | 0.000 | 0.000 | 0.000 | 0.000 | 16.7 | 0.271 |
| 8.6 | 0.000 | 0.000 | 0.000 | 0.000 | 0.000 | 0.000 | 0.000 | 0.000 | 0.000 | 0.000 | 0.000 | 0.000 | 0.000 | 0.000 | 4.39 | 0.0689 |
| 10.0 | 0.000 | 0.000 | 0.000 | 0.000 | 0.000 | 0.000 | 0.000 | 0.000 | 0.000 | 0.000 | 0.000 | 0.000 | 0.000 | 0.001 | 112 | 4.32 |
| 10.2 | 0.000 | 0.000 | 0.000 | 0.000 | 0.000 | 0.000 | 0.000 | 0.000 | 0.000 | 0.000 | 0.000 | 0.000 | 0.000 | 0.034 | 478 | 18.5 |
| 10.4 | 0.000 | 0.002 | 0.000 | 0.000 | 0.000 | 0.000 | 0.000 | 0.000 | 0.000 | 0.000 | 0.000 | 0.000 | 0.000 | 0.340 | 1140 | 44.2 |
| 10.6 | 0.000 | 0.004 | 0.000 | 0.000 | 0.000 | 0.000 | 0.000 | 0.000 | 0.000 | 0.000 | 0.000 | 0.000 | 0.000 | 0.693 | 1550 | 60 |
| 10.8 | 0.000 | 0.002 | 0.000 | 0.000 | 0.000 | 0.000 | 0.000 | 0.000 | 0.000 | 0.000 | 0.000 | 0.000 | 0.000 | 0.366 | 1240 | 48 |
| 11.0 | 0.000 | 0.000 | 0.000 | 0.000 | 0.000 | 0.000 | 0.000 | 0.000 | 0.000 | 0.000 | 0.000 | 0.000 | 0.000 | 0.113 | 622 | 24.1 |
| 11.2 | 0.000 | 0.000 | 0.000 | 0.000 | 0.000 | 0.000 | 0.000 | 0.000 | 0.000 | 0.000 | 0.000 | 0.000 | 0.000 | 0.020 | 210 | 8.13 |
| 11.4 | 0.000 | 0.000 | 0.000 | 0.000 | 0.000 | 0.000 | 0.000 | 0.000 | 0.000 | 0.000 | 0.000 | 0.000 | 0.000 | 0.001 | 48.5 | 1.88 |
| 12.0 | 0.000 | 0.000 | 0.000 | 0.003 | 0.000 | 0.000 | 0.000 | 0.000 | 0.000 | 0.000 | 0.000 | 0.000 | 0.000 | 0.000 | 23.1 | 0.272 |
| 12.2 | 0.000 | 0.001 | 0.000 | 0.056 | 0.000 | 0.000 | 0.000 | 0.000 | 0.000 | 0.000 | 0.000 | 0.000 | 0.000 | 0.000 | 68.4 | 0.805 |
| 12.4 | 0.001 | 0.002 | 0.000 | 0.211 | 0.000 | 0.000 | 0.000 | 0.000 | 0.000 | 0.000 | 0.000 | 0.000 | 0.000 | 0.000 | 112 | 1.32 |
| 12.6 | 0.000 | 0.002 | 0.000 | 0.158 | 0.000 | 0.000 | 0.000 | 0.000 | 0.000 | 0.000 | 0.000 | 0.000 | 0.000 | 0.000 | 101 | 1.18 |
| 12.8 | 0.000 | 0.000 | 0.000 | 0.024 | 0.000 | 0.000 | 0.000 | 0.000 | 0.000 | 0.000 | 0.000 | 0.000 | 0.000 | 0.000 | 50 | 0.588 |
| 13.0 | 0.000 | 0.000 | 0.000 | 0.001 | 0.000 | 0.000 | 0.000 | 0.000 | 0.000 | 0.000 | 0.000 | 0.000 | 0.000 | 0.000 | 13.7 | 0.161 |
| 23.6 | 0.001 | 0.000 | 0.000 | 0.000 | 0.000 | 0.000 | 0.000 | 0.000 | 0.000 | 0.000 | 0.000 | 0.000 | 0.000 | 0.000 | 59.4 | 1.26 |
| 23.8 | 0.040 | 0.000 | 0.000 | 0.000 | 0.000 | 0.000 | 0.000 | 0.000 | 0.000 | 0.000 | 0.000 | 0.000 | 0.000 | 0.000 | 263 | 5.58 |
| 24.0 | 0.388 | 0.000 | 0.000 | 0.000 | 0.001 | 0.002 | 0.002 | 0.000 | 0.000 | 0.001 | 0.000 | 0.000 | 0.000 | 0.000 | 678 | 14.4 |
| 24.2 | 0.931 | 0.001 | 0.000 | 0.000 | 0.001 | 0.005 | 0.006 | 0.000 | 0.001 | 0.001 | 0.000 | 0.000 | 0.000 | 0.000 | 1060 | 22.4 |
| 24.4 | 0.789 | 0.001 | 0.000 | 0.000 | 0.002 | 0.005 | 0.004 | 0.000 | 0.000 | 0.000 | 0.000 | 0.000 | 0.000 | 0.000 | 1100 | 23.4 |
| 24.6 | 0.425 | 0.000 | 0.000 | 0.000 | 0.002 | 0.002 | 0.003 | 0.000 | 0.000 | 0.000 | 0.000 | 0.000 | 0.000 | 0.000 | 1010 | 21.5 |
| 24.8 | 0.734 | 0.000 | 0.000 | 0.000 | 0.002 | 0.005 | 0.004 | 0.000 | 0.000 | 0.000 | 0.000 | 0.001 | 0.000 | 0.000 | 1080 | 23.2 |
| 25.0 | 0.926 | 0.000 | 0.000 | 0.000 | 0.004 | 0.006 | 0.004 | 0.000 | 0.000 | 0.000 | 0.001 | 0.002 | 0.000 | 0.000 | 1090 | 23.4 |
| 25.2 | 0.498 | 0.000 | 0.000 | 0.000 | 0.005 | 0.002 | 0.001 | 0.000 | 0.000 | 0.000 | 0.001 | 0.002 | 0.000 | 0.000 | 791 | 17 |
| 25.4 | 0.166 | 0.000 | 0.000 | 0.000 | 0.002 | 0.001 | 0.000 | 0.000 | 0.000 | 0.000 | 0.000 | 0.001 | 0.000 | 0.000 | 390 | 8.44 |
| 25.6 | 0.019 | 0.000 | 0.000 | 0.000 | 0.000 | 0.000 | 0.000 | 0.000 | 0.000 | 0.000 | 0.000 | 0.000 | 0.000 | 0.000 | 130 | 2.81 |
| 25.8 | 0.001 | 0.000 | 0.000 | 0.000 | 0.000 | 0.000 | 0.000 | 0.000 | 0.000 | 0.000 | 0.000 | 0.000 | 0.000 | 0.000 | 27.8 | 0.604 |
| 29.2 | 0.000 | 0.000 | 0.001 | 0.000 | 0.000 | 0.000 | 0.000 | 0.000 | 0.000 | 0.000 | 0.000 | 0.000 | 0.000 | 0.000 | 20.2 | 0.803 |
| 29.4 | 0.000 | 0.000 | 0.022 | 0.000 | 0.000 | 0.000 | 0.000 | 0.000 | 0.000 | 0.000 | 0.000 | 0.000 | 0.000 | 0.000 | 58.8 | 2.33 |
| 29.6 | 0.000 | 0.000 | 0.079 | 0.000 | 0.000 | 0.000 | 0.000 | 0.000 | 0.000 | 0.000 | 0.000 | 0.000 | 0.000 | 0.000 | 92.2 | 3.66 |
| 29.8 | 0.000 | 0.000 | 0.049 | 0.000 | 0.000 | 0.000 | 0.000 | 0.000 | 0.000 | 0.000 | 0.000 | 0.000 | 0.000 | 0.000 | 78.1 | 3.1 |
| 30.0 | 0.000 | 0.000 | 0.005 | 0.000 | 0.000 | 0.000 | 0.000 | 0.000 | 0.000 | 0.000 | 0.000 | 0.000 | 0.000 | 0.000 | 35.8 | 1.42 |

The peaks at 1.5 keV are below. A peak's place in LAK is the energy that has the same share of the electrons above it.

| Phase | Binding energy (eV) | In LAK (eV) | Height (b/eV per atom) | Made of |
| --- | --- | --- | --- | --- |
| F1-3 | 1.9 ± 0.1 | 2.0 | 2170 | Ag d 63%, Au d 34% |
| F1-3 | 5.5 ± <0.1 | 5.5 | 891 | Zn d 79% |
| F1-3 | 6.8 ± <0.1 | 6.8 | 688 | Zn d 75%, F p 11% |
| F1-3 | 10.6 ± 0.1 | 10.7 | 1550 | Tl d 100% |
| F1-3 | 24.9 ± 0.7 | 25.6 | 1120 | F s 99% |

### ZnF2, a competing phase

In r²SCAN, on a 9×6×6 mesh, the highest filled level is at 0.3371 eV. The settings and the last cycles are below, and then, as a sample of VASP's projections, those of the highest filled band at the first k-point. The atoms are 4 F, 2 Zn, in that order.

```
ENCUT = 500
ISMEAR = 0
SIGMA = 0.03
METAGGA = R2SCAN
LORBIT = 1
RWIGS = 0.85 1.22

       N       E                     dE             d eps       ncg     rms          rms(c)
DAV:   6    -0.457402577513E+02   -0.19327E-04   -0.70679E-06  3168   0.218E-01    0.762E-03
DAV:   7    -0.457402573490E+02    0.40225E-06   -0.23526E-06  3096   0.579E-02
   1 F= -.45740257E+02 E0= -.45740257E+02  d E =-.711374E-11

band    26 # energy    0.33705684 # occ.  1.99999998
ion      s     py     pz     px    dxy    dyz    dz2    dxz  x2-y2    tot
    1  0.000  0.052  0.000  0.052  0.000  0.000  0.000  0.000  0.000  0.104
    2  0.000  0.052  0.000  0.052  0.000  0.000  0.000  0.000  0.000  0.104
    3  0.000  0.052  0.000  0.052  0.000  0.000  0.000  0.000  0.000  0.104
    4  0.000  0.052  0.000  0.052  0.000  0.000  0.000  0.000  0.000  0.104
    5  0.001  0.000  0.000  0.000  0.087  0.000  0.171  0.000  0.000  0.259
    6  0.001  0.000  0.000  0.000  0.087  0.000  0.171  0.000  0.000  0.259
tot    0.003  0.207  0.000  0.207  0.174  0.000  0.342  0.000  0.000  0.933
```

In LAK, on a 9×6×6 mesh, the highest filled level is at 0.4148 eV. The settings and the last cycles are below, and then, as a sample of VASP's projections, those of the highest filled band at the first k-point. The atoms are 4 F, 2 Zn, in that order.

```
ENCUT = 500
ISMEAR = 0
SIGMA = 0.03
METAGGA = LAK
LORBIT = 1
RWIGS = 0.85 1.22

       N       E                     dE             d eps       ncg     rms          rms(c)
DAV:   9     0.731666748297E+01    0.12919E-04   -0.61083E-06  2744   0.577E-02    0.144E-03
DAV:  10     0.731666888834E+01    0.14054E-05   -0.20759E-06  2608   0.335E-02
   1 F= 0.73166689E+01 E0= 0.73166689E+01  d E =-.673445E-37

band    26 # energy    0.41481513 # occ.  2.00000000
ion      s     py     pz     px    dxy    dyz    dz2    dxz  x2-y2    tot
    1  0.000  0.051  0.000  0.051  0.000  0.000  0.000  0.000  0.000  0.103
    2  0.000  0.051  0.000  0.051  0.000  0.000  0.000  0.000  0.000  0.103
    3  0.000  0.051  0.000  0.051  0.000  0.000  0.000  0.000  0.000  0.103
    4  0.000  0.051  0.000  0.051  0.000  0.000  0.000  0.000  0.000  0.103
    5  0.001  0.000  0.000  0.000  0.088  0.000  0.172  0.000  0.000  0.261
    6  0.001  0.000  0.000  0.000  0.088  0.000  0.172  0.000  0.000  0.261
tot    0.002  0.206  0.000  0.206  0.176  0.000  0.344  0.000  0.000  0.934
```

The filled states of r²SCAN, per eV and atom, summed from VASP's projections with a Gaussian of standard deviation 0.15 eV, and the two spectra in barns per eV and atom, are below. Rows with next to no filled states are left out.

| Binding energy (eV) | F s | F p | Zn s | Zn p | Zn d | At 1.5 keV | At 6 keV |
| --- | --- | --- | --- | --- | --- | --- | --- |
| -0.4 | 0.000 | 0.000 | 0.000 | 0.000 | 0.000 | 18.1 | 0.0907 |
| -0.2 | 0.000 | 0.017 | 0.000 | 0.000 | 0.017 | 78.9 | 0.396 |
| 0.0 | 0.000 | 0.143 | 0.000 | 0.000 | 0.143 | 210 | 1.06 |
| 0.2 | 0.001 | 0.336 | 0.001 | 0.002 | 0.335 | 369 | 1.87 |
| 0.4 | 0.002 | 0.430 | 0.001 | 0.003 | 0.428 | 468 | 2.41 |
| 0.6 | 0.002 | 0.403 | 0.001 | 0.005 | 0.406 | 467 | 2.46 |
| 0.8 | 0.003 | 0.281 | 0.002 | 0.005 | 0.294 | 418 | 2.27 |
| 1.0 | 0.004 | 0.246 | 0.003 | 0.006 | 0.267 | 421 | 2.37 |
| 1.2 | 0.005 | 0.416 | 0.004 | 0.008 | 0.377 | 524 | 2.94 |
| 1.4 | 0.004 | 0.877 | 0.004 | 0.007 | 0.516 | 668 | 3.67 |
| 1.6 | 0.004 | 1.196 | 0.004 | 0.007 | 0.609 | 744 | 4.03 |
| 1.8 | 0.004 | 0.904 | 0.003 | 0.007 | 0.497 | 721 | 3.92 |
| 2.0 | 0.005 | 0.692 | 0.003 | 0.009 | 0.479 | 687 | 3.8 |
| 2.2 | 0.006 | 0.529 | 0.005 | 0.013 | 0.544 | 710 | 3.98 |
| 2.4 | 0.004 | 0.365 | 0.006 | 0.015 | 0.572 | 835 | 4.63 |
| 2.6 | 0.002 | 0.298 | 0.007 | 0.017 | 0.852 | 1120 | 6.06 |
| 2.8 | 0.002 | 0.325 | 0.011 | 0.019 | 1.497 | 1440 | 7.64 |
| 3.0 | 0.002 | 0.317 | 0.010 | 0.016 | 1.482 | 1510 | 7.97 |
| 3.2 | 0.001 | 0.358 | 0.006 | 0.015 | 1.104 | 1350 | 7.13 |
| 3.4 | 0.001 | 0.504 | 0.006 | 0.022 | 0.969 | 1130 | 6.14 |
| 3.6 | 0.002 | 0.566 | 0.008 | 0.027 | 0.717 | 927 | 5.3 |
| 3.8 | 0.003 | 0.579 | 0.012 | 0.027 | 0.546 | 754 | 4.61 |
| 4.0 | 0.003 | 0.503 | 0.014 | 0.022 | 0.459 | 633 | 4.1 |
| 4.2 | 0.002 | 0.451 | 0.016 | 0.018 | 0.398 | 567 | 3.79 |
| 4.4 | 0.002 | 0.437 | 0.017 | 0.017 | 0.370 | 577 | 3.81 |
| 4.6 | 0.001 | 0.489 | 0.012 | 0.016 | 0.496 | 670 | 4.24 |
| 4.8 | 0.001 | 0.682 | 0.015 | 0.020 | 0.728 | 731 | 4.65 |
| 5.0 | 0.001 | 0.547 | 0.021 | 0.018 | 0.497 | 634 | 4.49 |
| 5.2 | 0.001 | 0.398 | 0.034 | 0.014 | 0.252 | 462 | 4.11 |
| 5.4 | 0.002 | 0.408 | 0.049 | 0.015 | 0.194 | 336 | 3.83 |
| 5.6 | 0.002 | 0.326 | 0.046 | 0.011 | 0.134 | 248 | 3.32 |
| 5.8 | 0.001 | 0.205 | 0.033 | 0.005 | 0.088 | 166 | 2.42 |
| 6.0 | 0.001 | 0.098 | 0.018 | 0.002 | 0.040 | 92.3 | 1.44 |
| 6.2 | 0.000 | 0.035 | 0.008 | 0.000 | 0.011 | 40.5 | 0.69 |
| 6.4 | 0.000 | 0.008 | 0.002 | 0.000 | 0.002 | 13.5 | 0.254 |
| 6.6 | 0.000 | 0.001 | 0.000 | 0.000 | 0.000 | 3.29 | 0.0672 |
| 21.8 | 0.001 | 0.000 | 0.000 | 0.000 | 0.000 | 116 | 2.44 |
| 22.0 | 0.069 | 0.000 | 0.000 | 0.000 | 0.001 | 525 | 11.1 |
| 22.2 | 0.787 | 0.000 | 0.001 | 0.006 | 0.009 | 1360 | 28.7 |
| 22.4 | 1.875 | 0.000 | 0.003 | 0.016 | 0.019 | 2080 | 44.1 |
| 22.6 | 1.495 | 0.000 | 0.008 | 0.015 | 0.010 | 2030 | 43.1 |
| 22.8 | 0.810 | 0.000 | 0.011 | 0.007 | 0.003 | 1370 | 29.3 |
| 23.0 | 0.333 | 0.000 | 0.007 | 0.002 | 0.001 | 697 | 15 |
| 23.2 | 0.083 | 0.000 | 0.002 | 0.000 | 0.000 | 269 | 5.8 |
| 23.4 | 0.008 | 0.000 | 0.000 | 0.000 | 0.000 | 74.8 | 1.62 |

The peaks at 1.5 keV are below. A peak's place in LAK is the energy that has the same share of the electrons above it.

| Phase | Binding energy (eV) | In LAK (eV) | Height (b/eV per atom) | Made of |
| --- | --- | --- | --- | --- |
| ZnF2 | 2.9 ± <0.1 | 2.9 | 1520 | Zn d 95% |
| ZnF2 | 4.8 ± <0.1 | 4.8 | 731 | Zn d 84%, F p 12% |
| ZnF2 | 22.5 ± 0.6 | 23.1 | 2160 | F s 99% |

### TlAg2F5, a competing phase

In r²SCAN, on a 5×4×3 mesh, the highest filled level is at 2.0690 eV. The settings and the last cycles are below, and then, as a sample of VASP's projections, those of the highest filled band at the first k-point. The atoms are 20 F, 8 Ag, 4 Tl, in that order.

```
ENCUT = 500
ISMEAR = 0
SIGMA = 0.03
METAGGA = R2SCAN
LORBIT = 1
RWIGS = 0.85 1.45 1.45

       N       E                     dE             d eps       ncg     rms          rms(c)
DAV:   6    -0.480173055364E+03   -0.10087E-03   -0.35408E-04  9128   0.124E-01    0.234E-02
DAV:   7    -0.480173065270E+03   -0.99055E-05   -0.33133E-05  4808   0.686E-02
   1 F= -.48017307E+03 E0= -.48017307E+03  d E =-.271003E-14

band   176 # energy    2.06903079 # occ.  2.00000000
ion      s     py     pz     px    dxy    dyz    dz2    dxz  x2-y2  fy3x2   fxyz   fyz2    fz3   fxz2   fzx2    fx3    tot
    1  0.000  0.033  0.000  0.000  0.000  0.000  0.000  0.000  0.000  0.000  0.000  0.000  0.000  0.000  0.000  0.000  0.033
    2  0.000  0.033  0.000  0.000  0.000  0.000  0.000  0.000  0.000  0.000  0.000  0.000  0.000  0.000  0.000  0.000  0.033
    3  0.000  0.033  0.000  0.000  0.000  0.000  0.000  0.000  0.000  0.000  0.000  0.000  0.000  0.000  0.000  0.000  0.033
    4  0.000  0.033  0.000  0.000  0.000  0.000  0.000  0.000  0.000  0.000  0.000  0.000  0.000  0.000  0.000  0.000  0.033
    5  0.000  0.000  0.000  0.000  0.000  0.000  0.000  0.000  0.000  0.000  0.000  0.000  0.000  0.000  0.000  0.000  0.000
    6  0.000  0.000  0.000  0.000  0.000  0.000  0.000  0.000  0.000  0.000  0.000  0.000  0.000  0.000  0.000  0.000  0.000
    7  0.000  0.000  0.000  0.000  0.000  0.000  0.000  0.000  0.000  0.000  0.000  0.000  0.000  0.000  0.000  0.000  0.000
    8  0.000  0.000  0.000  0.000  0.000  0.000  0.000  0.000  0.000  0.000  0.000  0.000  0.000  0.000  0.000  0.000  0.000
    9  0.000  0.000  0.000  0.000  0.000  0.000  0.000  0.000  0.000  0.000  0.000  0.000  0.000  0.000  0.000  0.000  0.000
   10  0.000  0.000  0.000  0.000  0.000  0.000  0.000  0.000  0.000  0.000  0.000  0.000  0.000  0.000  0.000  0.000  0.000
   11  0.000  0.000  0.000  0.000  0.000  0.000  0.000  0.000  0.000  0.000  0.000  0.000  0.000  0.000  0.000  0.000  0.000
   12  0.000  0.000  0.000  0.000  0.000  0.000  0.000  0.000  0.000  0.000  0.000  0.000  0.000  0.000  0.000  0.000  0.000
   13  0.000  0.010  0.000  0.000  0.000  0.000  0.000  0.000  0.000  0.000  0.000  0.000  0.000  0.000  0.000  0.000  0.010
   14  0.000  0.010  0.000  0.000  0.000  0.000  0.000  0.000  0.000  0.000  0.000  0.000  0.000  0.000  0.000  0.000  0.010
   15  0.000  0.010  0.000  0.000  0.000  0.000  0.000  0.000  0.000  0.000  0.000  0.000  0.000  0.000  0.000  0.000  0.010
   16  0.000  0.010  0.000  0.000  0.000  0.000  0.000  0.000  0.000  0.000  0.000  0.000  0.000  0.000  0.000  0.000  0.010
   17  0.000  0.002  0.000  0.000  0.000  0.000  0.000  0.000  0.000  0.000  0.000  0.000  0.000  0.000  0.000  0.000  0.002
   18  0.000  0.002  0.000  0.000  0.000  0.000  0.000  0.000  0.000  0.000  0.000  0.000  0.000  0.000  0.000  0.000  0.002
   19  0.000  0.002  0.000  0.000  0.000  0.000  0.000  0.000  0.000  0.000  0.000  0.000  0.000  0.000  0.000  0.000  0.002
   20  0.000  0.002  0.000  0.000  0.000  0.000  0.000  0.000  0.000  0.000  0.000  0.000  0.000  0.000  0.000  0.000  0.002
   21  0.000  0.000  0.000  0.000  0.082  0.007  0.001  0.006  0.000  0.000  0.000  0.000  0.000  0.000  0.000  0.000  0.096
   22  0.000  0.000  0.000  0.000  0.082  0.007  0.001  0.006  0.000  0.000  0.000  0.000  0.000  0.000  0.000  0.000  0.096
   23  0.000  0.000  0.000  0.000  0.082  0.007  0.001  0.006  0.000  0.000  0.000  0.000  0.000  0.000  0.000  0.000  0.096
   24  0.000  0.000  0.000  0.000  0.082  0.007  0.001  0.006  0.000  0.000  0.000  0.000  0.000  0.000  0.000  0.000  0.096
   25  0.000  0.000  0.000  0.000  0.082  0.007  0.001  0.006  0.000  0.000  0.000  0.000  0.000  0.000  0.000  0.000  0.096
   26  0.000  0.000  0.000  0.000  0.082  0.007  0.001  0.006  0.000  0.000  0.000  0.000  0.000  0.000  0.000  0.000  0.096
   27  0.000  0.000  0.000  0.000  0.082  0.007  0.001  0.006  0.000  0.000  0.000  0.000  0.000  0.000  0.000  0.000  0.096
   28  0.000  0.000  0.000  0.000  0.082  0.007  0.001  0.006  0.000  0.000  0.000  0.000  0.000  0.000  0.000  0.000  0.096
   29  0.000  0.000  0.000  0.000  0.000  0.000  0.000  0.000  0.000  0.000  0.000  0.000  0.000  0.000  0.000  0.000  0.000
   30  0.000  0.000  0.000  0.000  0.000  0.000  0.000  0.000  0.000  0.000  0.000  0.000  0.000  0.000  0.000  0.000  0.000
   31  0.000  0.000  0.000  0.000  0.000  0.000  0.000  0.000  0.000  0.000  0.000  0.000  0.000  0.000  0.000  0.000  0.000
   32  0.000  0.000  0.000  0.000  0.000  0.000  0.000  0.000  0.000  0.000  0.000  0.000  0.000  0.000  0.000  0.000  0.000
tot    0.000  0.182  0.000  0.000  0.655  0.056  0.006  0.051  0.002  0.000  0.000  0.001  0.000  0.000  0.000  0.000  0.953
```

In LAK, on a 5×4×3 mesh, the highest filled level is at 2.1793 eV. The settings and the last cycles are below, and then, as a sample of VASP's projections, those of the highest filled band at the first k-point. The atoms are 20 F, 8 Ag, 4 Tl, in that order.

```
ENCUT = 500
ISMEAR = 0
SIGMA = 0.03
METAGGA = LAK
LORBIT = 1
RWIGS = 0.85 1.45 1.45

       N       E                     dE             d eps       ncg     rms          rms(c)
DAV:   8     0.371990182224E+03   -0.44654E-04   -0.56642E-05  4920   0.487E-02    0.320E-03
DAV:   9     0.371990161648E+03   -0.20576E-04   -0.24020E-05  4552   0.377E-02
   1 F= 0.37199016E+03 E0= 0.37199016E+03  d E =-.227262E-14

band   176 # energy    2.17928890 # occ.  2.00000000
ion      s     py     pz     px    dxy    dyz    dz2    dxz  x2-y2  fy3x2   fxyz   fyz2    fz3   fxz2   fzx2    fx3    tot
    1  0.000  0.033  0.000  0.000  0.000  0.000  0.000  0.000  0.000  0.000  0.000  0.000  0.000  0.000  0.000  0.000  0.033
    2  0.000  0.033  0.000  0.000  0.000  0.000  0.000  0.000  0.000  0.000  0.000  0.000  0.000  0.000  0.000  0.000  0.033
    3  0.000  0.033  0.000  0.000  0.000  0.000  0.000  0.000  0.000  0.000  0.000  0.000  0.000  0.000  0.000  0.000  0.033
    4  0.000  0.033  0.000  0.000  0.000  0.000  0.000  0.000  0.000  0.000  0.000  0.000  0.000  0.000  0.000  0.000  0.033
    5  0.000  0.000  0.000  0.000  0.000  0.000  0.000  0.000  0.000  0.000  0.000  0.000  0.000  0.000  0.000  0.000  0.000
    6  0.000  0.000  0.000  0.000  0.000  0.000  0.000  0.000  0.000  0.000  0.000  0.000  0.000  0.000  0.000  0.000  0.000
    7  0.000  0.000  0.000  0.000  0.000  0.000  0.000  0.000  0.000  0.000  0.000  0.000  0.000  0.000  0.000  0.000  0.000
    8  0.000  0.000  0.000  0.000  0.000  0.000  0.000  0.000  0.000  0.000  0.000  0.000  0.000  0.000  0.000  0.000  0.000
    9  0.000  0.000  0.000  0.000  0.000  0.000  0.000  0.000  0.000  0.000  0.000  0.000  0.000  0.000  0.000  0.000  0.000
   10  0.000  0.000  0.000  0.000  0.000  0.000  0.000  0.000  0.000  0.000  0.000  0.000  0.000  0.000  0.000  0.000  0.000
   11  0.000  0.000  0.000  0.000  0.000  0.000  0.000  0.000  0.000  0.000  0.000  0.000  0.000  0.000  0.000  0.000  0.000
   12  0.000  0.000  0.000  0.000  0.000  0.000  0.000  0.000  0.000  0.000  0.000  0.000  0.000  0.000  0.000  0.000  0.000
   13  0.000  0.010  0.000  0.000  0.000  0.000  0.000  0.000  0.000  0.000  0.000  0.000  0.000  0.000  0.000  0.000  0.010
   14  0.000  0.010  0.000  0.000  0.000  0.000  0.000  0.000  0.000  0.000  0.000  0.000  0.000  0.000  0.000  0.000  0.010
   15  0.000  0.010  0.000  0.000  0.000  0.000  0.000  0.000  0.000  0.000  0.000  0.000  0.000  0.000  0.000  0.000  0.010
   16  0.000  0.010  0.000  0.000  0.000  0.000  0.000  0.000  0.000  0.000  0.000  0.000  0.000  0.000  0.000  0.000  0.010
   17  0.000  0.002  0.000  0.000  0.000  0.000  0.000  0.000  0.000  0.000  0.000  0.000  0.000  0.000  0.000  0.000  0.002
   18  0.000  0.002  0.000  0.000  0.000  0.000  0.000  0.000  0.000  0.000  0.000  0.000  0.000  0.000  0.000  0.000  0.002
   19  0.000  0.002  0.000  0.000  0.000  0.000  0.000  0.000  0.000  0.000  0.000  0.000  0.000  0.000  0.000  0.000  0.002
   20  0.000  0.002  0.000  0.000  0.000  0.000  0.000  0.000  0.000  0.000  0.000  0.000  0.000  0.000  0.000  0.000  0.002
   21  0.000  0.000  0.000  0.000  0.082  0.007  0.001  0.006  0.000  0.000  0.000  0.000  0.000  0.000  0.000  0.000  0.096
   22  0.000  0.000  0.000  0.000  0.082  0.007  0.001  0.006  0.000  0.000  0.000  0.000  0.000  0.000  0.000  0.000  0.096
   23  0.000  0.000  0.000  0.000  0.082  0.007  0.001  0.006  0.000  0.000  0.000  0.000  0.000  0.000  0.000  0.000  0.096
   24  0.000  0.000  0.000  0.000  0.082  0.007  0.001  0.006  0.000  0.000  0.000  0.000  0.000  0.000  0.000  0.000  0.096
   25  0.000  0.000  0.000  0.000  0.082  0.007  0.001  0.006  0.000  0.000  0.000  0.000  0.000  0.000  0.000  0.000  0.096
   26  0.000  0.000  0.000  0.000  0.082  0.007  0.001  0.006  0.000  0.000  0.000  0.000  0.000  0.000  0.000  0.000  0.096
   27  0.000  0.000  0.000  0.000  0.082  0.007  0.001  0.006  0.000  0.000  0.000  0.000  0.000  0.000  0.000  0.000  0.096
   28  0.000  0.000  0.000  0.000  0.082  0.007  0.001  0.006  0.000  0.000  0.000  0.000  0.000  0.000  0.000  0.000  0.096
   29  0.000  0.000  0.000  0.000  0.000  0.000  0.000  0.000  0.000  0.000  0.000  0.000  0.000  0.000  0.000  0.000  0.000
   30  0.000  0.000  0.000  0.000  0.000  0.000  0.000  0.000  0.000  0.000  0.000  0.000  0.000  0.000  0.000  0.000  0.000
   31  0.000  0.000  0.000  0.000  0.000  0.000  0.000  0.000  0.000  0.000  0.000  0.000  0.000  0.000  0.000  0.000  0.000
   32  0.000  0.000  0.000  0.000  0.000  0.000  0.000  0.000  0.000  0.000  0.000  0.000  0.000  0.000  0.000  0.000  0.000
tot    0.000  0.181  0.000  0.000  0.656  0.056  0.005  0.050  0.002  0.001  0.000  0.001  0.000  0.000  0.000  0.000  0.952
```

The filled states of r²SCAN, per eV and atom, summed from VASP's projections with a Gaussian of standard deviation 0.15 eV, and the two spectra in barns per eV and atom, are below. Rows with next to no filled states are left out.

| Binding energy (eV) | F s | F p | Ag s | Ag p | Ag d | Tl s | Tl p | Tl d | Tl f | At 1.5 keV | At 6 keV |
| --- | --- | --- | --- | --- | --- | --- | --- | --- | --- | --- | --- |
| -0.4 | 0.000 | 0.001 | 0.000 | 0.000 | 0.003 | 0.000 | 0.000 | 0.000 | 0.000 | 121 | 1.41 |
| -0.2 | 0.000 | 0.016 | 0.000 | 0.000 | 0.073 | 0.000 | 0.000 | 0.000 | 0.000 | 510 | 5.92 |
| 0.0 | 0.000 | 0.102 | 0.001 | 0.000 | 0.497 | 0.000 | 0.000 | 0.000 | 0.000 | 1390 | 16.1 |
| 0.2 | 0.002 | 0.209 | 0.002 | 0.001 | 1.211 | 0.001 | 0.001 | 0.001 | 0.000 | 2650 | 30.9 |
| 0.4 | 0.003 | 0.242 | 0.002 | 0.001 | 1.906 | 0.001 | 0.001 | 0.003 | 0.000 | 3900 | 45.4 |
| 0.6 | 0.005 | 0.203 | 0.002 | 0.001 | 2.364 | 0.002 | 0.002 | 0.003 | 0.000 | 4600 | 53.7 |
| 0.8 | 0.006 | 0.137 | 0.002 | 0.001 | 2.292 | 0.003 | 0.002 | 0.003 | 0.000 | 4370 | 51 |
| 1.0 | 0.005 | 0.082 | 0.002 | 0.001 | 1.572 | 0.002 | 0.001 | 0.002 | 0.000 | 3210 | 37.6 |
| 1.2 | 0.002 | 0.032 | 0.001 | 0.000 | 0.622 | 0.001 | 0.000 | 0.001 | 0.000 | 1730 | 20.3 |
| 1.4 | 0.000 | 0.005 | 0.000 | 0.000 | 0.094 | 0.000 | 0.000 | 0.000 | 0.000 | 642 | 7.52 |
| 1.6 | 0.000 | 0.000 | 0.000 | 0.000 | 0.004 | 0.000 | 0.000 | 0.000 | 0.000 | 153 | 1.8 |
| 2.4 | 0.000 | 0.004 | 0.000 | 0.000 | 0.000 | 0.000 | 0.000 | 0.000 | 0.000 | 38.8 | 0.992 |
| 2.6 | 0.000 | 0.098 | 0.000 | 0.000 | 0.005 | 0.000 | 0.000 | 0.010 | 0.001 | 141 | 3.53 |
| 2.8 | 0.000 | 0.574 | 0.001 | 0.001 | 0.030 | 0.001 | 0.001 | 0.055 | 0.004 | 306 | 7.41 |
| 3.0 | 0.000 | 0.948 | 0.001 | 0.003 | 0.055 | 0.001 | 0.002 | 0.075 | 0.007 | 442 | 9.89 |
| 3.2 | 0.001 | 0.979 | 0.001 | 0.004 | 0.080 | 0.001 | 0.004 | 0.044 | 0.005 | 505 | 9.88 |
| 3.4 | 0.001 | 1.158 | 0.002 | 0.007 | 0.117 | 0.001 | 0.007 | 0.031 | 0.006 | 545 | 9.31 |
| 3.6 | 0.001 | 1.202 | 0.003 | 0.010 | 0.140 | 0.001 | 0.008 | 0.028 | 0.006 | 576 | 9.18 |
| 3.8 | 0.001 | 1.146 | 0.005 | 0.012 | 0.149 | 0.001 | 0.008 | 0.025 | 0.005 | 571 | 9.02 |
| 4.0 | 0.001 | 1.006 | 0.007 | 0.015 | 0.127 | 0.001 | 0.008 | 0.023 | 0.005 | 518 | 8.54 |
| 4.2 | 0.002 | 0.854 | 0.010 | 0.016 | 0.089 | 0.001 | 0.009 | 0.023 | 0.004 | 441 | 7.93 |
| 4.4 | 0.002 | 0.760 | 0.017 | 0.014 | 0.060 | 0.002 | 0.013 | 0.024 | 0.004 | 368 | 7.39 |
| 4.6 | 0.002 | 0.613 | 0.021 | 0.009 | 0.042 | 0.001 | 0.015 | 0.021 | 0.003 | 308 | 6.85 |
| 4.8 | 0.002 | 0.498 | 0.019 | 0.005 | 0.035 | 0.001 | 0.021 | 0.016 | 0.002 | 272 | 6.5 |
| 5.0 | 0.003 | 0.560 | 0.014 | 0.006 | 0.038 | 0.001 | 0.036 | 0.014 | 0.002 | 260 | 6.45 |
| 5.2 | 0.003 | 0.598 | 0.012 | 0.006 | 0.037 | 0.002 | 0.046 | 0.014 | 0.002 | 233 | 5.92 |
| 5.4 | 0.002 | 0.381 | 0.007 | 0.003 | 0.024 | 0.001 | 0.032 | 0.008 | 0.001 | 162 | 4.18 |
| 5.6 | 0.000 | 0.092 | 0.001 | 0.001 | 0.006 | 0.000 | 0.008 | 0.002 | 0.000 | 77.3 | 2.01 |
| 5.8 | 0.000 | 0.008 | 0.000 | 0.000 | 0.001 | 0.000 | 0.001 | 0.000 | 0.000 | 24 | 0.64 |
| 6.2 | 0.000 | 0.005 | 0.000 | 0.000 | 0.000 | 0.003 | 0.000 | 0.000 | 0.000 | 18.6 | 0.931 |
| 6.4 | 0.003 | 0.048 | 0.000 | 0.000 | 0.001 | 0.027 | 0.000 | 0.002 | 0.000 | 46.1 | 2.35 |
| 6.6 | 0.006 | 0.113 | 0.001 | 0.000 | 0.002 | 0.063 | 0.000 | 0.003 | 0.000 | 73.8 | 3.82 |
| 6.8 | 0.005 | 0.107 | 0.001 | 0.000 | 0.002 | 0.062 | 0.000 | 0.002 | 0.000 | 84.9 | 4.49 |
| 7.0 | 0.004 | 0.108 | 0.000 | 0.000 | 0.002 | 0.066 | 0.000 | 0.001 | 0.000 | 82.4 | 4.46 |
| 7.2 | 0.003 | 0.106 | 0.000 | 0.000 | 0.002 | 0.066 | 0.000 | 0.001 | 0.000 | 68.8 | 3.78 |
| 7.4 | 0.002 | 0.050 | 0.000 | 0.000 | 0.001 | 0.032 | 0.000 | 0.001 | 0.000 | 42.9 | 2.37 |
| 7.6 | 0.000 | 0.007 | 0.000 | 0.000 | 0.000 | 0.004 | 0.000 | 0.000 | 0.000 | 17.4 | 0.966 |
| 10.0 | 0.000 | 0.000 | 0.000 | 0.000 | 0.000 | 0.000 | 0.000 | 0.006 | 0.000 | 322 | 12.4 |
| 10.2 | 0.002 | 0.003 | 0.000 | 0.000 | 0.000 | 0.000 | 0.000 | 0.128 | 0.000 | 1300 | 50.2 |
| 10.4 | 0.007 | 0.021 | 0.000 | 0.000 | 0.000 | 0.000 | 0.000 | 0.814 | 0.000 | 3240 | 125 |
| 10.6 | 0.014 | 0.064 | 0.000 | 0.000 | 0.000 | 0.000 | 0.000 | 1.962 | 0.000 | 5050 | 195 |
| 10.8 | 0.012 | 0.081 | 0.000 | 0.000 | 0.000 | 0.000 | 0.000 | 1.838 | 0.000 | 4940 | 191 |
| 11.0 | 0.004 | 0.042 | 0.000 | 0.000 | 0.000 | 0.000 | 0.000 | 0.745 | 0.000 | 3080 | 119 |
| 11.2 | 0.000 | 0.009 | 0.000 | 0.000 | 0.000 | 0.000 | 0.000 | 0.134 | 0.000 | 1230 | 47.4 |
| 11.4 | 0.000 | 0.001 | 0.000 | 0.000 | 0.000 | 0.000 | 0.000 | 0.008 | 0.000 | 312 | 12.1 |
| 22.8 | 0.003 | 0.000 | 0.000 | 0.000 | 0.000 | 0.000 | 0.000 | 0.000 | 0.000 | 126 | 2.74 |
| 23.0 | 0.108 | 0.000 | 0.000 | 0.000 | 0.000 | 0.000 | 0.000 | 0.001 | 0.000 | 496 | 10.8 |
| 23.2 | 0.750 | 0.001 | 0.000 | 0.001 | 0.001 | 0.001 | 0.003 | 0.007 | 0.002 | 1160 | 25.2 |
| 23.4 | 1.388 | 0.001 | 0.001 | 0.002 | 0.002 | 0.002 | 0.006 | 0.014 | 0.003 | 1710 | 37.2 |
| 23.6 | 1.214 | 0.001 | 0.001 | 0.002 | 0.001 | 0.002 | 0.006 | 0.012 | 0.002 | 1740 | 38.1 |
| 23.8 | 0.893 | 0.000 | 0.001 | 0.001 | 0.000 | 0.003 | 0.006 | 0.007 | 0.002 | 1370 | 30 |
| 24.0 | 0.542 | 0.000 | 0.001 | 0.000 | 0.000 | 0.006 | 0.003 | 0.002 | 0.001 | 872 | 19.1 |
| 24.2 | 0.192 | 0.000 | 0.000 | 0.000 | 0.000 | 0.004 | 0.001 | 0.001 | 0.000 | 425 | 9.33 |
| 24.4 | 0.020 | 0.000 | 0.000 | 0.000 | 0.000 | 0.000 | 0.000 | 0.000 | 0.000 | 144 | 3.16 |

The peaks at 1.5 keV are below. A peak's place in LAK is the energy that has the same share of the electrons above it.

| Phase | Binding energy (eV) | In LAK (eV) | Height (b/eV per atom) | Made of |
| --- | --- | --- | --- | --- |
| TlAg2F5 | 0.7 ± <0.1 | 0.7 | 4620 | Ag d 99% |
| TlAg2F5 | 3.7 ± <0.1 | 3.7 | 580 | Ag d 51%, F p 29%, Tl d 16% |
| TlAg2F5 | 10.7 ± 0.1 | 10.8 | 5290 | Tl d 100% |
| TlAg2F5 | 23.5 ± 0.6 | 24.1 | 1790 | F s 97% |

### ZnAgF3, a competing phase

In r²SCAN, on a 6×7×6 mesh, the highest filled level is at 1.9078 eV. The settings and the last cycles are below, and then, as a sample of VASP's projections, those of the highest filled band at the first k-point. The atoms are 6 F, 2 Zn, 2 Ag, in that order.

```
ENCUT = 500
ISMEAR = 0
SIGMA = 0.03
METAGGA = R2SCAN
LORBIT = 1
RWIGS = 0.85 1.22 1.45

       N       E                     dE             d eps       ncg     rms          rms(c)
DAV:   6    -0.952265176548E+02   -0.36170E-05   -0.16971E-04 21568   0.280E-01    0.135E-02
DAV:   7    -0.952265107040E+02    0.69508E-05   -0.11089E-05 11408   0.123E-01
   1 F= -.95226511E+02 E0= -.95226511E+02  d E =-.569615E-13

band    52 # energy    1.64416535 # occ.  2.00000000
ion      s     py     pz     px    dxy    dyz    dz2    dxz  x2-y2  fy3x2   fxyz   fyz2    fz3   fxz2   fzx2    fx3    tot
    1  0.000  0.000  0.038  0.001  0.000  0.000  0.000  0.000  0.000  0.000  0.000  0.000  0.000  0.000  0.000  0.000  0.039
    2  0.000  0.000  0.038  0.001  0.000  0.000  0.000  0.000  0.000  0.000  0.000  0.000  0.000  0.000  0.000  0.000  0.039
    3  0.000  0.000  0.000  0.000  0.000  0.000  0.000  0.000  0.000  0.000  0.000  0.000  0.000  0.000  0.000  0.000  0.000
    4  0.000  0.000  0.038  0.001  0.000  0.000  0.000  0.000  0.000  0.000  0.000  0.000  0.000  0.000  0.000  0.000  0.039
    5  0.000  0.000  0.038  0.001  0.000  0.000  0.000  0.000  0.000  0.000  0.000  0.000  0.000  0.000  0.000  0.000  0.039
    6  0.000  0.000  0.000  0.000  0.000  0.000  0.000  0.000  0.000  0.000  0.000  0.000  0.000  0.000  0.000  0.000  0.000
    7  0.000  0.000  0.000  0.000  0.000  0.000  0.000  0.019  0.000  0.000  0.000  0.000  0.000  0.000  0.000  0.000  0.020
    8  0.000  0.000  0.000  0.000  0.000  0.000  0.000  0.019  0.000  0.000  0.000  0.000  0.000  0.000  0.000  0.000  0.020
    9  0.000  0.000  0.000  0.000  0.371  0.000  0.000  0.000  0.000  0.000  0.000  0.000  0.000  0.000  0.000  0.000  0.371
   10  0.000  0.000  0.000  0.000  0.371  0.000  0.000  0.000  0.000  0.000  0.000  0.000  0.000  0.000  0.000  0.000  0.371
tot    0.000  0.000  0.151  0.005  0.743  0.000  0.000  0.039  0.000  0.000  0.001  0.000  0.000  0.000  0.000  0.000  0.938
```

In LAK, on a 6×7×6 mesh, the highest filled level is at 1.9806 eV. The settings and the last cycles are below, and then, as a sample of VASP's projections, those of the highest filled band at the first k-point. The atoms are 6 F, 2 Zn, 2 Ag, in that order.

```
ENCUT = 500
ISMEAR = 0
SIGMA = 0.03
METAGGA = LAK
LORBIT = 1
RWIGS = 0.85 1.22 1.45

       N       E                     dE             d eps       ncg     rms          rms(c)
DAV:   7     0.571346545935E+02   -0.58743E-04   -0.32617E-05 14684   0.700E-02    0.477E-03
DAV:   8     0.571346482033E+02   -0.63902E-05   -0.13155E-05 11432   0.862E-02
   1 F= 0.57134648E+02 E0= 0.57134648E+02  d E =-.488053E-39

band    52 # energy    1.71891592 # occ.  2.00000000
ion      s     py     pz     px    dxy    dyz    dz2    dxz  x2-y2  fy3x2   fxyz   fyz2    fz3   fxz2   fzx2    fx3    tot
    1  0.000  0.000  0.039  0.001  0.000  0.000  0.000  0.000  0.000  0.000  0.000  0.000  0.000  0.000  0.000  0.000  0.040
    2  0.000  0.000  0.039  0.001  0.000  0.000  0.000  0.000  0.000  0.000  0.000  0.000  0.000  0.000  0.000  0.000  0.040
    3  0.000  0.000  0.000  0.000  0.000  0.000  0.000  0.000  0.000  0.000  0.000  0.000  0.000  0.000  0.000  0.000  0.000
    4  0.000  0.000  0.039  0.001  0.000  0.000  0.000  0.000  0.000  0.000  0.000  0.000  0.000  0.000  0.000  0.000  0.040
    5  0.000  0.000  0.039  0.001  0.000  0.000  0.000  0.000  0.000  0.000  0.000  0.000  0.000  0.000  0.000  0.000  0.040
    6  0.000  0.000  0.000  0.000  0.000  0.000  0.000  0.000  0.000  0.000  0.000  0.000  0.000  0.000  0.000  0.000  0.000
    7  0.000  0.000  0.000  0.000  0.001  0.000  0.000  0.022  0.000  0.000  0.000  0.000  0.000  0.000  0.000  0.000  0.023
    8  0.000  0.000  0.000  0.000  0.001  0.000  0.000  0.022  0.000  0.000  0.000  0.000  0.000  0.000  0.000  0.000  0.023
    9  0.000  0.000  0.000  0.000  0.366  0.000  0.000  0.000  0.000  0.000  0.000  0.000  0.000  0.000  0.000  0.000  0.366
   10  0.000  0.000  0.000  0.000  0.366  0.000  0.000  0.000  0.000  0.000  0.000  0.000  0.000  0.000  0.000  0.000  0.366
tot    0.000  0.000  0.156  0.003  0.733  0.000  0.000  0.045  0.000  0.000  0.001  0.000  0.000  0.000  0.000  0.000  0.938
```

The filled states of r²SCAN, per eV and atom, summed from VASP's projections with a Gaussian of standard deviation 0.15 eV, and the two spectra in barns per eV and atom, are below. Rows with next to no filled states are left out.

| Binding energy (eV) | F s | F p | Zn s | Zn p | Zn d | Zn f | Ag s | Ag p | Ag d | At 1.5 keV | At 6 keV |
| --- | --- | --- | --- | --- | --- | --- | --- | --- | --- | --- | --- |
| -0.4 | 0.000 | 0.001 | 0.000 | 0.000 | 0.000 | 0.000 | 0.000 | 0.000 | 0.005 | 273 | 3.15 |
| -0.2 | 0.000 | 0.028 | 0.000 | 0.000 | 0.001 | 0.000 | 0.000 | 0.000 | 0.163 | 1110 | 12.8 |
| 0.0 | 0.001 | 0.185 | 0.001 | 0.001 | 0.008 | 0.000 | 0.001 | 0.002 | 1.157 | 2740 | 31.6 |
| 0.2 | 0.003 | 0.350 | 0.001 | 0.001 | 0.026 | 0.000 | 0.003 | 0.005 | 2.509 | 4240 | 48.9 |
| 0.4 | 0.004 | 0.252 | 0.001 | 0.001 | 0.033 | 0.000 | 0.003 | 0.004 | 2.362 | 4380 | 50.4 |
| 0.6 | 0.003 | 0.115 | 0.000 | 0.001 | 0.038 | 0.000 | 0.001 | 0.001 | 1.471 | 3220 | 36.8 |
| 0.8 | 0.001 | 0.106 | 0.000 | 0.001 | 0.092 | 0.000 | 0.001 | 0.000 | 0.582 | 1780 | 19.9 |
| 1.0 | 0.001 | 0.132 | 0.000 | 0.002 | 0.142 | 0.000 | 0.000 | 0.000 | 0.109 | 796 | 8.21 |
| 1.2 | 0.001 | 0.144 | 0.001 | 0.003 | 0.164 | 0.000 | 0.000 | 0.000 | 0.027 | 381 | 3.23 |
| 1.4 | 0.002 | 0.143 | 0.002 | 0.004 | 0.167 | 0.000 | 0.000 | 0.000 | 0.019 | 273 | 1.93 |
| 1.6 | 0.002 | 0.144 | 0.002 | 0.004 | 0.173 | 0.001 | 0.000 | 0.000 | 0.016 | 255 | 1.73 |
| 1.8 | 0.003 | 0.144 | 0.003 | 0.004 | 0.173 | 0.001 | 0.000 | 0.001 | 0.015 | 256 | 1.73 |
| 2.0 | 0.002 | 0.138 | 0.002 | 0.004 | 0.160 | 0.001 | 0.000 | 0.000 | 0.017 | 279 | 1.9 |
| 2.2 | 0.003 | 0.200 | 0.002 | 0.004 | 0.203 | 0.001 | 0.001 | 0.001 | 0.026 | 357 | 2.45 |
| 2.4 | 0.003 | 0.349 | 0.001 | 0.003 | 0.276 | 0.001 | 0.001 | 0.001 | 0.043 | 522 | 3.6 |
| 2.6 | 0.002 | 0.681 | 0.001 | 0.003 | 0.405 | 0.002 | 0.002 | 0.004 | 0.074 | 789 | 5.47 |
| 2.8 | 0.002 | 1.113 | 0.002 | 0.005 | 0.703 | 0.004 | 0.005 | 0.007 | 0.130 | 1060 | 7.46 |
| 3.0 | 0.003 | 1.099 | 0.005 | 0.006 | 0.760 | 0.004 | 0.008 | 0.009 | 0.128 | 1160 | 8.31 |
| 3.2 | 0.004 | 0.916 | 0.009 | 0.006 | 0.630 | 0.004 | 0.009 | 0.009 | 0.102 | 1050 | 7.71 |
| 3.4 | 0.004 | 0.701 | 0.006 | 0.006 | 0.469 | 0.003 | 0.008 | 0.007 | 0.079 | 865 | 6.43 |
| 3.6 | 0.004 | 0.563 | 0.002 | 0.007 | 0.403 | 0.002 | 0.007 | 0.006 | 0.064 | 713 | 5.22 |
| 3.8 | 0.003 | 0.432 | 0.001 | 0.006 | 0.374 | 0.002 | 0.006 | 0.004 | 0.048 | 617 | 4.31 |
| 4.0 | 0.002 | 0.278 | 0.001 | 0.005 | 0.402 | 0.001 | 0.005 | 0.003 | 0.026 | 561 | 3.66 |
| 4.2 | 0.001 | 0.211 | 0.002 | 0.005 | 0.403 | 0.001 | 0.003 | 0.001 | 0.014 | 542 | 3.33 |
| 4.4 | 0.001 | 0.246 | 0.002 | 0.006 | 0.430 | 0.001 | 0.002 | 0.002 | 0.016 | 557 | 3.39 |
| 4.6 | 0.001 | 0.320 | 0.002 | 0.007 | 0.442 | 0.001 | 0.003 | 0.003 | 0.023 | 585 | 3.72 |
| 4.8 | 0.001 | 0.464 | 0.003 | 0.018 | 0.423 | 0.002 | 0.004 | 0.005 | 0.029 | 603 | 4.11 |
| 5.0 | 0.001 | 0.599 | 0.004 | 0.031 | 0.376 | 0.002 | 0.006 | 0.006 | 0.029 | 601 | 4.36 |
| 5.2 | 0.001 | 0.606 | 0.005 | 0.030 | 0.377 | 0.002 | 0.009 | 0.007 | 0.023 | 581 | 4.35 |
| 5.4 | 0.001 | 0.525 | 0.006 | 0.023 | 0.367 | 0.001 | 0.010 | 0.005 | 0.016 | 540 | 4.02 |
| 5.6 | 0.001 | 0.405 | 0.007 | 0.016 | 0.335 | 0.001 | 0.006 | 0.003 | 0.010 | 486 | 3.54 |
| 5.8 | 0.000 | 0.339 | 0.010 | 0.011 | 0.336 | 0.001 | 0.002 | 0.001 | 0.005 | 424 | 3.17 |
| 6.0 | 0.001 | 0.279 | 0.020 | 0.007 | 0.247 | 0.000 | 0.001 | 0.001 | 0.004 | 346 | 3.08 |
| 6.2 | 0.001 | 0.272 | 0.041 | 0.005 | 0.143 | 0.000 | 0.000 | 0.000 | 0.005 | 261 | 3.1 |
| 6.4 | 0.001 | 0.242 | 0.048 | 0.003 | 0.085 | 0.000 | 0.000 | 0.000 | 0.004 | 176 | 2.74 |
| 6.6 | 0.001 | 0.118 | 0.028 | 0.001 | 0.025 | 0.000 | 0.000 | 0.000 | 0.002 | 96 | 1.81 |
| 6.8 | 0.000 | 0.028 | 0.008 | 0.000 | 0.003 | 0.000 | 0.000 | 0.000 | 0.000 | 37.5 | 0.824 |
| 7.0 | 0.000 | 0.003 | 0.001 | 0.000 | 0.000 | 0.000 | 0.000 | 0.000 | 0.000 | 9.91 | 0.247 |
| 22.6 | 0.014 | 0.000 | 0.000 | 0.000 | 0.000 | 0.000 | 0.000 | 0.000 | 0.000 | 282 | 5.97 |
| 22.8 | 0.319 | 0.000 | 0.000 | 0.001 | 0.003 | 0.000 | 0.000 | 0.000 | 0.000 | 931 | 19.7 |
| 23.0 | 1.491 | 0.000 | 0.001 | 0.009 | 0.012 | 0.002 | 0.001 | 0.001 | 0.002 | 1770 | 37.6 |
| 23.2 | 1.752 | 0.000 | 0.004 | 0.012 | 0.009 | 0.003 | 0.001 | 0.002 | 0.002 | 2030 | 43.2 |
| 23.4 | 0.914 | 0.000 | 0.008 | 0.005 | 0.003 | 0.001 | 0.001 | 0.001 | 0.001 | 1500 | 31.9 |
| 23.6 | 0.360 | 0.000 | 0.006 | 0.001 | 0.001 | 0.000 | 0.001 | 0.001 | 0.000 | 765 | 16.4 |
| 23.8 | 0.067 | 0.000 | 0.001 | 0.000 | 0.000 | 0.000 | 0.000 | 0.000 | 0.000 | 279 | 6 |
| 24.0 | 0.004 | 0.000 | 0.000 | 0.000 | 0.000 | 0.000 | 0.000 | 0.000 | 0.000 | 69.5 | 1.5 |

The peaks at 1.5 keV are below. A peak's place in LAK is the energy that has the same share of the electrons above it.

| Phase | Binding energy (eV) | In LAK (eV) | Height (b/eV per atom) | Made of |
| --- | --- | --- | --- | --- |
| ZnAgF3 | 0.3 ± <0.1 | 0.3 | 4510 | Ag d 98% |
| ZnAgF3 | 3.0 ± <0.1 | 3.0 | 1160 | Zn d 63%, Ag d 22%, F p 13% |
| ZnAgF3 | 23.2 ± 0.6 | 23.8 | 2030 | F s 99% |

### KZnF3, a competing phase

In r²SCAN, on a 7×7×7 mesh, the highest filled level is at 1.1404 eV. The settings and the last cycles are below, and then, as a sample of VASP's projections, those of the highest filled band at the first k-point. The atoms are 3 F, 1 K, 1 Zn, in that order.

```
ENCUT = 500
ISMEAR = 0
SIGMA = 0.03
METAGGA = R2SCAN
LORBIT = 1
RWIGS = 0.85 1.45 1.22

       N       E                     dE             d eps       ncg     rms          rms(c)
DAV:   6    -0.408527872450E+02    0.24395E-04   -0.27330E-06  1440   0.407E-02    0.817E-03
DAV:   7    -0.408527858099E+02    0.14350E-05   -0.15468E-06  1056   0.198E-02
   1 F= -.40852786E+02 E0= -.40852786E+02  d E =-.973243E-17

band    21 # energy   -0.77443839 # occ.  2.00000000
ion      s     py     pz     px    dxy    dyz    dz2    dxz  x2-y2    tot
    1  0.000  0.000  0.217  0.000  0.000  0.000  0.000  0.000  0.000  0.217
    2  0.000  0.000  0.285  0.000  0.000  0.000  0.000  0.000  0.000  0.285
    3  0.000  0.000  0.285  0.000  0.000  0.000  0.000  0.000  0.000  0.285
    4  0.000  0.000  0.011  0.000  0.000  0.000  0.000  0.000  0.000  0.011
    5  0.000  0.000  0.004  0.000  0.000  0.000  0.000  0.000  0.000  0.004
tot    0.000  0.000  0.801  0.000  0.000  0.000  0.000  0.000  0.000  0.801
```

In LAK, on a 7×7×7 mesh, the highest filled level is at 1.1917 eV. The settings and the last cycles are below, and then, as a sample of VASP's projections, those of the highest filled band at the first k-point. The atoms are 3 F, 1 K, 1 Zn, in that order.

```
ENCUT = 500
ISMEAR = 0
SIGMA = 0.03
METAGGA = LAK
LORBIT = 1
RWIGS = 0.85 1.45 1.22

       N       E                     dE             d eps       ncg     rms          rms(c)
DAV:   7    -0.444315856006E+01   -0.11107E-04   -0.14452E-06  1104   0.339E-02    0.251E-03
DAV:   8    -0.444316162205E+01   -0.30620E-05   -0.36214E-07  1328   0.274E-02
   1 F= -.44431616E+01 E0= -.44431616E+01  d E =-.124256E-36

band    21 # energy   -0.74633568 # occ.  2.00000000
ion      s     py     pz     px    dxy    dyz    dz2    dxz  x2-y2    tot
    1  0.000  0.000  0.217  0.000  0.000  0.000  0.000  0.000  0.000  0.217
    2  0.000  0.000  0.284  0.000  0.000  0.000  0.000  0.000  0.000  0.284
    3  0.000  0.000  0.284  0.000  0.000  0.000  0.000  0.000  0.000  0.284
    4  0.000  0.000  0.011  0.000  0.000  0.000  0.000  0.000  0.000  0.011
    5  0.000  0.000  0.004  0.000  0.000  0.000  0.000  0.000  0.000  0.004
tot    0.000  0.000  0.800  0.000  0.000  0.000  0.000  0.000  0.000  0.800
```

The filled states of r²SCAN, per eV and atom, summed from VASP's projections with a Gaussian of standard deviation 0.15 eV, and the two spectra in barns per eV and atom, are below. Rows with next to no filled states are left out.

| Binding energy (eV) | F s | F p | K s | K p | K d | Zn s | Zn p | Zn d | At 1.5 keV | At 6 keV |
| --- | --- | --- | --- | --- | --- | --- | --- | --- | --- | --- |
| -0.4 | 0.000 | 0.003 | 0.000 | 0.000 | 0.000 | 0.000 | 0.000 | 0.003 | 23.6 | 0.118 |
| -0.2 | 0.000 | 0.044 | 0.000 | 0.000 | 0.000 | 0.000 | 0.000 | 0.043 | 65.6 | 0.33 |
| 0.0 | 0.000 | 0.116 | 0.000 | 0.000 | 0.000 | 0.000 | 0.001 | 0.114 | 115 | 0.591 |
| 0.2 | 0.001 | 0.109 | 0.000 | 0.000 | 0.000 | 0.000 | 0.002 | 0.111 | 153 | 0.809 |
| 0.4 | 0.001 | 0.149 | 0.000 | 0.000 | 0.000 | 0.001 | 0.004 | 0.156 | 179 | 0.977 |
| 0.6 | 0.001 | 0.147 | 0.000 | 0.000 | 0.000 | 0.001 | 0.004 | 0.152 | 190 | 1.07 |
| 0.8 | 0.002 | 0.148 | 0.000 | 0.000 | 0.000 | 0.002 | 0.005 | 0.155 | 184 | 1.09 |
| 1.0 | 0.002 | 0.111 | 0.000 | 0.000 | 0.000 | 0.004 | 0.003 | 0.120 | 172 | 1.07 |
| 1.2 | 0.002 | 0.117 | 0.000 | 0.000 | 0.000 | 0.003 | 0.003 | 0.105 | 200 | 1.24 |
| 1.4 | 0.002 | 0.331 | 0.000 | 0.001 | 0.000 | 0.004 | 0.005 | 0.163 | 329 | 1.91 |
| 1.6 | 0.003 | 1.037 | 0.000 | 0.003 | 0.003 | 0.004 | 0.007 | 0.343 | 571 | 3.15 |
| 1.8 | 0.002 | 1.660 | 0.001 | 0.009 | 0.006 | 0.002 | 0.005 | 0.606 | 827 | 4.48 |
| 2.0 | 0.003 | 1.730 | 0.002 | 0.013 | 0.008 | 0.005 | 0.004 | 0.768 | 924 | 5.08 |
| 2.2 | 0.005 | 1.377 | 0.002 | 0.013 | 0.007 | 0.009 | 0.005 | 0.549 | 798 | 4.56 |
| 2.4 | 0.005 | 0.844 | 0.002 | 0.011 | 0.003 | 0.006 | 0.007 | 0.307 | 585 | 3.47 |
| 2.6 | 0.006 | 0.508 | 0.002 | 0.008 | 0.002 | 0.002 | 0.008 | 0.286 | 428 | 2.55 |
| 2.8 | 0.004 | 0.240 | 0.002 | 0.003 | 0.001 | 0.001 | 0.005 | 0.260 | 326 | 1.88 |
| 3.0 | 0.002 | 0.060 | 0.001 | 0.001 | 0.000 | 0.000 | 0.001 | 0.154 | 277 | 1.49 |
| 3.2 | 0.000 | 0.025 | 0.000 | 0.000 | 0.000 | 0.000 | 0.001 | 0.224 | 352 | 1.78 |
| 3.4 | 0.000 | 0.092 | 0.000 | 0.001 | 0.000 | 0.001 | 0.004 | 0.509 | 541 | 2.71 |
| 3.6 | 0.000 | 0.195 | 0.000 | 0.003 | 0.001 | 0.001 | 0.006 | 0.665 | 739 | 3.75 |
| 3.8 | 0.000 | 0.339 | 0.001 | 0.007 | 0.002 | 0.002 | 0.008 | 0.817 | 856 | 4.44 |
| 4.0 | 0.000 | 0.509 | 0.001 | 0.012 | 0.003 | 0.001 | 0.022 | 0.737 | 843 | 4.57 |
| 4.2 | 0.001 | 0.532 | 0.002 | 0.013 | 0.002 | 0.003 | 0.027 | 0.543 | 730 | 4.23 |
| 4.4 | 0.001 | 0.564 | 0.002 | 0.008 | 0.002 | 0.008 | 0.035 | 0.453 | 573 | 3.61 |
| 4.6 | 0.001 | 0.404 | 0.001 | 0.004 | 0.001 | 0.008 | 0.031 | 0.245 | 405 | 2.71 |
| 4.8 | 0.000 | 0.140 | 0.000 | 0.001 | 0.000 | 0.003 | 0.009 | 0.117 | 317 | 2.13 |
| 5.0 | 0.001 | 0.271 | 0.000 | 0.001 | 0.000 | 0.008 | 0.011 | 0.314 | 349 | 2.38 |
| 5.2 | 0.001 | 0.333 | 0.000 | 0.001 | 0.000 | 0.018 | 0.011 | 0.350 | 373 | 2.82 |
| 5.4 | 0.001 | 0.247 | 0.000 | 0.001 | 0.000 | 0.026 | 0.005 | 0.212 | 314 | 2.94 |
| 5.6 | 0.001 | 0.237 | 0.000 | 0.000 | 0.000 | 0.041 | 0.003 | 0.133 | 224 | 2.79 |
| 5.8 | 0.001 | 0.179 | 0.000 | 0.000 | 0.000 | 0.040 | 0.002 | 0.063 | 140 | 2.29 |
| 6.0 | 0.000 | 0.084 | 0.000 | 0.000 | 0.000 | 0.022 | 0.001 | 0.016 | 71 | 1.45 |
| 6.2 | 0.000 | 0.024 | 0.000 | 0.000 | 0.000 | 0.007 | 0.000 | 0.002 | 27.1 | 0.667 |
| 6.4 | 0.000 | 0.004 | 0.000 | 0.000 | 0.000 | 0.001 | 0.000 | 0.000 | 7.54 | 0.218 |
| 10.2 | 0.000 | 0.000 | 0.000 | 0.006 | 0.000 | 0.000 | 0.000 | 0.000 | 142 | 1.66 |
| 10.4 | 0.000 | 0.001 | 0.000 | 0.225 | 0.000 | 0.000 | 0.000 | 0.000 | 545 | 6.39 |
| 10.6 | 0.003 | 0.007 | 0.000 | 1.714 | 0.000 | 0.000 | 0.000 | 0.001 | 1160 | 13.6 |
| 10.8 | 0.005 | 0.013 | 0.000 | 2.645 | 0.000 | 0.000 | 0.000 | 0.001 | 1370 | 16.1 |
| 11.0 | 0.002 | 0.005 | 0.000 | 0.861 | 0.000 | 0.000 | 0.000 | 0.000 | 897 | 10.5 |
| 11.2 | 0.000 | 0.000 | 0.000 | 0.060 | 0.000 | 0.000 | 0.000 | 0.000 | 327 | 3.83 |
| 11.4 | 0.000 | 0.000 | 0.000 | 0.001 | 0.000 | 0.000 | 0.000 | 0.000 | 66.2 | 0.776 |
| 21.8 | 0.019 | 0.000 | 0.000 | 0.000 | 0.000 | 0.000 | 0.000 | 0.000 | 312 | 6.6 |
| 22.0 | 0.375 | 0.000 | 0.000 | 0.000 | 0.000 | 0.000 | 0.002 | 0.004 | 990 | 20.9 |
| 22.2 | 1.576 | 0.000 | 0.000 | 0.001 | 0.000 | 0.001 | 0.010 | 0.013 | 1820 | 38.5 |
| 22.4 | 1.684 | 0.000 | 0.001 | 0.001 | 0.000 | 0.005 | 0.012 | 0.009 | 2020 | 42.8 |
| 22.6 | 0.891 | 0.000 | 0.001 | 0.001 | 0.000 | 0.009 | 0.005 | 0.002 | 1450 | 31 |
| 22.8 | 0.328 | 0.000 | 0.001 | 0.001 | 0.000 | 0.005 | 0.001 | 0.001 | 722 | 15.5 |
| 23.0 | 0.042 | 0.000 | 0.000 | 0.000 | 0.000 | 0.001 | 0.000 | 0.000 | 248 | 5.34 |
| 23.2 | 0.001 | 0.000 | 0.000 | 0.000 | 0.000 | 0.000 | 0.000 | 0.000 | 55.4 | 1.2 |
| 27.6 | 0.000 | 0.000 | 0.033 | 0.000 | 0.000 | 0.000 | 0.000 | 0.000 | 343 | 13.6 |
| 27.8 | 0.000 | 0.000 | 0.438 | 0.000 | 0.000 | 0.000 | 0.000 | 0.000 | 845 | 33.6 |
| 28.0 | 0.001 | 0.000 | 1.000 | 0.000 | 0.000 | 0.000 | 0.000 | 0.000 | 1130 | 44.7 |
| 28.2 | 0.000 | 0.000 | 0.390 | 0.000 | 0.000 | 0.000 | 0.000 | 0.000 | 811 | 32.2 |
| 28.4 | 0.000 | 0.000 | 0.026 | 0.000 | 0.000 | 0.000 | 0.000 | 0.000 | 316 | 12.6 |

The peaks at 1.5 keV are below. A peak's place in LAK is the energy that has the same share of the electrons above it.

| Phase | Binding energy (eV) | In LAK (eV) | Height (b/eV per atom) | Made of |
| --- | --- | --- | --- | --- |
| KZnF3 | 2.0 ± <0.1 | 2.0 | 924 | Zn d 73%, F p 24% |
| KZnF3 | 3.9 ± <0.1 | 3.9 | 866 | Zn d 90% |
| KZnF3 | 5.2 ± <0.1 | 5.2 | 373 | Zn d 82%, F p 11% |
| KZnF3 | 10.8 ± 0.2 | 11.0 | 1370 | K p 99% |
| KZnF3 | 22.3 ± 0.6 | 22.9 | 2030 | F s 99% |
| KZnF3 | 28.0 ± 0.5 | 28.5 | 1130 | K s 100% |

### AgAu3, a competing phase

In r²SCAN, on a 9×9×9 mesh, the Fermi level is at 8.0543 eV. The settings and the last cycles are below, and then, as a sample of VASP's projections, those of the highest filled band at the first k-point. The atoms are 1 Ag, 3 Au, in that order.

```
ENCUT = 500
ISMEAR = 0
SIGMA = 0.1
METAGGA = R2SCAN
LORBIT = 1
RWIGS = 1.45 1.36

       N       E                     dE             d eps       ncg     rms          rms(c)
DAV:   6    -0.169148790983E+03   -0.16707E-04   -0.11675E-05  2996   0.665E-02    0.617E-03
DAV:   7    -0.169148794387E+03   -0.34033E-05   -0.25457E-06  2111   0.323E-02
   1 F= -.16914879E+03 E0= -.16914684E+03  d E =-.390156E-02

band    37 # energy    6.29933568 # occ.  2.00000000
ion      s     py     pz     px    dxy    dyz    dz2    dxz  x2-y2  fy3x2   fxyz   fyz2    fz3   fxz2   fzx2    fx3    tot
    1  0.000  0.000  0.000  0.000  0.000  0.000  0.000  0.000  0.000  0.000  0.000  0.000  0.000  0.000  0.000  0.000  0.000
    2  0.000  0.000  0.000  0.000  0.103  0.000  0.000  0.372  0.000  0.000  0.000  0.000  0.000  0.000  0.000  0.000  0.475
    3  0.000  0.000  0.000  0.000  0.103  0.007  0.000  0.000  0.000  0.000  0.000  0.000  0.000  0.000  0.000  0.000  0.110
    4  0.000  0.000  0.000  0.000  0.000  0.007  0.000  0.372  0.000  0.000  0.000  0.000  0.000  0.000  0.000  0.000  0.380
tot    0.000  0.000  0.000  0.000  0.205  0.015  0.000  0.745  0.000  0.000  0.000  0.000  0.000  0.000  0.000  0.000  0.964
```

In LAK, on a 9×9×9 mesh, the Fermi level is at 8.5117 eV. The settings and the last cycles are below, and then, as a sample of VASP's projections, those of the highest filled band at the first k-point. The atoms are 1 Ag, 3 Au, in that order.

```
ENCUT = 500
ISMEAR = 0
SIGMA = 0.1
METAGGA = LAK
LORBIT = 1
RWIGS = 1.45 1.36

       N       E                     dE             d eps       ncg     rms          rms(c)
DAV:   6     0.198662704894E+03   -0.58795E-04   -0.15964E-04  5396   0.196E-01    0.256E-02
DAV:   7     0.198662707537E+03    0.26426E-05   -0.32275E-05  3768   0.854E-02
   1 F= 0.19866271E+03 E0= 0.19866546E+03  d E =-.551125E-02

band    37 # energy    6.60134311 # occ.  2.00000000
ion      s     py     pz     px    dxy    dyz    dz2    dxz  x2-y2  fy3x2   fxyz   fyz2    fz3   fxz2   fzx2    fx3    tot
    1  0.000  0.000  0.000  0.000  0.000  0.000  0.000  0.000  0.000  0.000  0.000  0.000  0.000  0.000  0.000  0.000  0.000
    2  0.000  0.000  0.000  0.000  0.465  0.000  0.000  0.015  0.000  0.000  0.000  0.000  0.000  0.000  0.000  0.000  0.480
    3  0.000  0.000  0.000  0.000  0.465  0.002  0.000  0.000  0.000  0.000  0.000  0.000  0.000  0.000  0.000  0.000  0.467
    4  0.000  0.000  0.000  0.000  0.000  0.002  0.000  0.015  0.000  0.000  0.000  0.000  0.000  0.000  0.000  0.000  0.017
tot    0.000  0.000  0.000  0.000  0.930  0.004  0.000  0.030  0.000  0.000  0.000  0.000  0.000  0.000  0.000  0.000  0.964
```

The filled states of r²SCAN, per eV and atom, summed from VASP's projections with a Gaussian of standard deviation 0.15 eV, and the two spectra in barns per eV and atom, are below. Rows with next to no filled states are left out.

| Binding energy (eV) | Ag s | Ag p | Ag d | Au s | Au p | Au d | Au f | At 1.5 keV | At 6 keV |
| --- | --- | --- | --- | --- | --- | --- | --- | --- | --- |
| -0.4 | 0.000 | 0.000 | 0.000 | 0.000 | 0.000 | 0.001 | 0.000 | 30.2 | 1.23 |
| -0.2 | 0.001 | 0.002 | 0.002 | 0.004 | 0.003 | 0.011 | 0.000 | 116 | 4.74 |
| 0.0 | 0.004 | 0.011 | 0.011 | 0.022 | 0.022 | 0.070 | 0.000 | 267 | 10.9 |
| 0.2 | 0.009 | 0.018 | 0.026 | 0.041 | 0.044 | 0.128 | 0.001 | 380 | 15.3 |
| 0.4 | 0.011 | 0.009 | 0.031 | 0.031 | 0.034 | 0.090 | 0.001 | 365 | 14.5 |
| 0.6 | 0.006 | 0.005 | 0.016 | 0.017 | 0.017 | 0.047 | 0.000 | 302 | 11.9 |
| 0.8 | 0.006 | 0.005 | 0.016 | 0.019 | 0.016 | 0.067 | 0.000 | 321 | 12.3 |
| 1.0 | 0.009 | 0.007 | 0.030 | 0.029 | 0.022 | 0.118 | 0.000 | 407 | 15.3 |
| 1.2 | 0.009 | 0.007 | 0.041 | 0.031 | 0.023 | 0.135 | 0.000 | 456 | 16.8 |
| 1.4 | 0.004 | 0.004 | 0.036 | 0.022 | 0.016 | 0.094 | 0.000 | 496 | 18 |
| 1.6 | 0.003 | 0.004 | 0.023 | 0.016 | 0.013 | 0.128 | 0.000 | 757 | 27.3 |
| 1.8 | 0.005 | 0.004 | 0.033 | 0.018 | 0.012 | 0.402 | 0.001 | 1430 | 50.9 |
| 2.0 | 0.006 | 0.004 | 0.072 | 0.025 | 0.015 | 0.822 | 0.001 | 2420 | 84.2 |
| 2.2 | 0.003 | 0.003 | 0.157 | 0.016 | 0.012 | 1.072 | 0.002 | 3570 | 120 |
| 2.4 | 0.002 | 0.003 | 0.438 | 0.010 | 0.010 | 1.469 | 0.002 | 4740 | 154 |
| 2.6 | 0.003 | 0.004 | 0.595 | 0.014 | 0.014 | 1.761 | 0.003 | 5370 | 172 |
| 2.8 | 0.003 | 0.006 | 0.441 | 0.015 | 0.017 | 1.518 | 0.003 | 5180 | 167 |
| 3.0 | 0.002 | 0.007 | 0.321 | 0.011 | 0.017 | 1.348 | 0.004 | 4730 | 154 |
| 3.2 | 0.002 | 0.010 | 0.317 | 0.013 | 0.021 | 1.294 | 0.004 | 4600 | 150 |
| 3.4 | 0.002 | 0.012 | 0.412 | 0.016 | 0.025 | 1.467 | 0.005 | 4700 | 151 |
| 3.6 | 0.004 | 0.013 | 0.494 | 0.016 | 0.026 | 1.279 | 0.005 | 4720 | 148 |
| 3.8 | 0.006 | 0.017 | 0.604 | 0.020 | 0.032 | 1.198 | 0.005 | 4640 | 142 |
| 4.0 | 0.006 | 0.019 | 0.554 | 0.020 | 0.036 | 1.152 | 0.005 | 4620 | 141 |
| 4.2 | 0.008 | 0.020 | 0.526 | 0.019 | 0.038 | 1.161 | 0.004 | 4930 | 150 |
| 4.4 | 0.013 | 0.021 | 0.748 | 0.029 | 0.048 | 1.476 | 0.005 | 5580 | 169 |
| 4.6 | 0.013 | 0.020 | 0.854 | 0.031 | 0.050 | 1.699 | 0.005 | 5930 | 179 |
| 4.8 | 0.011 | 0.017 | 0.698 | 0.024 | 0.042 | 1.441 | 0.004 | 5590 | 170 |
| 5.0 | 0.010 | 0.015 | 0.586 | 0.021 | 0.036 | 1.255 | 0.004 | 4980 | 152 |
| 5.2 | 0.008 | 0.014 | 0.519 | 0.018 | 0.034 | 1.165 | 0.004 | 4480 | 138 |
| 5.4 | 0.008 | 0.015 | 0.485 | 0.012 | 0.038 | 1.121 | 0.004 | 4060 | 126 |
| 5.6 | 0.009 | 0.014 | 0.368 | 0.010 | 0.033 | 0.935 | 0.003 | 3650 | 115 |
| 5.8 | 0.016 | 0.012 | 0.301 | 0.021 | 0.027 | 0.888 | 0.002 | 3470 | 111 |
| 6.0 | 0.025 | 0.013 | 0.324 | 0.043 | 0.028 | 1.022 | 0.002 | 3600 | 117 |
| 6.2 | 0.038 | 0.013 | 0.359 | 0.080 | 0.028 | 1.093 | 0.002 | 3750 | 123 |
| 6.4 | 0.048 | 0.012 | 0.384 | 0.120 | 0.029 | 1.061 | 0.002 | 3530 | 117 |
| 6.6 | 0.038 | 0.009 | 0.295 | 0.121 | 0.022 | 0.776 | 0.001 | 2810 | 93.9 |
| 6.8 | 0.018 | 0.007 | 0.161 | 0.103 | 0.013 | 0.426 | 0.001 | 1890 | 64.4 |
| 7.0 | 0.010 | 0.008 | 0.089 | 0.121 | 0.011 | 0.235 | 0.000 | 1150 | 41.3 |
| 7.2 | 0.011 | 0.009 | 0.051 | 0.127 | 0.011 | 0.143 | 0.000 | 677 | 26.4 |
| 7.4 | 0.009 | 0.006 | 0.016 | 0.082 | 0.008 | 0.054 | 0.000 | 371 | 16 |
| 7.6 | 0.010 | 0.004 | 0.004 | 0.063 | 0.006 | 0.020 | 0.000 | 193 | 9.55 |
| 7.8 | 0.010 | 0.003 | 0.002 | 0.054 | 0.005 | 0.010 | 0.000 | 113 | 6.46 |
| 8.0 | 0.010 | 0.002 | 0.001 | 0.049 | 0.004 | 0.006 | 0.000 | 80.2 | 5.02 |
| 8.2 | 0.009 | 0.002 | 0.001 | 0.043 | 0.003 | 0.004 | 0.000 | 61.2 | 4.04 |
| 8.4 | 0.006 | 0.001 | 0.000 | 0.029 | 0.002 | 0.002 | 0.000 | 47.5 | 3.25 |
| 8.6 | 0.008 | 0.001 | 0.000 | 0.034 | 0.002 | 0.001 | 0.000 | 39.2 | 2.77 |
| 8.8 | 0.006 | 0.001 | 0.000 | 0.027 | 0.001 | 0.001 | 0.000 | 31.7 | 2.28 |
| 9.0 | 0.004 | 0.000 | 0.000 | 0.018 | 0.000 | 0.000 | 0.000 | 23 | 1.68 |
| 9.2 | 0.003 | 0.000 | 0.000 | 0.014 | 0.000 | 0.000 | 0.000 | 14.7 | 1.08 |

The peaks at 1.5 keV are below. A peak's place in LAK is the energy that has the same share of the electrons above it.

| Phase | Binding energy (eV) | In LAK (eV) | Height (b/eV per atom) | Made of |
| --- | --- | --- | --- | --- |
| AgAu3 | 2.6 ± 0.2 | 2.8 | 5370 | Au d 80%, Ag d 19% |
| AgAu3 | 4.6 ± 0.1 | 4.7 | 5930 | Au d 71%, Ag d 27% |

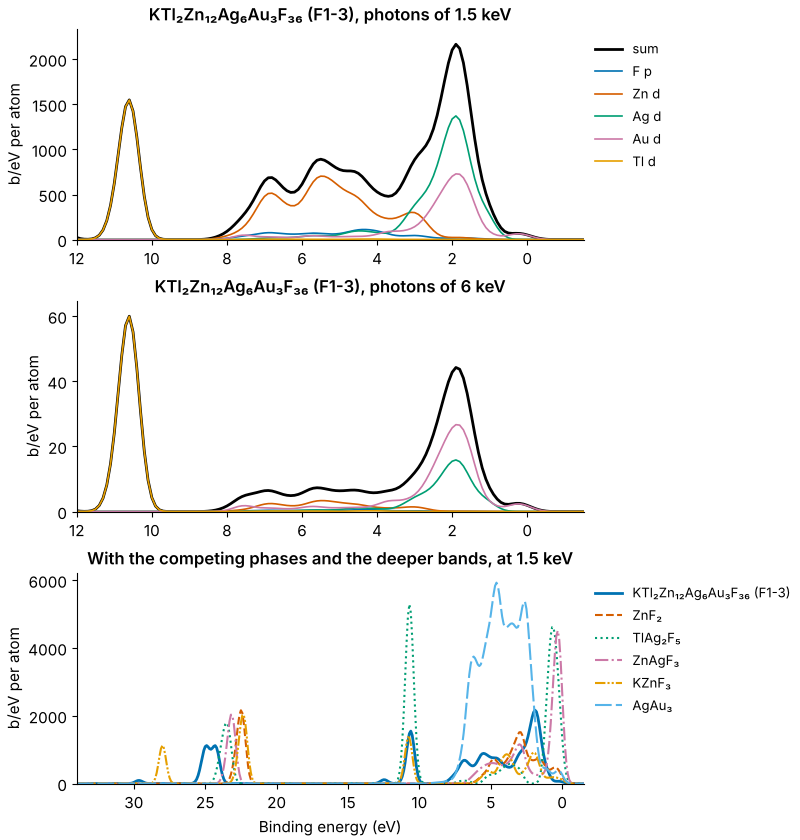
The valence photoemission of KTl2Zn12Ag6Au3F36 (F1-3) in r²SCAN without spin–orbit coupling, by orbital at two photon energies, and beside its competing phases. Each crystal's energies are counted from its own valence top, or Fermi level if it has no gap, and lines are drawn 0.6 eV wide. The first two panels are scaled to the upper band, so a deeper peak may run off them.

### Wall times

Each is the whole time from the start to the converged result. Like runs can differ several times over from one machine to another.

```
VASP, r²SCAN, valence states, KTl2Zn12Ag6Au3F36 (F1-3), 60 atoms, 500 eV, 4×4×2 k-points: 62.2 min on 16 virtual CPU cores (AMD EPYC)
VASP, LAK, valence states, KTl2Zn12Ag6Au3F36 (F1-3), 60 atoms, 500 eV, 4×4×2 k-points: 53.3 min on 16 virtual CPU cores (AMD EPYC)
VASP, r²SCAN, valence states, ZnF2, 6 atoms, 500 eV, 9×6×6 k-points: 0.48 min on 16 virtual CPU cores (AMD EPYC)
VASP, LAK, valence states, ZnF2, 6 atoms, 500 eV, 9×6×6 k-points: 0.48 min on 16 virtual CPU cores (AMD EPYC)
VASP, r²SCAN, valence states, TlAg2F5, 32 atoms, 500 eV, 5×4×3 k-points: 12.4 min on 16 virtual CPU cores (AMD EPYC)
VASP, LAK, valence states, TlAg2F5, 32 atoms, 500 eV, 5×4×3 k-points: 7.9 min on 16 virtual CPU cores (AMD EPYC)
VASP, r²SCAN, valence states, ZnAgF3, 10 atoms, 500 eV, 6×7×6 k-points: 2.3 min on 16 virtual CPU cores (AMD EPYC)
VASP, LAK, valence states, ZnAgF3, 10 atoms, 500 eV, 6×7×6 k-points: 3.7 min on 16 virtual CPU cores (AMD EPYC)
VASP, r²SCAN, valence states, KZnF3, 5 atoms, 500 eV, 7×7×7 k-points: 0.43 min on 16 virtual CPU cores (AMD EPYC)
VASP, LAK, valence states, KZnF3, 5 atoms, 500 eV, 7×7×7 k-points: 0.92 min on 16 virtual CPU cores (AMD EPYC)
VASP, r²SCAN, valence states, AgAu3, 4 atoms, 500 eV, 9×9×9 k-points: 0.55 min on 16 virtual CPU cores (AMD EPYC)
VASP, LAK, valence states, AgAu3, 4 atoms, 500 eV, 9×9×9 k-points: 0.47 min on 16 virtual CPU cores (AMD EPYC)
```

## X-ray absorption at the K edges of KTl2Zn12Ag6Au3F36, polymorph F1-3

At a K edge an X-ray lifts a 1s electron into the empty states that have p character at the same atom. The edge's place follows the atom's charge, and its shape the neighbours' arrangement, so it is a fingerprint of the site that needs no long-range order. An electron-loss spectrum at small angles has the same shape.

The hole pulls those states down, so it is put in. For each absorbing site a supercell is converged in r²SCAN at a cutoff of 450 eV, with the atoms held and one electron taken from that atom's 1s shell. With that density held, many more bands are found on a mesh at least as fine, and VASP sums the dipole transitions into the imaginary permittivity ε₂. It prints that multiplied by the factor CH_AMPLIFICATION, and the cross-section is σ = ωε₂V/c, with V the supercell's volume.

A transition's energy is the cost of making the hole, plus the empty level's own energy, which in a metal is counted from the Fermi level. That holds a constant of the absorber's PAW file, so only differences between crystals have meaning. The absorbing atom can have a fuller PAW file than the others, with its hole or without, so one supercell's energy and count of electrons can differ from one absorbing element to the next. The holes are made on sites that are picked to differ in the ground state's core levels and in neighbours, and each stands for the sites that are most like it in both. Quadrupole transitions, spin–orbit coupling, vibrations, multiplets and the hole's lifetime are left out.

Polymorph F1-3 has the space group P1 and 60 atoms in its cell. Taken as metals: AgAu3.

For reference, ZnF2, TlAg2F5, ZnAgF3, KZnF3 and AgAu3 are relaxed in the same way and put through the same calculation. They made up the lowest mixture of competing phases at 0 K in the learned potential of the structure search. DFT may favour another mixture, so a sample that split could hold other phases, with other spectra.

### KTl2Zn12Ag6Au3F36, polymorph F1-3

Within 0.02 Å its space group is P1, and its cell of 60 atoms has these vectors in Å, which fix x, y and z: a₁ = (7.4184, -0.0154, 0.0307); a₂ = (-3.6203, 8.3584, -0.0128); a₃ = (-0.5888, -3.2428, 12.4614). Each atom's number in VASP's tables for this cell (a supercell has its own), its site and its fractional coordinates are:

(This output is printed above, under “Field gradients at the nuclei of KTl2Zn12Ag6Au3F36, polymorph F1-3”.)

(This table is printed above, under “NMR shieldings of KTl2Zn12Ag6Au3F36, polymorph F1-3”.)

Its holes are made in a supercell of 120 atoms, in which a hole's images lie at least 9.2 Å away. The electron leaves the cell, whose charge a uniform background cancels.

With this electronic permittivity, from r²SCAN for independent particles, the images' energy is 0.530 eV.

```
  frequency dependent      REAL DIELECTRIC FUNCTION (independent particle, no local field effects) density-density
     E(ev)        X           Y           Z
  ------------------------------------------------
    0.000000    3.130548    3.480195    2.946390
```

Only the diagonal is shown and used.

A hole in F4's 1s shell, on a 3×2×2 mesh. The settings with the hole are below, and then the last cycles without it and with it.

(This output is printed above, under “Core-level photoemission of KTl2Zn12Ag6Au3F36, polymorph F1-3”.)

The transitions use 1376 bands on a 3×2×2 mesh, and are amplified 20000 times. These are VASP's rows round the strongest, with the energy in eV on its own scale and ε₂ along xx, yy and zz, cut of the off-diagonal columns, which aren't used:

```
    665.926597106869      0.582782059991      0.103354355144      0.449943567246
    665.949719606742      0.658397232308      0.116769157869      0.507910298620
    665.972842106616      0.556701945509      0.098690377341      0.430170010249
    665.995964606489      0.478531761629      0.084674463641      0.374243077768
    666.019087106363      0.665957561108      0.117598779972      0.528924622263
    666.042209606236      1.057110570012      0.186594964573      0.843285859851
    666.065332106110      1.253776342726      0.221330846317      1.000495251442
    666.088454605983      1.003645381797      0.177199376308      0.800612863122
    666.111577105857      0.533380476504      0.094181759376      0.425290747952
    666.134699605730      0.187484078953      0.033107577305      0.149423855676
    666.157822105604      0.043500006364      0.007681977386      0.034654663335
    666.180944605477      0.006650752002      0.001174532422      0.005296321490
    666.204067105351      0.000669020236      0.000118150720      0.000532587232
```

In the strongest row the mean of xx, yy and zz is 0.825, so before any further broadening σ = 666.1 eV × (0.825/20000) × 1544 Å³/(ħc = 1973.3 eV Å) = 2.15 Mb, as 1 Å² is 100 Mb. The table's scale differs from the bands' by a constant, and on theirs that row is at 2.68 eV.

With the PAW file's arbitrary constant, the hole changes the energy by (-1647.273) − (-1469.533) = -177.739 eV, and the lowest empty level is at 2.539 eV. So on the scale with that constant, which isn't the photon's energy, the transitions begin at -175.200 eV. This site stands for F4, F31.

A hole in F8's 1s shell, on a 3×2×2 mesh. The settings with the hole are below, and then the last cycles without it and with it.

(This output is printed above, under “Core-level photoemission of KTl2Zn12Ag6Au3F36, polymorph F1-3”.)

The transitions use 1376 bands on a 3×2×2 mesh, and are amplified 20000 times. These are VASP's rows round the strongest, with the energy in eV on its own scale and ε₂ along xx, yy and zz, cut of the off-diagonal columns, which aren't used:

```
    669.742629373048      0.094302436018      0.070295483715      0.131793890655
    669.765656917992      0.127521921589      0.094809875873      0.214777971167
    669.788684462937      0.185175421563      0.128957289717      0.359693171712
    669.811712007881      0.233143720612      0.167817751575      0.511901063071
    669.834739552825      0.268717477616      0.225334153015      0.627300392632
    669.857767097770      0.297511760094      0.295057023073      0.681727788883
    669.880794642714      0.286149712622      0.335535151098      0.685418775292
    669.903822187658      0.220516399657      0.339288244719      0.676194404445
    669.926849732603      0.145302453832      0.337498283003      0.633160813948
    669.949877277547      0.098897524170      0.340231184897      0.506466688919
    669.972904822492      0.080501683409      0.335851995651      0.338726398104
    669.995932367436      0.079927410039      0.308544799201      0.217787217737
    670.018959912380      0.092557638784      0.259034143793      0.174911540116
```

In the strongest row the mean of xx, yy and zz is 0.436, so before any further broadening σ = 669.9 eV × (0.436/20000) × 1544 Å³/(ħc = 1973.3 eV Å) = 1.14 Mb, as 1 Å² is 100 Mb. The table's scale differs from the bands' by a constant, and on theirs that row is at 6.50 eV.

With the PAW file's arbitrary constant, the hole changes the energy by (-1648.108) − (-1469.534) = -178.574 eV, and the lowest empty level is at 3.249 eV. So on the scale with that constant, which isn't the photon's energy, the transitions begin at -175.326 eV. This site stands for F2, F3, F8, F9, F15, F20, F21, F25, F26, F27, F32, F33, F34.

A hole in F24's 1s shell, on a 3×2×2 mesh. The settings with the hole are below, and then the last cycles without it and with it.

(This output is printed above, under “Core-level photoemission of KTl2Zn12Ag6Au3F36, polymorph F1-3”.)

The transitions use 1376 bands on a 3×2×2 mesh, and are amplified 20000 times. These are VASP's rows round the strongest, with the energy in eV on its own scale and ε₂ along xx, yy and zz, cut of the off-diagonal columns, which aren't used:

```
    669.915864469999      0.633679941105      0.447331193383      0.059969888133
    669.939116287002      0.532479721700      0.402950397022      0.060465367919
    669.962368104004      0.485207405684      0.300704872158      0.055257684802
    669.985619921007      0.558367851536      0.231088454492      0.048549931205
    670.008871738010      0.683900937454      0.273332737891      0.044609086070
    670.032123555012      0.785672080280      0.405776138812      0.048677875559
    670.055375372015      0.842951969476      0.525703125480      0.059842757596
    670.078627189018      0.831375231532      0.531519777156      0.064141176532
    670.101879006020      0.719698576794      0.420429338645      0.053220498612
    670.125130823023      0.557434499960      0.286943754333      0.037145813729
    670.148382640026      0.448449653904      0.209193997573      0.027833419578
    670.171634457028      0.410165736983      0.193314714063      0.027714501456
    670.194886274031      0.379332597861      0.227341019349      0.033834971445
```

In the strongest row the mean of xx, yy and zz is 0.476, so before any further broadening σ = 670.1 eV × (0.476/20000) × 1544 Å³/(ħc = 1973.3 eV Å) = 1.25 Mb, as 1 Å² is 100 Mb. The table's scale differs from the bands' by a constant, and on theirs that row is at 6.67 eV.

With the PAW file's arbitrary constant, the hole changes the energy by (-1647.073) − (-1469.529) = -177.544 eV, and the lowest empty level is at 3.211 eV. So on the scale with that constant, which isn't the photon's energy, the transitions begin at -174.333 eV. This site stands for F1, F5, F6, F10, F11, F12, F13, F14, F17, F18, F22, F23, F24, F29, F30, F35, F36.

A hole in F28's 1s shell, on a 3×2×2 mesh. The settings with the hole are below, and then the last cycles without it and with it.

(This output is printed above, under “Core-level photoemission of KTl2Zn12Ag6Au3F36, polymorph F1-3”.)

The transitions use 1376 bands on a 3×2×2 mesh, and are amplified 20000 times. These are VASP's rows round the strongest, with the energy in eV on its own scale and ε₂ along xx, yy and zz, cut of the off-diagonal columns, which aren't used:

```
    665.970094599711      0.743645210496      0.175643774595      0.369259664828
    665.993223936831      0.905920430242      0.213384299712      0.448936116225
    666.016353273950      0.789196036252      0.185781956681      0.390603353754
    666.039482611070      0.582216189645      0.138596545322      0.289277474948
    666.062611948189      0.655090896123      0.160678702957      0.329573698873
    666.085741285309      1.143264503914      0.284187057782      0.578282855151
    666.108870622428      1.665861370841      0.414779662597      0.842711433654
    666.131999959548      1.657754319647      0.412668209703      0.837959731651
    666.155129296667      1.094520609883      0.272347814194      0.552773935918
    666.178258633787      0.477408970746      0.118745943696      0.240902705686
    666.201387970906      0.137368935936      0.034155888199      0.069260482076
    666.224517308026      0.026043640373      0.006473647395      0.013121042601
    666.247646645145      0.003249553837      0.000807535701      0.001636013660
```

In the strongest row the mean of xx, yy and zz is 0.974, so before any further broadening σ = 666.1 eV × (0.974/20000) × 1544 Å³/(ħc = 1973.3 eV Å) = 2.54 Mb, as 1 Å² is 100 Mb. The table's scale differs from the bands' by a constant, and on theirs that row is at 2.73 eV.

With the PAW file's arbitrary constant, the hole changes the energy by (-1647.322) − (-1469.535) = -177.786 eV, and the lowest empty level is at 2.588 eV. So on the scale with that constant, which isn't the photon's energy, the transitions begin at -175.198 eV. This site stands for F7, F16, F19, F28.

A hole in K1's 1s shell, on a 3×2×2 mesh. The settings with the hole are below, and then the last cycles without it and with it.

```
ENCUT = 450
LREAL = Auto
NBANDS = 527
ISMEAR = 0
SIGMA = 0.03
NELECT = 1018.0
METAGGA = R2SCAN
ICORELEVEL = 2
CLNT = 2
CLN = 1
CLL = 0
CLZ = 1

       N       E                     dE             d eps       ncg     rms          rms(c)
DAV:  11    -0.147215590321E+04   -0.38934E-04   -0.15851E-03 11120   0.113E-01    0.645E-02
DAV:  12    -0.147215595406E+04   -0.50844E-04   -0.35615E-04  4712   0.568E-02
   1 F= -.14721560E+04 E0= -.14721560E+04  d E =-.523667E-29
the core state eigenenergies are
  73-  1s  -3551.3295  2s   -355.8684  2p   -282.8188

       N       E                     dE             d eps       ncg     rms          rms(c)
DAV:  16    -0.149127027079E+04   -0.14151E-03   -0.28044E-03  8648   0.152E-01    0.125E-01
DAV:  17    -0.149127025558E+04    0.15214E-04   -0.15375E-04  4576   0.562E-02
   1 F= -.14912703E+04 E0= -.14912703E+04  d E =-.404614E-26
```

The transitions use 1376 bands on a 3×2×2 mesh, and are amplified 500000 times. These are VASP's rows round the strongest, with the energy in eV on its own scale and ε₂ along xx, yy and zz, cut of the off-diagonal columns, which aren't used:

```
   3543.925908388061      0.084430376244      0.177366079251      0.102273117910
   3543.950598933984      0.091312033219      0.215696035561      0.087730827750
   3543.975289479907      0.115519480930      0.324194315684      0.075245240706
   3543.999980025830      0.175455605469      0.593110827011      0.077544762727
   3544.024670571753      0.270094934675      1.039169777339      0.082508481893
   3544.049361117677      0.351660966566      1.485535349792      0.080004536571
   3544.074051663600      0.362933198394      1.671758685619      0.070771149443
   3544.098742209523      0.297805623209      1.484298917569      0.056141146516
   3544.123432755446      0.203198939950      1.051825372499      0.040509942193
   3544.148123301369      0.130449062310      0.619936279553      0.030637265970
   3544.172813847292      0.098876168988      0.341351184471      0.028122464124
   3544.197504393216      0.096004812127      0.206183309482      0.028598273571
   3544.222194939139      0.096876463129      0.137523162842      0.028583206493
```

In the strongest row the mean of xx, yy and zz is 0.702, so before any further broadening σ = 3544.1 eV × (0.702/500000) × 1544 Å³/(ħc = 1973.3 eV Å) = 0.389 Mb, as 1 Å² is 100 Mb. The table's scale differs from the bands' by a constant, and on theirs that row is at 19.86 eV.

With the PAW file's arbitrary constant, the hole changes the energy by (-1491.270) − (-1472.156) = -19.114 eV, and the lowest empty level is at 3.255 eV. So on the scale with that constant, which isn't the photon's energy, the transitions begin at -15.860 eV. This site stands for K1.

A hole in Zn9's 1s shell, on a 3×2×2 mesh. The settings with the hole are below, and then the last cycles without it and with it.

```
ENCUT = 450
LREAL = Auto
NBANDS = 526
ISMEAR = 0
SIGMA = 0.03
METAGGA = R2SCAN
ICORELEVEL = 2
CLNT = 3
CLN = 1
CLL = 0
CLZ = 1
NELECT = 1016.0

       N       E                     dE             d eps       ncg     rms          rms(c)
DAV:   8    -0.146959805284E+04    0.18468E-03   -0.40531E-03 14952   0.281E-01    0.577E-02
DAV:   9    -0.146959800467E+04    0.48165E-04   -0.75944E-04  6944   0.113E-01
   1 F= -.14695980E+04 E0= -.14695980E+04  d E =-.100640E-22
the core state eigenenergies are
  75-  1s  -9581.2298  2s  -1171.2575  2p  -1018.1723  3s   -130.5319  3p    -83.9563

       N       E                     dE             d eps       ncg     rms          rms(c)
DAV:  17    -0.156645295943E+04    0.19658E-03   -0.11206E-03  9936   0.100E-01    0.533E-02
DAV:  18    -0.156645286048E+04    0.98952E-04   -0.68917E-04  7720   0.102E-01
   1 F= -.15664529E+04 E0= -.15664529E+04  d E =-.138903E-25
```

The transitions use 1376 bands on a 3×2×2 mesh, and are amplified 4e+06 times. These are VASP's rows round the strongest, with the energy in eV on its own scale and ε₂ along xx, yy and zz, cut of the off-diagonal columns, which aren't used:

```
   9534.566953003923      0.345226446235      0.147075027422      1.113505454222
   9534.591292521811      0.454280546493      0.187999041791      1.256248394814
   9534.615632039700      0.448379968249      0.227350764682      1.189724872500
   9534.639971557588      0.360616992826      0.251130947177      1.263505620230
   9534.664311075478      0.296728625218      0.286538022356      1.746335492417
   9534.688650593365      0.286143383315      0.352928239310      2.345086966331
   9534.712990111255      0.279505511666      0.401880322000      2.470173854273
   9534.737329629143      0.285121402536      0.385128187065      1.953330132191
   9534.761669147030      0.401797882719      0.374962451380      1.291706705423
   9534.786008664920      0.627858934086      0.492966339021      0.961172581364
   9534.810348182808      0.763933215357      0.710372945119      0.846507715917
   9534.834687700697      0.680812663520      0.865456297173      0.666897288984
   9534.859027218585      0.499120938848      0.864599913883      0.435998148515
```

In the strongest row the mean of xx, yy and zz is 1.05, so before any further broadening σ = 9534.7 eV × (1.05/4e+06) × 1544 Å³/(ħc = 1973.3 eV Å) = 0.196 Mb, as 1 Å² is 100 Mb. The table's scale differs from the bands' by a constant, and on theirs that row is at 9.77 eV.

With the PAW file's arbitrary constant, the hole changes the energy by (-1566.453) − (-1469.598) = -96.855 eV, and the lowest empty level is at 3.018 eV. So on the scale with that constant, which isn't the photon's energy, the transitions begin at -93.837 eV. This site stands for Zn1, Zn2, Zn3, Zn4, Zn5, Zn6, Zn7, Zn8, Zn9, Zn10, Zn11.

A hole in Zn12's 1s shell, on a 3×2×2 mesh. The settings with the hole are below, and then the last cycles without it and with it.

```
ENCUT = 450
LREAL = Auto
NBANDS = 526
ISMEAR = 0
SIGMA = 0.03
METAGGA = R2SCAN
ICORELEVEL = 2
CLNT = 3
CLN = 1
CLL = 0
CLZ = 1
NELECT = 1016.0

       N       E                     dE             d eps       ncg     rms          rms(c)
DAV:   8    -0.146959763182E+04    0.20708E-03   -0.46606E-03 15440   0.290E-01    0.592E-02
DAV:   9    -0.146959757171E+04    0.60111E-04   -0.80013E-04  7400   0.114E-01
   1 F= -.14695976E+04 E0= -.14695976E+04  d E =-.620739E-14
the core state eigenenergies are
  75-  1s  -9581.1790  2s  -1171.2067  2p  -1018.1217  3s   -130.4743  3p    -83.8982

       N       E                     dE             d eps       ncg     rms          rms(c)
DAV:  16    -0.156652565498E+04    0.16503E-03   -0.95289E-04  8672   0.138E-01    0.464E-02
DAV:  17    -0.156652568878E+04   -0.33808E-04   -0.89221E-04  9456   0.147E-01
   1 F= -.15665257E+04 E0= -.15665257E+04  d E =-.271017E-19
```

The transitions use 1376 bands on a 3×2×2 mesh, and are amplified 4e+06 times. These are VASP's rows round the strongest, with the energy in eV on its own scale and ε₂ along xx, yy and zz, cut of the off-diagonal columns, which aren't used:

```
   9535.420269317581      0.472232246661      0.903396893398      0.844472180904
   9535.444603336202      0.625416556102      1.086466088509      1.057689976078
   9535.468937354824      0.757466016229      1.238155131590      1.157971268555
   9535.493271373447      0.849377898901      1.415144330796      1.132445092978
   9535.517605392068      0.926796559723      1.698653623688      1.071084887493
   9535.541939410690      1.030536629576      2.046479038512      1.054176871659
   9535.566273429313      1.099467183526      2.155732717031      1.012878889900
   9535.590607447935      1.006996872522      1.852970178875      0.862192790116
   9535.614941466556      0.793330117960      1.473216864890      0.698088509900
   9535.639275485179      0.658339484306      1.370170996798      0.693856402919
   9535.663609503801      0.659341046987      1.366012324675      0.835393958877
   9535.687943522422      0.660885768665      1.145779158537      0.915917627671
   9535.712277541044      0.581779362585      0.816608288140      0.858627226782
```

In the strongest row the mean of xx, yy and zz is 1.42, so before any further broadening σ = 9535.6 eV × (1.42/4e+06) × 1544 Å³/(ħc = 1973.3 eV Å) = 0.265 Mb, as 1 Å² is 100 Mb. The table's scale differs from the bands' by a constant, and on theirs that row is at 10.62 eV.

With the PAW file's arbitrary constant, the hole changes the energy by (-1566.526) − (-1469.598) = -96.928 eV, and the lowest empty level is at 3.011 eV. So on the scale with that constant, which isn't the photon's energy, the transitions begin at -93.917 eV. This site stands for Zn12.

A hole in Ag1's 1s shell, on a 3×2×2 mesh. The settings with the hole are below, and then the last cycles without it and with it.

```
ENCUT = 450
LREAL = Auto
NBANDS = 530
ISMEAR = 0
SIGMA = 0.03
NELECT = 1024.0
METAGGA = R2SCAN
ICORELEVEL = 2
CLNT = 4
CLN = 1
CLL = 0
CLZ = 1

       N       E                     dE             d eps       ncg     rms          rms(c)
DAV:  11    -0.146747078320E+04   -0.78039E-04   -0.18670E-03 11160   0.119E-01    0.665E-02
DAV:  12    -0.146747082199E+04   -0.38795E-04   -0.34758E-04  4832   0.592E-02
   1 F= -.14674708E+04 E0= -.14674708E+04  d E =-.474972E-41
the core state eigenenergies are
  99-  1s -25427.8634  2s  -3761.2246  2p  -3378.8932  3s   -694.0376  3p   -567.2048
       3d   -367.1323

       N       E                     dE             d eps       ncg     rms          rms(c)
DAV:  16    -0.145556479422E+04   -0.16358E-03   -0.33335E-03  9504   0.131E-01    0.805E-02
DAV:  17    -0.145556474414E+04    0.50075E-04   -0.22377E-04  5464   0.132E-01
   1 F= -.14555647E+04 E0= -.14555647E+04  d E =-.163115E-38
```

The transitions use 1376 bands on a 3×2×2 mesh, and are amplified 2e+07 times. These are VASP's rows round the strongest, with the energy in eV on its own scale and ε₂ along xx, yy and zz, cut of the off-diagonal columns, which aren't used:

```
  25330.795058325752      0.287777349247      0.095625403051      0.437179446828
  25330.820638340854      0.277513724778      0.080551534754      0.623581478235
  25330.846218355960      0.251169714559      0.091291945842      0.873182009546
  25330.871798371067      0.260346916677      0.111963090366      1.043765933173
  25330.897378386169      0.330116895233      0.135101218533      1.086110864723
  25330.922958401276      0.442846715945      0.160431982048      1.074227235825
  25330.948538416382      0.538587451150      0.188174593953      1.015494664672
  25330.974118431484      0.550560284991      0.206810633055      0.855683555844
  25330.999698446591      0.479667040952      0.197533968035      0.662577853809
  25331.025278461693      0.413774862968      0.181076537878      0.553499524616
  25331.050858476799      0.401756192810      0.212928207378      0.523100551296
  25331.076438491906      0.398430089259      0.301511420272      0.506517268773
  25331.102018507008      0.372309338748      0.378182209927      0.475100127266
```

In the strongest row the mean of xx, yy and zz is 0.581, so before any further broadening σ = 25330.9 eV × (0.581/2e+07) × 1544 Å³/(ħc = 1973.3 eV Å) = 0.0576 Mb, as 1 Å² is 100 Mb. The table's scale differs from the bands' by a constant, and on theirs that row is at 9.23 eV.

With the PAW file's arbitrary constant, the hole changes the energy by (-1455.565) − (-1467.471) = 11.906 eV, and the lowest empty level is at 2.320 eV. So on the scale with that constant, which isn't the photon's energy, the transitions begin at 14.226 eV. This site stands for Ag1, Ag4.

A hole in Ag2's 1s shell, on a 3×2×2 mesh. The hole pulls an empty level down to the valence top or below it, and the gap, which is negative if an empty level of one spin lies under a filled one of the other, goes from 1.43 to 0.05 eV. Electrons flow into that level, and the charge may spread. The settings with the hole are below, and then the last cycles without it and with it.

```
ENCUT = 450
LREAL = Auto
NBANDS = 530
ISMEAR = 0
SIGMA = 0.03
NELECT = 1024.0
METAGGA = R2SCAN
ICORELEVEL = 2
CLNT = 4
CLN = 1
CLL = 0
CLZ = 1

       N       E                     dE             d eps       ncg     rms          rms(c)
DAV:   9    -0.146747266811E+04    0.16578E-03   -0.25525E-03  9120   0.125E-01    0.898E-02
DAV:  10    -0.146747255297E+04    0.11514E-03   -0.19434E-04  4584   0.780E-02
   1 F= -.14674726E+04 E0= -.14674726E+04  d E =-.275334E-38
the core state eigenenergies are
  99-  1s -25428.5575  2s  -3761.9292  2p  -3379.5981  3s   -694.7277  3p   -567.8951
       3d   -367.8246

       N       E                     dE             d eps       ncg     rms          rms(c)
DAV:  17    -0.145511414697E+04    0.22363E-03   -0.55632E-04  7040   0.148E-01    0.120E-01
DAV:  18    -0.145511413300E+04    0.13969E-04   -0.64075E-04  7260   0.594E-02
   1 F= -.14551141E+04 E0= -.14551103E+04  d E =-.758596E-02
```

The transitions use 1376 bands on a 3×2×2 mesh, and are amplified 2e+07 times. These are VASP's rows round the strongest, with the energy in eV on its own scale and ε₂ along xx, yy and zz, cut of the off-diagonal columns, which aren't used:

```
  25331.406205128253      0.250331005657      0.091358743110      0.178117850879
  25331.431783313605      0.340307724305      0.114851052109      0.203593618027
  25331.457361498953      0.407388067008      0.124583004431      0.227262860900
  25331.482939684305      0.613687643592      0.155457348359      0.323050175700
  25331.508517869657      1.033117081133      0.228215148678      0.534754088382
  25331.534096055006      1.395872316231      0.296563618222      0.742035890157
  25331.559674240358      1.408334690790      0.304026149209      0.792478003275
  25331.585252425706      1.095248339744      0.243288405460      0.658730852659
  25331.610830611058      0.679303834938      0.154093014563      0.423097147510
  25331.636408796410      0.387782838818      0.096636630889      0.222492901337
  25331.661986981759      0.318620829487      0.101680732220      0.139772717554
  25331.687565167111      0.389465936520      0.141444052841      0.144865606958
  25331.713143352459      0.469550966022      0.165319730949      0.179579513164
```

In the strongest row the mean of xx, yy and zz is 0.835, so before any further broadening σ = 25331.6 eV × (0.835/2e+07) × 1544 Å³/(ħc = 1973.3 eV Å) = 0.0828 Mb, as 1 Å² is 100 Mb. The table's scale differs from the bands' by a constant, and on theirs that row is at 9.84 eV.

With the PAW file's arbitrary constant, the hole changes the energy by (-1455.110) − (-1467.473) = 12.362 eV, and the lowest empty level is at 2.077 eV. So on the scale with that constant, which isn't the photon's energy, the transitions begin at 14.439 eV. This site stands for Ag2.

A hole in Ag3's 1s shell, on a 3×2×2 mesh. The settings with the hole are below, and then the last cycles without it and with it.

```
ENCUT = 450
LREAL = Auto
NBANDS = 530
ISMEAR = 0
SIGMA = 0.03
NELECT = 1024.0
METAGGA = R2SCAN
ICORELEVEL = 2
CLNT = 4
CLN = 1
CLL = 0
CLZ = 1

       N       E                     dE             d eps       ncg     rms          rms(c)
DAV:   9    -0.146746954874E+04    0.20528E-03   -0.41136E-04  6280   0.992E-02    0.544E-02
DAV:  10    -0.146746946848E+04    0.80257E-04   -0.35746E-04  5624   0.105E-01
   1 F= -.14674695E+04 E0= -.14674695E+04  d E =-.377225E-42
the core state eigenenergies are
  99-  1s -25427.5899  2s  -3760.9627  2p  -3378.6307  3s   -693.7759  3p   -566.9432
       3d   -366.8712

       N       E                     dE             d eps       ncg     rms          rms(c)
DAV:  15    -0.145593577084E+04    0.37986E-03   -0.18422E-03 12752   0.184E-01    0.993E-02
DAV:  16    -0.145593569978E+04    0.71058E-04   -0.76491E-04  8144   0.110E-01
   1 F= -.14559357E+04 E0= -.14559357E+04  d E =-.136803E-16
```

The transitions use 1376 bands on a 3×2×2 mesh, and are amplified 2e+07 times. These are VASP's rows round the strongest, with the energy in eV on its own scale and ε₂ along xx, yy and zz, cut of the off-diagonal columns, which aren't used:

```
  25329.973283324718      0.091821403854      0.310327629703      0.301851390166
  25329.998857899642      0.124296158943      0.408091825709      0.298236486766
  25330.024432474569      0.155276627324      0.499893798489      0.331773298627
  25330.050007049493      0.189499620066      0.567593958409      0.439323259538
  25330.075581624420      0.243635410392      0.594199152570      0.633546381287
  25330.101156199344      0.314321204974      0.572711848699      0.901124916743
  25330.126730774267      0.348117501495      0.493223113512      1.120571204651
  25330.152305349195      0.304160322953      0.365309875985      1.081885723453
  25330.177879924118      0.214865555896      0.235732812085      0.804545935376
  25330.203454499042      0.135756139288      0.156587291392      0.579007705892
  25330.229029073969      0.088165137941      0.137503882501      0.512696739693
  25330.254603648893      0.070345008669      0.141012927144      0.462331313785
  25330.280178223817      0.074444636343      0.138483561340      0.377096757230
```

In the strongest row the mean of xx, yy and zz is 0.654, so before any further broadening σ = 25330.1 eV × (0.654/2e+07) × 1544 Å³/(ħc = 1973.3 eV Å) = 0.0648 Mb, as 1 Å² is 100 Mb. The table's scale differs from the bands' by a constant, and on theirs that row is at 8.41 eV.

With the PAW file's arbitrary constant, the hole changes the energy by (-1455.936) − (-1467.469) = 11.534 eV, and the lowest empty level is at 2.722 eV. So on the scale with that constant, which isn't the photon's energy, the transitions begin at 14.255 eV. This site stands for Ag3, Ag5.

A hole in Ag6's 1s shell, on a 3×2×2 mesh. The settings with the hole are below, and then the last cycles without it and with it.

```
ENCUT = 450
LREAL = Auto
NBANDS = 530
ISMEAR = 0
SIGMA = 0.03
NELECT = 1024.0
METAGGA = R2SCAN
ICORELEVEL = 2
CLNT = 4
CLN = 1
CLL = 0
CLZ = 1

       N       E                     dE             d eps       ncg     rms          rms(c)
DAV:  10    -0.146746849729E+04    0.14032E-03   -0.27234E-04  4968   0.103E-01    0.402E-02
DAV:  11    -0.146746851991E+04   -0.22621E-04   -0.11921E-03  9552   0.880E-02
   1 F= -.14674685E+04 E0= -.14674685E+04  d E =-.443364E-43
the core state eigenenergies are
  99-  1s -25427.7382  2s  -3761.1110  2p  -3378.7791  3s   -693.9221  3p   -567.0894
       3d   -367.0177

       N       E                     dE             d eps       ncg     rms          rms(c)
DAV:  15    -0.145579155011E+04   -0.92207E-04   -0.16498E-03  8360   0.870E-02    0.122E-01
DAV:  16    -0.145579144220E+04    0.10791E-03   -0.14811E-04  4520   0.126E-01
   1 F= -.14557914E+04 E0= -.14557914E+04  d E =-.197232E-28
```

The transitions use 1376 bands on a 3×2×2 mesh, and are amplified 2e+07 times. These are VASP's rows round the strongest, with the energy in eV on its own scale and ε₂ along xx, yy and zz, cut of the off-diagonal columns, which aren't used:

```
  25329.840144568123      0.075588023178      0.303814219325      0.464920632927
  25329.865721149981      0.079174296871      0.347733494063      0.636190588177
  25329.891297731840      0.090972732964      0.351455534932      0.815781499734
  25329.916874313698      0.091501215216      0.312727916531      0.868014000612
  25329.942450895560      0.077796875354      0.305619796374      0.806850497150
  25329.968027477418      0.068016423578      0.389695364293      0.805587468080
  25329.993604059277      0.071067849537      0.459241068975      0.829843690267
  25330.019180641135      0.085278957529      0.402646824120      0.710036480085
  25330.044757222997      0.100657776752      0.295301463781      0.517013356996
  25330.070333804855      0.097516271635      0.239433634297      0.411926620284
  25330.095910386714      0.080553450577      0.236646184600      0.400510031743
  25330.121486968572      0.075181439267      0.241839341857      0.445020396339
  25330.147063550434      0.079579508260      0.223942890668      0.534939551917
```

In the strongest row the mean of xx, yy and zz is 0.453, so before any further broadening σ = 25330.0 eV × (0.453/2e+07) × 1544 Å³/(ħc = 1973.3 eV Å) = 0.0449 Mb, as 1 Å² is 100 Mb. The table's scale differs from the bands' by a constant, and on theirs that row is at 8.27 eV.

With the PAW file's arbitrary constant, the hole changes the energy by (-1455.791) − (-1467.469) = 11.677 eV, and the lowest empty level is at 2.712 eV. So on the scale with that constant, which isn't the photon's energy, the transitions begin at 14.389 eV. This site stands for Ag6.

### ZnF2, a competing phase

Within 0.02 Å its space group is P42/mnm, and its cell of 6 atoms has these vectors in Å, which fix x, y and z: a₁ = (0.0000, 0.0000, 3.1252); a₂ = (4.6867, 0.0000, 0.0000); a₃ = (0.0000, 4.6867, 0.0000). Each atom's number in VASP's tables for this cell (a supercell has its own), its site and its fractional coordinates are:

```
  1 F1    0.00000 0.69696 0.69696
  2 F1    0.50000 0.80304 0.19696
  3 F1    0.00000 0.30304 0.30304
  4 F1    0.50000 0.19696 0.80304
  5 Zn1   0.50000 0.50000 0.50000
  6 Zn1   0.00000 0.00000 0.00000
```

| Site | Atoms in the cell | Neighbours (within 1.2 times either atom's nearest, as they are or scaled by covalent radii, with no atom but hydrogen between; a cation among anions lists only those) |
| --- | --- | --- |
| F1 | 4 | 3 Zn at 2.01–2.04 Å |
| Zn1 | 2 | 6 F at 2.01–2.04 Å |

Its holes are made in a supercell of 48 atoms, in which a hole's images lie at least 9.1 Å away. The electron leaves the cell, whose charge a uniform background cancels.

With this electronic permittivity, from r²SCAN for independent particles, the images' energy is 1.084 eV.

(This output is printed above, under “Core-level photoemission of KTl2Zn12Ag6Au3F36, polymorph F1-3”.)

A hole in F1's 1s shell, on a 3×3×3 mesh. The settings with the hole are below, and then the last cycles without it and with it.

(This output is printed above, under “Core-level photoemission of KTl2Zn12Ag6Au3F36, polymorph F1-3”.)

The transitions use 528 bands on a 4×4×4 mesh, and are amplified 20000 times. These are VASP's rows round the strongest, with the energy in eV on its own scale and ε₂ along xx, yy and zz, cut of the off-diagonal columns, which aren't used:

```
    668.677652987328      1.212888422703      1.212888422703      1.274132803925
    668.701177776492      1.096806610535      1.096806610535      1.028879753158
    668.724702565655      1.061699148712      1.061699148712      1.001524266437
    668.748227354819      1.288683990019      1.288683990019      1.353723476444
    668.771752143983      1.648318834428      1.648318834428      1.812635506828
    668.795276933147      2.004982877204      2.004982877204      2.014636371968
    668.818801722310      2.315786419906      2.315786419906      1.809833152936
    668.842326511474      2.376683843931      2.376683843931      1.337436798980
    668.865851300638      1.896337539481      1.896337539481      0.857730880063
    668.889376089802      1.077191774190      1.077191774190      0.614408038627
    668.912900878965      0.461075217642      0.461075217642      0.717159758078
    668.936425668129      0.236129429412      0.236129429412      1.002371877031
    668.959950457293      0.232168330551      0.232168330551      1.273069749924
```

In the strongest row the mean of xx, yy and zz is 2.15, so before any further broadening σ = 668.8 eV × (2.15/20000) × 549 Å³/(ħc = 1973.3 eV Å) = 2 Mb, as 1 Å² is 100 Mb. The table's scale differs from the bands' by a constant, and on theirs that row is at 5.44 eV.

With the PAW file's arbitrary constant, the hole changes the energy by (-541.891) − (-365.380) = -176.511 eV, and the lowest empty level is at 2.518 eV. So on the scale with that constant, which isn't the photon's energy, the transitions begin at -173.993 eV. This site stands for F1.

A hole in Zn1's 1s shell, on a 3×3×3 mesh. The settings with the hole are below, and then the last cycles without it and with it.

```
ENCUT = 450
LREAL = Auto
NBANDS = 216
ISMEAR = 0
SIGMA = 0.03
METAGGA = R2SCAN
ICORELEVEL = 2
CLNT = 2
CLN = 1
CLL = 0
CLZ = 1
NELECT = 416.0

       N       E                     dE             d eps       ncg     rms          rms(c)
DAV:   8    -0.365447341753E+03   -0.89651E-04   -0.38911E-05  1896   0.111E-01    0.183E-02
DAV:   9    -0.365447388832E+03   -0.47079E-04   -0.51708E-05  1944   0.993E-02
   1 F= -.36544739E+03 E0= -.36544739E+03  d E =-.647014E-25
the core state eigenenergies are
  33-  1s  -9582.3684  2s  -1172.3899  2p  -1019.3050  3s   -131.6736  3p    -85.0986

       N       E                     dE             d eps       ncg     rms          rms(c)
DAV:  15    -0.461320421823E+03    0.91819E-04   -0.71273E-04  5744   0.165E-01    0.586E-02
DAV:  16    -0.461320422073E+03   -0.24973E-06   -0.18671E-04  3368   0.938E-02
   1 F= -.46132042E+03 E0= -.46132042E+03  d E =-.100334E-26
```

The transitions use 528 bands on a 4×4×4 mesh, and are amplified 4e+06 times. These are VASP's rows round the strongest, with the energy in eV on its own scale and ε₂ along xx, yy and zz, cut of the off-diagonal columns, which aren't used:

```
   9534.377234436281      1.053459377599      1.053459377599      2.225851798110
   9534.401620976629      1.037629304481      1.037629304481      1.162783631301
   9534.426007516977      0.849010198057      0.849010198057      0.721334802836
   9534.450394057325      0.599291698915      0.599291698915      1.764863945821
   9534.474780597675      0.518058611187      0.518058611187      5.043584037175
   9534.499167138023      0.635732002322      0.635732002322      9.825362050111
   9534.523553678371      0.755165763846      0.755165763846     12.823247693353
   9534.547940218719      0.675184329680      0.675184329680     11.525321850212
   9534.572326759067      0.467114816942      0.467114816942      7.463389445496
   9534.596713299417      0.439569525058      0.439569525058      3.945139097866
   9534.621099839766      0.807586012136      0.807586012136      2.716262533098
   9534.645486380114      1.455535389527      1.455535389527      3.259455991309
   9534.669872920462      2.105221117337      2.105221117337      3.846168769034
```

In the strongest row the mean of xx, yy and zz is 4.78, so before any further broadening σ = 9534.5 eV × (4.78/4e+06) × 549 Å³/(ħc = 1973.3 eV Å) = 0.317 Mb, as 1 Å² is 100 Mb. The table's scale differs from the bands' by a constant, and on theirs that row is at 9.58 eV.

With the PAW file's arbitrary constant, the hole changes the energy by (-461.320) − (-365.447) = -95.873 eV, and the lowest empty level is at 2.211 eV. So on the scale with that constant, which isn't the photon's energy, the transitions begin at -93.662 eV. This site stands for Zn1.

### TlAg2F5, a competing phase

Within 0.02 Å its space group is Pnma, and its cell of 32 atoms has these vectors in Å, which fix x, y and z: a₁ = (0.0000, 0.0000, -6.1296); a₂ = (0.0000, -7.0967, 0.0000); a₃ = (-9.8666, 0.0000, 0.0000). Each atom's number in VASP's tables for this cell (a supercell has its own), its site and its fractional coordinates are:

(This output is printed above, under “Field gradients at the nuclei of KTl2Zn12Ag6Au3F36, polymorph F1-3”.)

(This table is printed above, under “Field gradients at the nuclei of KTl2Zn12Ag6Au3F36, polymorph F1-3”.)

Its holes are made in a supercell of 64 atoms, in which a hole's images lie at least 9.4 Å away. The electron leaves the cell, whose charge a uniform background cancels.

With this electronic permittivity, from r²SCAN for independent particles, the images' energy is 0.545 eV.

(This output is printed above, under “Core-level photoemission of KTl2Zn12Ag6Au3F36, polymorph F1-3”.)

A hole in F1's 1s shell, on a 3×3×2 mesh. The hole pulls an empty level down to the valence top or below it, and the gap, which is negative if an empty level of one spin lies under a filled one of the other, goes from 0.13 to 0.38 eV. Electrons flow into that level, and the charge may spread. The settings with the hole are below, and then the last cycles without it and with it.

(This output is printed above, under “Core-level photoemission of KTl2Zn12Ag6Au3F36, polymorph F1-3”.)

The transitions use 736 bands on a 3×3×3 mesh, and are amplified 20000 times. These are VASP's rows round the strongest, with the energy in eV on its own scale and ε₂ along xx, yy and zz, cut of the off-diagonal columns, which aren't used:

```
    670.113162081143      0.449980440594      0.020024650939      0.017104578216
    670.135967478177      0.411681882280      0.022537294595      0.015345096256
    670.158772875211      0.589969387377      0.080786434083      0.022663514885
    670.181578272245      0.824887830247      0.282722724566      0.037698746082
    670.204383669279      0.915048049527      0.750276712321      0.056531281772
    670.227189066313      0.831625329215      1.425364999994      0.075820303267
    670.249994463348      0.672174675950      1.924173720101      0.086700277210
    670.272799860382      0.489936720177      1.897552226294      0.078092157697
    670.295605257416      0.308175474160      1.444762993939      0.055612511848
    670.318410654450      0.191435770166      0.923460080788      0.041937320449
    670.341216051484      0.191252298711      0.584439044890      0.050492941610
    670.364021448518      0.273168719000      0.464788704822      0.068621289745
    670.386826845553      0.336017431190      0.471019886696      0.073434312314
```

In the strongest row the mean of xx, yy and zz is 0.894, so before any further broadening σ = 670.2 eV × (0.894/20000) × 858 Å³/(ħc = 1973.3 eV Å) = 1.3 Mb, as 1 Å² is 100 Mb. The table's scale differs from the bands' by a constant, and on theirs that row is at 6.87 eV.

With the PAW file's arbitrary constant, the hole changes the energy by (-1173.773) − (-993.493) = -180.280 eV, and the lowest empty level is at 2.843 eV. So on the scale with that constant, which isn't the photon's energy, the transitions begin at -177.437 eV. This site stands for F1.

A hole in F2's 1s shell, on a 3×3×2 mesh. The hole pulls an empty level down to the valence top or below it, and the gap, which is negative if an empty level of one spin lies under a filled one of the other, goes from 0.13 to 0.37 eV. Electrons flow into that level, and the charge may spread. The settings with the hole are below, and then the last cycles without it and with it.

(This output is printed above, under “Core-level photoemission of KTl2Zn12Ag6Au3F36, polymorph F1-3”.)

The transitions use 736 bands on a 3×3×3 mesh, and are amplified 20000 times. These are VASP's rows round the strongest, with the energy in eV on its own scale and ε₂ along xx, yy and zz, cut of the off-diagonal columns, which aren't used:

```
    669.764633975006      0.151224613638      0.034300904904      0.223895529563
    669.787523482086      0.181194295857      0.038145472582      0.262272003894
    669.810412989165      0.269663336774      0.035263575352      0.265253924965
    669.833302496244      0.462603209077      0.031929037516      0.292657635618
    669.856192003324      0.794588340782      0.033980568449      0.409132451896
    669.879081510403      1.198699395729      0.039277768016      0.579245669931
    669.901971017483      1.469296751077      0.039651167428      0.668664682615
    669.924860524562      1.464087174562      0.032986079033      0.607849563947
    669.947750031642      1.291525911645      0.025104707714      0.456405181331
    669.970639538721      1.109441553360      0.019485131520      0.294838003276
    669.993529045800      0.899293669899      0.014913119291      0.172031992540
    670.016418552880      0.620379016790      0.011632680681      0.132602171171
    670.039308059959      0.376570987792      0.012653575790      0.209788828087
```

In the strongest row the mean of xx, yy and zz is 0.726, so before any further broadening σ = 669.9 eV × (0.726/20000) × 858 Å³/(ħc = 1973.3 eV Å) = 1.06 Mb, as 1 Å² is 100 Mb. The table's scale differs from the bands' by a constant, and on theirs that row is at 6.52 eV.

With the PAW file's arbitrary constant, the hole changes the energy by (-1173.347) − (-993.490) = -179.857 eV, and the lowest empty level is at 2.815 eV. So on the scale with that constant, which isn't the photon's energy, the transitions begin at -177.042 eV. This site stands for F2.

A hole in F3's 1s shell, on a 3×3×2 mesh. The hole pulls an empty level down to the valence top or below it, and the gap, which is negative if an empty level of one spin lies under a filled one of the other, goes from 0.13 to 0.40 eV. Electrons flow into that level, and the charge may spread. The settings with the hole are below, and then the last cycles without it and with it.

(This output is printed above, under “Core-level photoemission of KTl2Zn12Ag6Au3F36, polymorph F1-3”.)

The transitions use 736 bands on a 3×3×3 mesh, and are amplified 20000 times. These are VASP's rows round the strongest, with the energy in eV on its own scale and ε₂ along xx, yy and zz, cut of the off-diagonal columns, which aren't used:

```
    670.222409201281      0.073102241486      1.250082854917      0.650184182537
    670.245234447450      0.071491931890      1.419966386731      0.672527933842
    670.268059693619      0.066572331658      1.453581312846      0.573944175025
    670.290884939788      0.069955549627      1.521556579356      0.398354691859
    670.313710185957      0.098908560582      1.814579415325      0.310423930352
    670.336535432126      0.145271327499      2.184400401149      0.369864584766
    670.359360678295      0.183360114533      2.262091314558      0.476601472774
    670.382185924464      0.201379128625      1.894870051062      0.505934545298
    670.405011170633      0.211069962569      1.299841877741      0.439219992165
    670.427836416801      0.227560979047      0.822467736564      0.352436697696
    670.450661662970      0.237516341432      0.577682639649      0.293623838439
    670.473486909139      0.216754262073      0.422609737544      0.242683805696
    670.496312155308      0.176420335924      0.255708167727      0.188412788932
```

In the strongest row the mean of xx, yy and zz is 0.974, so before any further broadening σ = 670.4 eV × (0.974/20000) × 858 Å³/(ħc = 1973.3 eV Å) = 1.42 Mb, as 1 Å² is 100 Mb. The table's scale differs from the bands' by a constant, and on theirs that row is at 6.98 eV.

With the PAW file's arbitrary constant, the hole changes the energy by (-1173.618) − (-993.492) = -180.126 eV, and the lowest empty level is at 2.852 eV. So on the scale with that constant, which isn't the photon's energy, the transitions begin at -177.274 eV. This site stands for F3, F4.

A hole in Ag1's 1s shell, on a 3×3×2 mesh. The hole pulls an empty level down to the valence top or below it, and the gap, which is negative if an empty level of one spin lies under a filled one of the other, goes from 0.13 to 0.45 eV. Electrons flow into that level, and the charge may spread. The settings with the hole are below, and then the last cycles without it and with it.

```
ENCUT = 450
LREAL = Auto
NBANDS = 254
ISMEAR = 0
SIGMA = 0.03
NELECT = 488.0
METAGGA = R2SCAN
ICORELEVEL = 2
CLNT = 2
CLN = 1
CLL = 0
CLZ = 1

       N       E                     dE             d eps       ncg     rms          rms(c)
DAV:   8    -0.991428794429E+03   -0.62038E-04   -0.16269E-03  5660   0.126E-01    0.697E-02
DAV:   9    -0.991428744669E+03    0.49760E-04   -0.23750E-04  3888   0.605E-02
   1 F= -.99142874E+03 E0= -.99142874E+03  d E =-.131581E-04
the core state eigenenergies are
  41-  1s -25426.0783  2s  -3759.4441  2p  -3377.1122  3s   -692.2616  3p   -565.4289
       3d   -365.3561

       N       E                     dE             d eps       ncg     rms          rms(c)
DAV:  12    -0.981541541341E+03   -0.78602E-04   -0.97791E-04  5264   0.113E-01    0.769E-02
DAV:  13    -0.981541505905E+03    0.35436E-04   -0.13041E-04  2912   0.628E-02
   1 F= -.98154151E+03 E0= -.98153970E+03  d E =-.361393E-02
```

The transitions use 736 bands on a 3×3×3 mesh, and are amplified 2e+07 times. These are VASP's rows round the strongest, with the energy in eV on its own scale and ε₂ along xx, yy and zz, cut of the off-diagonal columns, which aren't used:

```
  25331.266997387414      0.096436184826      0.000894065530      0.079525246997
  25331.292565681426      0.329741890913      0.003852955776      0.273529425318
  25331.318133975441      0.735737692987      0.010846421769      0.618343501316
  25331.343702269456      1.166858676319      0.021047858905      1.037994583065
  25331.369270563471      1.509472508623      0.031146879765      1.540144261375
  25331.394838857483      1.786107619365      0.039955934332      2.167161182053
  25331.420407151498      1.902156779377      0.046978302579      2.630468958522
  25331.445975445513      1.680534033395      0.050466914161      2.503006036444
  25331.471543739528      1.234904475890      0.057528613645      1.888849457226
  25331.497112033539      0.909743780925      0.075946023429      1.344313493090
  25331.522680327555      0.869003243199      0.089699497375      1.112670818122
  25331.548248621570      1.059089764518      0.086299525360      1.039286745385
  25331.573816915585      1.378960046826      0.087203942469      1.003620714998
```

In the strongest row the mean of xx, yy and zz is 1.53, so before any further broadening σ = 25331.4 eV × (1.53/2e+07) × 858 Å³/(ħc = 1973.3 eV Å) = 0.0841 Mb, as 1 Å² is 100 Mb. The table's scale differs from the bands' by a constant, and on theirs that row is at 9.70 eV.

With the PAW file's arbitrary constant, the hole changes the energy by (-981.540) − (-991.429) = 9.889 eV, and the lowest empty level is at 2.896 eV. So on the scale with that constant, which isn't the photon's energy, the transitions begin at 12.785 eV. This site stands for Ag1.

### ZnAgF3, a competing phase

Within 0.02 Å its space group is Imma, and its cell of 10 atoms has these vectors in Å, which fix x, y and z: a₁ = (-2.7863, 3.8966, 2.8195); a₂ = (2.7863, -3.8966, 2.8195); a₃ = (2.7863, 3.8966, -2.8195). Each atom's number in VASP's tables for this cell (a supercell has its own), its site and its fractional coordinates are:

(This output is printed above, under “NMR shieldings of KTl2Zn12Ag6Au3F36, polymorph F1-3”.)

(This table is printed above, under “NMR shieldings of KTl2Zn12Ag6Au3F36, polymorph F1-3”.)

Its holes are made in a supercell of 60 atoms, in which a hole's images lie at least 9.6 Å away. The electron leaves the cell, whose charge a uniform background cancels.

With this electronic permittivity, from r²SCAN for independent particles, the images' energy is 0.815 eV.

(This output is printed above, under “Core-level photoemission of KTl2Zn12Ag6Au3F36, polymorph F1-3”.)

A hole in F1's 1s shell, on a 2×2×2 mesh. The settings with the hole are below, and then the last cycles without it and with it.

(This output is printed above, under “Core-level photoemission of KTl2Zn12Ag6Au3F36, polymorph F1-3”.)

The transitions use 688 bands on a 3×3×3 mesh, and are amplified 20000 times. These are VASP's rows round the strongest, with the energy in eV on its own scale and ε₂ along xx, yy and zz, cut of the off-diagonal columns, which aren't used:

```
    670.936602347214      0.739590858000      0.138713626933      0.906931369498
    670.959882729181      0.500344065812      0.119594417171      0.593148459467
    670.983163111148      0.448757601521      0.106090571275      0.504728878463
    671.006443493115      0.753908002462      0.101059574137      0.858581469038
    671.029723875082      1.444057730806      0.102456918606      1.645762303833
    671.053004257049      2.260671043248      0.112689607678      2.496919230564
    671.076284639016      2.682635453942      0.126025550795      2.824574823506
    671.099565020983      2.351903144366      0.118811211174      2.356424117514
    671.122845402950      1.483827562696      0.082721105897      1.426870251008
    671.146125784918      0.670747803433      0.043987125829      0.629815856131
    671.169406166885      0.281110264246      0.033356831187      0.275635879313
    671.192686548852      0.272455203280      0.061529150619      0.299587401824
    671.215966930819      0.429860027392      0.117986978646      0.491013782166
```

In the strongest row the mean of xx, yy and zz is 1.88, so before any further broadening σ = 671.1 eV × (1.88/20000) × 735 Å³/(ħc = 1973.3 eV Å) = 2.35 Mb, as 1 Å² is 100 Mb. The table's scale differs from the bands' by a constant, and on theirs that row is at 7.69 eV.

With the PAW file's arbitrary constant, the hole changes the energy by (-774.465) − (-595.829) = -178.636 eV, and the lowest empty level is at 3.076 eV. So on the scale with that constant, which isn't the photon's energy, the transitions begin at -175.560 eV. This site stands for F1.

A hole in F2's 1s shell, on a 2×2×2 mesh. The settings with the hole are below, and then the last cycles without it and with it.

(This output is printed above, under “Core-level photoemission of KTl2Zn12Ag6Au3F36, polymorph F1-3”.)

The transitions use 688 bands on a 3×3×3 mesh, and are amplified 20000 times. These are VASP's rows round the strongest, with the energy in eV on its own scale and ε₂ along xx, yy and zz, cut of the off-diagonal columns, which aren't used:

```
    671.004658988759      0.087078898581      0.982351218525      0.145969003551
    671.027960812642      0.080749261562      1.229596664252      0.209076924251
    671.051262636525      0.080626772666      1.494294250934      0.286475861411
    671.074564460408      0.084733649330      1.689386052667      0.357527706724
    671.097866284291      0.081855598831      1.914271558008      0.430111042061
    671.121168108174      0.070444606296      2.238158114785      0.475685262079
    671.144469932058      0.054610686510      2.497744089182      0.439721709824
    671.167771755941      0.036739528123      2.570925023350      0.337738073789
    671.191073579824      0.021091011049      2.471361694043      0.231944025204
    671.214375403707      0.012341659838      2.138163660446      0.150454025729
    671.237677227590      0.013075796179      1.666926821019      0.108594183283
    671.260979051473      0.024466217567      1.413587178430      0.133383782272
    671.284280875356      0.043272880336      1.483109053551      0.212045749474
```

In the strongest row the mean of xx, yy and zz is 0.997, so before any further broadening σ = 671.1 eV × (0.997/20000) × 735 Å³/(ħc = 1973.3 eV Å) = 1.25 Mb, as 1 Å² is 100 Mb. The table's scale differs from the bands' by a constant, and on theirs that row is at 7.76 eV.

With the PAW file's arbitrary constant, the hole changes the energy by (-774.399) − (-595.829) = -178.571 eV, and the lowest empty level is at 3.068 eV. So on the scale with that constant, which isn't the photon's energy, the transitions begin at -175.502 eV. This site stands for F2.

A hole in Zn1's 1s shell, on a 2×2×2 mesh. The settings with the hole are below, and then the last cycles without it and with it.

```
ENCUT = 450
LREAL = Auto
NBANDS = 273
ISMEAR = 0
SIGMA = 0.03
METAGGA = R2SCAN
ICORELEVEL = 2
CLNT = 2
CLN = 1
CLL = 0
CLZ = 1
NELECT = 528.0

       N       E                     dE             d eps       ncg     rms          rms(c)
DAV:   7    -0.595896017534E+03   -0.75863E-04   -0.12147E-04  2584   0.704E-02    0.208E-02
DAV:   8    -0.595896062627E+03   -0.45093E-04   -0.11022E-04  2472   0.688E-02
   1 F= -.59589606E+03 E0= -.59589606E+03  d E =-.680525E-20
the core state eigenenergies are
  37-  1s  -9580.6212  2s  -1170.6498  2p  -1017.5642  3s   -129.9389  3p    -83.3640

       N       E                     dE             d eps       ncg     rms          rms(c)
DAV:  12    -0.693575405721E+03    0.20411E-04   -0.89767E-04  4160   0.130E-01    0.967E-02
DAV:  13    -0.693575403992E+03    0.17292E-05   -0.68855E-05  2480   0.315E-02
   1 F= -.69357540E+03 E0= -.69357540E+03  d E =-.197416E-13
```

The transitions use 688 bands on a 3×3×3 mesh, and are amplified 4e+06 times. These are VASP's rows round the strongest, with the energy in eV on its own scale and ε₂ along xx, yy and zz, cut of the off-diagonal columns, which aren't used:

```
   9537.358169295829      3.624096739768      1.188355497563      1.272685902613
   9537.382523359911      3.071255592065      1.081261648189      1.212970588170
   9537.406877423991      2.362992743841      0.903125053476      1.496034119529
   9537.431231488074      1.809651992505      0.774101137694      2.117710907018
   9537.455585552154      1.678054612770      0.871116864893      2.938813727036
   9537.479939616236      1.788798170248      1.182500441156      3.794961427142
   9537.504293680318      1.695846731984      1.436638907978      4.274492429375
   9537.528647744399      1.382517447299      1.403214729057      3.920050182210
   9537.553001808481      1.221799653965      1.127241976741      2.897777156957
   9537.577355872561      1.342303779366      0.859494848371      1.919080440606
   9537.601709936644      1.569923224702      0.883367842199      1.472051481535
   9537.626064000724      1.749155870551      1.311653642954      1.411652418069
   9537.650418064806      1.894839248556      1.983315329711      1.354142547390
```

In the strongest row the mean of xx, yy and zz is 2.47, so before any further broadening σ = 9537.5 eV × (2.47/4e+06) × 735 Å³/(ħc = 1973.3 eV Å) = 0.219 Mb, as 1 Å² is 100 Mb. The table's scale differs from the bands' by a constant, and on theirs that row is at 12.56 eV.

With the PAW file's arbitrary constant, the hole changes the energy by (-693.575) − (-595.896) = -97.679 eV, and the lowest empty level is at 3.054 eV. So on the scale with that constant, which isn't the photon's energy, the transitions begin at -94.625 eV. This site stands for Zn1.

A hole in Ag1's 1s shell, on a 2×2×2 mesh. The settings with the hole are below, and then the last cycles without it and with it.

```
ENCUT = 450
LREAL = Auto
NBANDS = 277
ISMEAR = 0
SIGMA = 0.03
NELECT = 536.0
METAGGA = R2SCAN
ICORELEVEL = 2
CLNT = 3
CLN = 1
CLL = 0
CLZ = 1

       N       E                     dE             d eps       ncg     rms          rms(c)
DAV:   9    -0.593771035909E+03    0.59992E-04   -0.93296E-04  4443   0.982E-02    0.631E-02
DAV:  10    -0.593770980068E+03    0.55841E-04   -0.67584E-05  2384   0.669E-02
   1 F= -.59377098E+03 E0= -.59377098E+03  d E =-.173110E-19
the core state eigenenergies are
  49-  1s -25427.2067  2s  -3760.5709  2p  -3378.2393  3s   -693.3848  3p   -566.5520
       3d   -366.4796

       N       E                     dE             d eps       ncg     rms          rms(c)
DAV:  23    -0.582629477809E+03    0.15937E-03   -0.72089E-03  4603   0.298E-01    0.800E-01
DAV:  24    -0.582629475245E+03    0.25632E-05   -0.58919E-04  4864   0.812E-02
   1 F= -.58262948E+03 E0= -.58262948E+03  d E =-.155838E-31
```

The transitions use 688 bands on a 3×3×3 mesh, and are amplified 2e+07 times. These are VASP's rows round the strongest, with the energy in eV on its own scale and ε₂ along xx, yy and zz, cut of the off-diagonal columns, which aren't used:

```
  25331.454588713987      1.515567129598      0.858375715763      0.625230761806
  25331.480177170881      1.602860928394      0.796315059188      0.566098360691
  25331.505765627779      1.219404900196      0.582421760661      0.702250144741
  25331.531354084673      0.966747090019      0.503698424450      1.031883327679
  25331.556942541567      1.369930519792      0.634109867771      1.238575220747
  25331.582530998461      2.258760143619      0.763649760093      1.152735964412
  25331.608119455355      2.932942376768      0.737117991895      0.933632137663
  25331.633707912250      2.864926422543      0.611780871417      0.803263982402
  25331.659296369144      2.270749833481      0.516249844785      0.948001447187
  25331.684884826038      1.668090962970      0.484657780122      1.399954836356
  25331.710473282932      1.240840715011      0.485264420154      1.895061495432
  25331.736061739826      0.865528315880      0.468444356551      1.987700634602
  25331.761650196720      0.499447341065      0.379245966851      1.578401817030
```

In the strongest row the mean of xx, yy and zz is 1.53, so before any further broadening σ = 25331.6 eV × (1.53/2e+07) × 735 Å³/(ħc = 1973.3 eV Å) = 0.0724 Mb, as 1 Å² is 100 Mb. The table's scale differs from the bands' by a constant, and on theirs that row is at 9.89 eV.

With the PAW file's arbitrary constant, the hole changes the energy by (-582.629) − (-593.771) = 11.142 eV, and the lowest empty level is at 2.782 eV. So on the scale with that constant, which isn't the photon's energy, the transitions begin at 13.924 eV. This site stands for Ag1.

### KZnF3, a competing phase

Within 0.02 Å its space group is Pm-3m, and its cell of 5 atoms has these vectors in Å, which fix x, y and z: a₁ = (4.0309, 0.0000, 0.0000); a₂ = (0.0000, 4.0309, 0.0000); a₃ = (0.0000, 0.0000, 4.0309). Each atom's number in VASP's tables for this cell (a supercell has its own), its site and its fractional coordinates are:

```
  1 F1    0.00000 0.00000 0.50000
  2 F1    0.50000 0.00000 0.00000
  3 F1    0.00000 0.50000 0.00000
  4 K1    0.50000 0.50000 0.50000
  5 Zn1   0.00000 0.00000 0.00000
```

(This table is printed above, under “NMR shieldings of KTl2Zn12Ag6Au3F36, polymorph F1-3”.)

Its holes are made in a supercell of 45 atoms, in which a hole's images lie at least 9.0 Å away. The electron leaves the cell, whose charge a uniform background cancels.

With this electronic permittivity, from r²SCAN for independent particles, the images' energy is 1.090 eV.

(This output is printed above, under “Core-level photoemission of KTl2Zn12Ag6Au3F36, polymorph F1-3”.)

A hole in F1's 1s shell, on a 2×2×2 mesh. The settings with the hole are below, and then the last cycles without it and with it.

(This output is printed above, under “Core-level photoemission of KTl2Zn12Ag6Au3F36, polymorph F1-3”.)

The transitions use 528 bands on a 3×3×3 mesh, and are amplified 20000 times. These are VASP's rows round the strongest, with the energy in eV on its own scale and ε₂ along xx, yy and zz, cut of the off-diagonal columns, which aren't used:

```
    670.232534966537      2.285153070136      3.558261174630      0.025297684628
    670.255688356281      3.009515169760      4.941147661397      0.044438182567
    670.278841746026      4.065396928561      6.135615840657      0.059450334292
    670.301995135771      5.838656845691      6.429650779295      0.066964892255
    670.325148525515      8.226547931891      5.711684416009      0.071826251221
    670.348301915260     10.144115338274      4.937955791331      0.074346388143
    670.371455305005     10.214216524171      5.053171784442      0.068384833316
    670.394608694749      8.423463598760      5.736997707455      0.056087392401
    670.417762084494      6.145514715978      6.045903610987      0.047385139696
    670.440915474239      4.230676983850      5.597059638487      0.043049942846
    670.464068863983      2.590177208557      4.470572399021      0.036932967369
    670.487222253728      1.319187863229      2.945869778894      0.030917510692
    670.510375643472      0.683992253934      1.548892675476      0.030659368201
```

In the strongest row the mean of xx, yy and zz is 5.11, so before any further broadening σ = 670.4 eV × (5.11/20000) × 589 Å³/(ħc = 1973.3 eV Å) = 5.12 Mb, as 1 Å² is 100 Mb. The table's scale differs from the bands' by a constant, and on theirs that row is at 6.99 eV.

With the PAW file's arbitrary constant, the hole changes the energy by (-520.151) − (-344.544) = -175.608 eV, and the lowest empty level is at 2.040 eV. So on the scale with that constant, which isn't the photon's energy, the transitions begin at -173.567 eV. This site stands for F1.

A hole in K1's 1s shell, on a 2×2×2 mesh. The settings with the hole are below, and then the last cycles without it and with it.

```
ENCUT = 450
LREAL = Auto
NBANDS = 189
ISMEAR = 0
SIGMA = 0.03
NELECT = 362.0
METAGGA = R2SCAN
ICORELEVEL = 2
CLNT = 2
CLN = 1
CLL = 0
CLZ = 1

       N       E                     dE             d eps       ncg     rms          rms(c)
DAV:   8    -0.347110509747E+03   -0.17987E-03   -0.93396E-05  1024   0.615E-02    0.198E-02
DAV:   9    -0.347110534409E+03   -0.24662E-04   -0.37577E-05   848   0.548E-02
   1 F= -.34711053E+03 E0= -.34711053E+03  d E =-.988050E-27
the core state eigenenergies are
  28-  1s  -3554.1190  2s   -358.6357  2p   -285.5885

       N       E                     dE             d eps       ncg     rms          rms(c)
DAV:  16    -0.363523163406E+03    0.14743E-03   -0.41401E-04  1880   0.140E-01    0.149E-01
DAV:  17    -0.363523185985E+03   -0.22580E-04   -0.35150E-04  1648   0.692E-02
   1 F= -.36352319E+03 E0= -.36352319E+03  d E =-.504983E-35
```

The transitions use 528 bands on a 3×3×3 mesh, and are amplified 500000 times. These are VASP's rows round the strongest, with the energy in eV on its own scale and ε₂ along xx, yy and zz, cut of the off-diagonal columns, which aren't used:

```
   3536.014732032484      0.407103771882      0.407103771882      0.407103771882
   3536.039430258008      0.412918988911      0.412918988911      0.412918988911
   3536.064128483531      0.706171627702      0.706171627702      0.706171627702
   3536.088826709055      1.496456982930      1.496456982930      1.496456982930
   3536.113524934579      2.519800724659      2.519800724659      2.519800724659
   3536.138223160103      3.189399473178      3.189399473178      3.189399473178
   3536.162921385626      3.229251717713      3.229251717713      3.229251717713
   3536.187619611150      2.774703068406      2.774703068406      2.774703068406
   3536.212317836674      2.168224239071      2.168224239071      2.168224239071
   3536.237016062198      1.638155832324      1.638155832324      1.638155832324
   3536.261714287722      1.096439689997      1.096439689997      1.096439689997
   3536.286412513245      0.578394798998      0.578394798998      0.578394798998
   3536.311110738769      0.319586757960      0.319586757960      0.319586757960
```

In the strongest row the mean of xx, yy and zz is 3.23, so before any further broadening σ = 3536.2 eV × (3.23/500000) × 589 Å³/(ħc = 1973.3 eV Å) = 0.682 Mb, as 1 Å² is 100 Mb. The table's scale differs from the bands' by a constant, and on theirs that row is at 11.95 eV.

With the PAW file's arbitrary constant, the hole changes the energy by (-363.523) − (-347.111) = -16.413 eV, and the lowest empty level is at 2.538 eV. So on the scale with that constant, which isn't the photon's energy, the transitions begin at -13.875 eV. This site stands for K1.

A hole in Zn1's 1s shell, on a 2×2×2 mesh. The settings with the hole are below, and then the last cycles without it and with it.

```
ENCUT = 450
LREAL = Auto
NBANDS = 188
ISMEAR = 0
SIGMA = 0.03
METAGGA = R2SCAN
ICORELEVEL = 2
CLNT = 3
CLN = 1
CLL = 0
CLZ = 1
NELECT = 360.0

       N       E                     dE             d eps       ncg     rms          rms(c)
DAV:   8    -0.344623539883E+03   -0.12208E-03   -0.63659E-05   888   0.669E-02    0.945E-03
DAV:   9    -0.344623563146E+03   -0.23263E-04   -0.31586E-05   840   0.699E-02
   1 F= -.34462356E+03 E0= -.34462356E+03  d E =-.231103E-15
the core state eigenenergies are
  37-  1s  -9583.4604  2s  -1173.4945  2p  -1020.4084  3s   -132.7827  3p    -86.2081

       N       E                     dE             d eps       ncg     rms          rms(c)
DAV:  14    -0.439458190002E+03    0.25933E-03   -0.94238E-04  2008   0.166E-01    0.447E-02
DAV:  15    -0.439458198291E+03   -0.82891E-05   -0.23658E-04  1192   0.575E-02
   1 F= -.43945820E+03 E0= -.43945820E+03  d E =-.204035E-19
```

The transitions use 528 bands on a 3×3×3 mesh, and are amplified 4e+06 times. These are VASP's rows round the strongest, with the energy in eV on its own scale and ε₂ along xx, yy and zz, cut of the off-diagonal columns, which aren't used:

```
   9535.895254191539      2.909443587644      2.909443587644      2.909443587644
   9535.919575015081      3.327880730598      3.327880730598      3.327880730598
   9535.943895838624      4.738612324747      4.738612324747      4.738612324747
   9535.968216662166      6.726839312916      6.726839312916      6.726839312916
   9535.992537485708      8.587253288780      8.587253288780      8.587253288780
   9536.016858309251     10.183142931040     10.183142931040     10.183142931040
   9536.041179132793     11.251770252899     11.251770252899     11.251770252899
   9536.065499956334     10.700096117522     10.700096117522     10.700096117522
   9536.089820779876      8.478329554186      8.478329554186      8.478329554186
   9536.114141603419      6.226666526741      6.226666526741      6.226666526741
   9536.138462426961      4.603539312194      4.603539312194      4.603539312194
   9536.162783250504      2.994006985462      2.994006985462      2.994006985462
   9536.187104074046      1.520748342359      1.520748342359      1.520748342359
```

In the strongest row the mean of xx, yy and zz is 11.3, so before any further broadening σ = 9536.0 eV × (11.3/4e+06) × 589 Å³/(ħc = 1973.3 eV Å) = 0.801 Mb, as 1 Å² is 100 Mb. The table's scale differs from the bands' by a constant, and on theirs that row is at 11.10 eV.

With the PAW file's arbitrary constant, the hole changes the energy by (-439.458) − (-344.624) = -94.835 eV, and the lowest empty level is at 1.409 eV. So on the scale with that constant, which isn't the photon's energy, the transitions begin at -93.426 eV. This site stands for Zn1.

### AgAu3, a competing phase

Within 0.02 Å its space group is Pm-3m, and its cell of 4 atoms has these vectors in Å, which fix x, y and z: a₁ = (4.0944, 0.0000, 0.0000); a₂ = (0.0000, 4.0944, 0.0000); a₃ = (0.0000, 0.0000, 4.0944). Each atom's number in VASP's tables for this cell (a supercell has its own), its site and its fractional coordinates are:

```
  1 Ag1   0.50000 0.50000 0.50000
  2 Au1   0.50000 0.00000 0.00000
  3 Au1   0.00000 0.50000 0.00000
  4 Au1   0.00000 0.00000 0.50000
```

| Site | Atoms in the cell | Neighbours (within 1.2 times either atom's nearest, as they are or scaled by covalent radii, with no atom but hydrogen between; a cation among anions lists only those) |
| --- | --- | --- |
| Ag1 | 1 | 12 Au at 2.90 Å |
| Au1 | 3 | 4 Ag at 2.90 Å; 8 Au at 2.90 Å |

Its holes are made in a supercell of 36 atoms, in which a hole's images lie at least 9.2 Å away. It has no gap, so the electron stays in the cell, at the Fermi level.

A hole in Ag1's 1s shell, on a 4×4×4 mesh. The settings with the hole are below, and then the last cycles without it and with it.

```
ENCUT = 450
LREAL = Auto
NBANDS = 219
ISMEAR = 0
SIGMA = 0.1
NELECT = 405.0
METAGGA = R2SCAN
ICORELEVEL = 2
CLNT = 1
CLN = 1
CLL = 0
CLZ = 1

       N       E                     dE             d eps       ncg     rms          rms(c)
DAV:   6    -0.155822060530E+04    0.14230E-03   -0.16071E-03 11370   0.548E-01    0.409E-02
DAV:   7    -0.155822061864E+04   -0.13339E-04   -0.18546E-04  7635   0.107E-01
   1 F= -.15582206E+04 E0= -.15582005E+04  d E =-.401878E-01
the core state eigenenergies are
   1-  1s -25423.2107  2s  -3756.7305  2p  -3374.3927  3s   -689.5131  3p   -562.6815
       3d   -362.6198

       N       E                     dE             d eps       ncg     rms          rms(c)
DAV:   9    -0.154371730248E+04    0.81014E-05   -0.68127E-04  8955   0.159E-01    0.505E-02
DAV:  10    -0.154371729884E+04    0.36465E-05   -0.11352E-04  5010   0.283E-02
   1 F= -.15437173E+04 E0= -.15436954E+04  d E =-.437976E-01
```

The transitions use 600 bands on a 5×5×5 mesh, and are amplified 2e+07 times. These are VASP's rows round the strongest, with the energy in eV on its own scale and ε₂ along xx, yy and zz, cut of the off-diagonal columns, which aren't used:

```
  25341.196802606093      0.428208342396      0.428208342396      0.428208342396
  25341.222382527747      0.414234534009      0.414234534009      0.414234534009
  25341.247962449401      0.421603704555      0.421603704555      0.421603704555
  25341.273542371055      0.484194049079      0.484194049079      0.484194049079
  25341.299122292708      0.548842352425      0.548842352425      0.548842352425
  25341.324702214362      0.577028621012      0.577028621012      0.577028621012
  25341.350282136020      0.583986347978      0.583986347978      0.583986347978
  25341.375862057674      0.576521267074      0.576521267074      0.576521267074
  25341.401441979328      0.550550304436      0.550550304436      0.550550304436
  25341.427021900981      0.503898230299      0.503898230299      0.503898230299
  25341.452601822635      0.417726249175      0.417726249175      0.417726249175
  25341.478181744289      0.314559504616      0.314559504616      0.314559504616
  25341.503761665947      0.257060541302      0.257060541302      0.257060541302
```

In the strongest row the mean of xx, yy and zz is 0.584, so before any further broadening σ = 25341.4 eV × (0.584/2e+07) × 618 Å³/(ħc = 1973.3 eV Å) = 0.0232 Mb, as 1 Å² is 100 Mb. The table's scale differs from the bands' by a constant, and on theirs that row is at 19.63 eV.

With the PAW file's arbitrary constant, the hole changes the energy by (-1543.695) − (-1558.201) = 14.505 eV, and the lowest empty level is at 9.036 eV, with the Fermi level at 9.005. So on the scale with that constant, which isn't the photon's energy, the transitions begin at 14.537 eV. This site stands for Ag1.

### The spectra

Each is the mean over directions and sites, broadened by a Gaussian of 0.7 eV and a Lorentzian of 0.4 eV. Energies are counted from where the reference's curve first reaches half its greatest height. Two crystals' maxima need not be the same features. So the reference's whole curve is moved, in steps of 0.01 eV up to 4 either way, and scaled, until it fits the other best by least squares, leaving out the last 4 eV. The misfit is the root mean square of what is left, as a share of the curve's own, and the shift is given only where that is under 15%. Transitions are kept up to 20 eV above the lowest empty level, or until bands run out, so an edge with weak low states ends soon after its main peak. A charged cell's images would raise a tightly bound final state by their energy and lower a free one by as much, so they aren't corrected for. The error bar is the largest of the difference between two crystals' image energies, the fit's own uncertainty, taken as half the range of shifts whose misfit is within a tenth of the best, and the spectra's step of 0.05 eV. Au's edge in KTl2Zn12Ag6Au3F36 wasn't calculated. Tl's edge in KTl2Zn12Ag6Au3F36 wasn't calculated. In F1-3 these sites' edges stand in for their element's other sites: F4, F8, F24 and F28 (of 36 sites); Zn9 and Zn12 (of 12 sites); Ag1, Ag2, Ag3 and Ag6 (of 6 sites). A hole on F closes or all but closes the gap in TlAg2F5, so its charge may spread there. A hole on Ag closes or all but closes the gap in KTl2Zn12Ag6Au3F36, TlAg2F5, so its charge may spread there.

#### F

The curves' zero, the half height of ZnF2's, lies at -171.91 eV on the scale with the file's constant. The cross-sections are in Mb per atom.

| Energy (eV) | KTl2Zn12Ag6Au3F36 (F1-3) | ZnF2 | TlAg2F5 | ZnAgF3 | KZnF3 |
| --- | --- | --- | --- | --- | --- |
| -8.55 | 0 | 0 | 0.00162 | 0 | 0 |
| -8.30 | 0 | 0 | 0.00185 | 0 | 0 |
| -8.05 | 0 | 0 | 0.00213 | 0 | 0 |
| -7.80 | 0 | 0 | 0.0025 | 0 | 0 |
| -7.55 | 0.000623 | 0 | 0.00303 | 0 | 0 |
| -7.30 | 0.000811 | 0 | 0.00388 | 0 | 0 |
| -7.05 | 0.00106 | 0 | 0.00499 | 0 | 0 |
| -6.80 | 0.00129 | 0 | 0.00638 | 0.000688 | 0 |
| -6.55 | 0.00159 | 0 | 0.00835 | 0.00101 | 0 |
| -6.30 | 0.00193 | 0 | 0.0117 | 0.00132 | 0 |
| -6.05 | 0.00238 | 0 | 0.0183 | 0.00162 | 0 |
| -5.80 | 0.00292 | 0 | 0.0314 | 0.00198 | 0 |
| -5.55 | 0.0036 | 0.000731 | 0.0551 | 0.00243 | 0 |
| -5.30 | 0.00446 | 0.00103 | 0.0882 | 0.00296 | 0.00129 |
| -5.05 | 0.00558 | 0.00165 | 0.124 | 0.00371 | 0.00173 |
| -4.80 | 0.00711 | 0.00219 | 0.155 | 0.00466 | 0.00206 |
| -4.55 | 0.0093 | 0.00271 | 0.185 | 0.00564 | 0.00245 |
| -4.30 | 0.013 | 0.00329 | 0.207 | 0.00672 | 0.0028 |
| -4.05 | 0.0204 | 0.00405 | 0.21 | 0.00824 | 0.00324 |
| -3.80 | 0.0363 | 0.00478 | 0.191 | 0.0105 | 0.00381 |
| -3.55 | 0.0639 | 0.00569 | 0.159 | 0.0139 | 0.00445 |
| -3.30 | 0.0935 | 0.00665 | 0.126 | 0.019 | 0.00521 |
| -3.05 | 0.107 | 0.00779 | 0.098 | 0.0256 | 0.00618 |
| -2.80 | 0.104 | 0.00926 | 0.0791 | 0.0349 | 0.00763 |
| -2.55 | 0.105 | 0.0112 | 0.0746 | 0.0518 | 0.0104 |
| -2.30 | 0.124 | 0.014 | 0.0935 | 0.0824 | 0.0128 |
| -2.05 | 0.156 | 0.0183 | 0.146 | 0.125 | 0.016 |
| -1.80 | 0.192 | 0.0246 | 0.234 | 0.166 | 0.021 |
| -1.55 | 0.226 | 0.0334 | 0.329 | 0.204 | 0.029 |
| -1.30 | 0.25 | 0.0454 | 0.378 | 0.254 | 0.0407 |
| -1.05 | 0.263 | 0.0646 | 0.36 | 0.321 | 0.058 |
| -0.80 | 0.277 | 0.101 | 0.314 | 0.374 | 0.0904 |
| -0.55 | 0.302 | 0.165 | 0.282 | 0.386 | 0.162 |
| -0.30 | 0.339 | 0.254 | 0.267 | 0.379 | 0.289 |
| -0.05 | 0.379 | 0.353 | 0.254 | 0.39 | 0.433 |
| +0.20 | 0.416 | 0.455 | 0.234 | 0.432 | 0.519 |
| +0.45 | 0.451 | 0.561 | 0.211 | 0.498 | 0.532 |
| +0.70 | 0.48 | 0.648 | 0.19 | 0.57 | 0.498 |
| +0.95 | 0.491 | 0.671 | 0.176 | 0.602 | 0.431 |
| +1.20 | 0.475 | 0.636 | 0.183 | 0.555 | 0.356 |
| +1.45 | 0.437 | 0.604 | 0.227 | 0.464 | 0.307 |
| +1.70 | 0.397 | 0.586 | 0.303 | 0.398 | 0.298 |
| +1.95 | 0.368 | 0.552 | 0.383 | 0.361 | 0.319 |
| +2.20 | 0.356 | 0.496 | 0.443 | 0.323 | 0.36 |
| +2.45 | 0.352 | 0.432 | 0.473 | 0.29 | 0.445 |
| +2.70 | 0.351 | 0.381 | 0.477 | 0.291 | 0.633 |
| +2.95 | 0.351 | 0.355 | 0.472 | 0.339 | 0.92 |
| +3.20 | 0.36 | 0.347 | 0.47 | 0.415 | 1.12 |
| +3.45 | 0.379 | 0.362 | 0.479 | 0.493 | 1.06 |
| +3.70 | 0.401 | 0.409 | 0.487 | 0.557 | 0.829 |
| +3.95 | 0.425 | 0.477 | 0.479 | 0.597 | 0.668 |
| +4.20 | 0.455 | 0.526 | 0.456 | 0.6 | 0.614 |
| +4.45 | 0.489 | 0.541 | 0.438 | 0.569 | 0.6 |
| +4.70 | 0.521 | 0.563 | 0.435 | 0.526 | 0.611 |
| +4.95 | 0.545 | 0.613 | 0.436 | 0.489 | 0.646 |
| +5.20 | 0.559 | 0.647 | 0.431 | 0.453 | 0.667 |
| +5.45 | 0.561 | 0.631 | 0.424 | 0.42 | 0.632 |
| +5.70 | 0.554 | 0.579 | 0.423 | 0.396 | 0.547 |
| +5.95 | 0.545 | 0.523 | 0.426 | 0.381 | 0.446 |
| +6.20 | 0.534 | 0.491 | 0.419 | 0.366 | 0.351 |
| +6.45 | 0.521 | 0.508 | 0.394 | 0.348 | 0.279 |
| +6.70 | 0.506 | 0.579 | 0.362 | 0.33 | 0.232 |
| +6.95 | 0.482 | 0.668 | 0.332 | 0.32 | 0.208 |
| +7.20 | 0.447 | 0.711 | 0.307 | 0.328 | 0.211 |
| +7.45 | 0.406 | 0.686 | 0.286 | 0.35 | 0.254 |
| +7.70 | 0.367 | 0.619 | 0.264 | 0.373 | 0.327 |
| +7.95 | 0.333 | 0.548 | 0.241 | 0.385 | 0.389 |
| +8.20 | 0.304 | 0.486 | 0.221 | 0.382 | 0.41 |
| +8.45 | 0.283 | 0.43 | 0.206 | 0.369 | 0.395 |
| +8.70 | 0.271 | 0.377 | 0.197 | 0.351 | 0.364 |
| +8.95 | 0.266 | 0.331 | 0.188 | 0.329 | 0.332 |
| +9.20 | 0.263 | 0.297 | 0.177 | 0.306 | 0.31 |
| +9.45 | 0.256 | 0.273 | 0.165 | 0.28 | 0.295 |
| +9.70 | 0.243 | 0.255 | 0.154 | 0.252 | 0.281 |
| +9.95 | 0.229 | 0.235 | 0.141 | 0.224 | 0.265 |
| +10.20 | 0.218 | 0.21 | 0.125 | 0.2 | 0.246 |
| +10.45 | 0.209 | 0.185 | 0.111 | 0.183 | 0.221 |
| +10.70 | 0.201 | 0.166 | 0.105 | 0.183 | 0.193 |
| +10.95 | 0.193 | 0.157 | 0.108 | 0.201 | 0.173 |
| +11.20 | 0.187 | 0.15 | 0.122 | 0.231 | 0.162 |
| +11.45 | 0.185 | 0.139 | 0.142 | 0.265 | 0.154 |
| +11.70 | 0.182 | 0.125 | 0.159 | 0.296 | 0.143 |
| +11.95 | 0.177 | 0.116 | 0.173 | 0.319 | 0.129 |
| +12.20 | 0.17 | 0.114 | 0.184 | 0.326 | 0.119 |
| +12.45 | 0.164 | 0.121 | 0.195 | 0.313 | 0.113 |
| +12.70 | 0.162 | 0.13 | 0.211 | 0.288 | 0.103 |
| +12.95 | 0.165 | 0.135 | 0.233 | 0.265 | 0.0875 |
| +13.20 | 0.174 | 0.132 | 0.253 | 0.244 | 0.0749 |
| +13.45 | 0.188 | 0.122 |  | 0.222 | 0.0701 |
| +13.70 | 0.205 | 0.111 |  | 0.198 | 0.0712 |
| +13.95 | 0.221 | 0.103 |  | 0.179 | 0.0757 |
| +14.20 | 0.236 | 0.103 |  | 0.165 | 0.0861 |
| +14.45 | 0.252 | 0.113 |  | 0.155 | 0.109 |
| +14.70 | 0.266 | 0.132 |  | 0.15 | 0.149 |
| +14.95 | 0.275 | 0.148 |  | 0.15 | 0.207 |
| +15.20 | 0.278 | 0.155 |  | 0.152 | 0.265 |
| +15.45 | 0.28 | 0.159 |  |  | 0.298 |
| +15.70 |  | 0.168 |  |  | 0.302 |
| +15.95 |  | 0.178 |  |  | 0.298 |
| +16.20 |  | 0.18 |  |  | 0.313 |
| +16.45 |  | 0.178 |  |  | 0.366 |
| +16.70 |  | 0.183 |  |  | 0.452 |
| +16.95 |  |  |  |  | 0.527 |
| +17.20 |  |  |  |  | 0.542 |

#### K

The curves' zero, the half height of KZnF3's, lies at -8.99 eV on the scale with the file's constant. The cross-sections are in Mb per atom.

| Energy (eV) | KTl2Zn12Ag6Au3F36 (F1-3) | KZnF3 |
| --- | --- | --- |
| -9.85 | 0 | 0 |
| -9.60 | 0 | 0 |
| -9.35 | 0.000122 | 0 |
| -9.10 | 0.000146 | 0 |
| -8.85 | 0.000175 | 0 |
| -8.60 | 0.000211 | 0 |
| -8.35 | 0.000265 | 0 |
| -8.10 | 0.000328 | 0 |
| -7.85 | 0.000414 | 0 |
| -7.60 | 0.000551 | 0 |
| -7.35 | 0.000796 | 0 |
| -7.10 | 0.00127 | 0.000174 |
| -6.85 | 0.00213 | 0.00021 |
| -6.60 | 0.00342 | 0.000254 |
| -6.35 | 0.00505 | 0.000301 |
| -6.10 | 0.00665 | 0.000355 |
| -5.85 | 0.00782 | 0.000418 |
| -5.60 | 0.00852 | 0.000544 |
| -5.35 | 0.00904 | 0.000771 |
| -5.10 | 0.00989 | 0.00103 |
| -4.85 | 0.0112 | 0.00137 |
| -4.60 | 0.0126 | 0.00187 |
| -4.35 | 0.0139 | 0.00251 |
| -4.10 | 0.0157 | 0.00327 |
| -3.85 | 0.0173 | 0.00445 |
| -3.60 | 0.0175 | 0.00672 |
| -3.35 | 0.0173 | 0.0106 |
| -3.10 | 0.0182 | 0.0153 |
| -2.85 | 0.0205 | 0.0191 |
| -2.60 | 0.0229 | 0.0232 |
| -2.35 | 0.0242 | 0.0297 |
| -2.10 | 0.025 | 0.0365 |
| -1.85 | 0.0267 | 0.0386 |
| -1.60 | 0.0287 | 0.0358 |
| -1.35 | 0.03 | 0.0333 |
| -1.10 | 0.031 | 0.0341 |
| -0.85 | 0.0331 | 0.0365 |
| -0.60 | 0.0377 | 0.0399 |
| -0.35 | 0.0457 | 0.0483 |
| -0.10 | 0.0565 | 0.069 |
| +0.15 | 0.0677 | 0.103 |
| +0.40 | 0.0764 | 0.133 |
| +0.65 | 0.0809 | 0.139 |
| +0.90 | 0.0832 | 0.125 |
| +1.15 | 0.089 | 0.11 |
| +1.40 | 0.101 | 0.1 |
| +1.65 | 0.114 | 0.0939 |
| +1.90 | 0.121 | 0.0897 |
| +2.15 | 0.12 | 0.0885 |
| +2.40 | 0.114 | 0.0924 |
| +2.65 | 0.108 | 0.101 |
| +2.90 | 0.102 | 0.11 |
| +3.15 | 0.0957 | 0.112 |
| +3.40 | 0.0906 | 0.107 |
| +3.65 | 0.0877 | 0.104 |
| +3.90 | 0.0873 | 0.112 |
| +4.15 | 0.0885 | 0.134 |
| +4.40 | 0.0921 | 0.157 |
| +4.65 | 0.0989 | 0.158 |
| +4.90 | 0.107 | 0.139 |
| +5.15 | 0.113 | 0.122 |
| +5.40 | 0.116 | 0.121 |
| +5.65 | 0.113 | 0.126 |
| +5.90 | 0.104 | 0.123 |
| +6.15 | 0.0923 | 0.11 |
| +6.40 | 0.0811 | 0.0936 |
| +6.65 | 0.0733 | 0.0788 |
| +6.90 | 0.0696 | 0.0672 |
| +7.15 | 0.0705 | 0.0603 |
| +7.40 | 0.076 | 0.0571 |
| +7.65 | 0.0822 | 0.0555 |
| +7.90 | 0.0834 | 0.0537 |
| +8.15 | 0.0788 | 0.0504 |
| +8.40 | 0.0724 | 0.0453 |
| +8.65 | 0.0674 | 0.0395 |
| +8.90 | 0.0648 | 0.034 |
| +9.15 | 0.0683 | 0.0286 |
| +9.40 | 0.0793 | 0.0232 |
| +9.65 | 0.0887 | 0.019 |
| +9.90 | 0.0851 | 0.0168 |
| +10.15 | 0.0719 | 0.0156 |
| +10.40 | 0.0606 | 0.0143 |
| +10.65 | 0.0553 | 0.0135 |
| +10.90 | 0.0536 | 0.0142 |
| +11.15 | 0.0535 | 0.0163 |
| +11.40 | 0.0535 | 0.0186 |
| +11.65 | 0.052 | 0.0207 |
| +11.90 | 0.0486 | 0.023 |
| +12.15 |  | 0.0259 |
| +12.40 |  | 0.0292 |
| +12.65 |  | 0.0332 |
| +12.90 |  | 0.0384 |
| +13.15 |  | 0.0451 |
| +13.40 |  | 0.0541 |
| +13.65 |  | 0.065 |
| +13.90 |  | 0.0733 |

#### Zn

The curves' zero, the half height of ZnF2's, lies at -88.75 eV on the scale with the file's constant. The cross-sections are in Mb per atom.

| Energy (eV) | KTl2Zn12Ag6Au3F36 (F1-3) | ZnF2 | ZnAgF3 | KZnF3 |
| --- | --- | --- | --- | --- |
| -8.85 | 0 | 0 | 0 | 0 |
| -8.60 | 0 | 0 | 0 | 0 |
| -8.35 | 0 | 0 | 0 | 0 |
| -8.10 | 0 | 0 | 0 | 0 |
| -7.85 | 0 | 0 | 0 | 0 |
| -7.60 | 0 | 0 | 0 | 0 |
| -7.35 | 0 | 0 | 0 | 0 |
| -7.10 | 0 | 0 | 0 | 0 |
| -6.85 | 0 | 0 | 0 | 0 |
| -6.60 | 0 | 0 | 0 | 0 |
| -6.35 | 0.00015 | 0 | 0 | 0 |
| -6.10 | 0.000197 | 0 | 0.000161 | 0 |
| -5.85 | 0.000268 | 0.000151 | 0.000242 | 0.000199 |
| -5.60 | 0.000379 | 0.000211 | 0.000342 | 0.000264 |
| -5.35 | 0.000574 | 0.000279 | 0.000453 | 0.000333 |
| -5.10 | 0.000828 | 0.000388 | 0.000599 | 0.000459 |
| -4.85 | 0.00112 | 0.000505 | 0.00085 | 0.000605 |
| -4.60 | 0.00151 | 0.000632 | 0.00133 | 0.000733 |
| -4.35 | 0.00208 | 0.000763 | 0.00204 | 0.000868 |
| -4.10 | 0.00274 | 0.000933 | 0.00276 | 0.00101 |
| -3.85 | 0.00327 | 0.00116 | 0.0033 | 0.00118 |
| -3.60 | 0.00359 | 0.00157 | 0.00386 | 0.00142 |
| -3.35 | 0.00387 | 0.0023 | 0.00487 | 0.00178 |
| -3.10 | 0.00436 | 0.00339 | 0.00641 | 0.00242 |
| -2.85 | 0.00524 | 0.00458 | 0.00789 | 0.00363 |
| -2.60 | 0.00657 | 0.00568 | 0.00868 | 0.00567 |
| -2.35 | 0.00834 | 0.00692 | 0.009 | 0.0084 |
| -2.10 | 0.0106 | 0.00857 | 0.00947 | 0.0111 |
| -1.85 | 0.0134 | 0.0111 | 0.0101 | 0.0134 |
| -1.60 | 0.0173 | 0.0148 | 0.0106 | 0.0164 |
| -1.35 | 0.0222 | 0.0192 | 0.0113 | 0.0221 |
| -1.10 | 0.0277 | 0.0237 | 0.0134 | 0.0306 |
| -0.85 | 0.0333 | 0.0287 | 0.0182 | 0.0407 |
| -0.60 | 0.0389 | 0.0352 | 0.0264 | 0.0498 |
| -0.35 | 0.0455 | 0.0436 | 0.0381 | 0.0574 |
| -0.10 | 0.0544 | 0.0553 | 0.0504 | 0.0655 |
| +0.15 | 0.0664 | 0.07 | 0.0587 | 0.0773 |
| +0.40 | 0.0802 | 0.0854 | 0.0641 | 0.0935 |
| +0.65 | 0.093 | 0.0978 | 0.072 | 0.108 |
| +0.90 | 0.103 | 0.102 | 0.0833 | 0.11 |
| +1.15 | 0.111 | 0.0991 | 0.0931 | 0.0956 |
| +1.40 | 0.115 | 0.095 | 0.0968 | 0.0753 |
| +1.65 | 0.118 | 0.0958 | 0.094 | 0.0607 |
| +1.90 | 0.119 | 0.101 | 0.0883 | 0.053 |
| +2.15 | 0.12 | 0.11 | 0.0838 | 0.0503 |
| +2.40 | 0.116 | 0.117 | 0.0829 | 0.0515 |
| +2.65 | 0.109 | 0.112 | 0.0877 | 0.0559 |
| +2.90 | 0.1 | 0.093 | 0.0984 | 0.0616 |
| +3.15 | 0.0908 | 0.0694 | 0.112 | 0.0658 |
| +3.40 | 0.0817 | 0.0545 | 0.126 | 0.0675 |
| +3.65 | 0.0742 | 0.0518 | 0.134 | 0.0671 |
| +3.90 | 0.0689 | 0.0586 | 0.134 | 0.0656 |
| +4.15 | 0.0644 | 0.0714 | 0.125 | 0.0693 |
| +4.40 | 0.06 | 0.0845 | 0.115 | 0.0893 |
| +4.65 | 0.0558 | 0.0907 | 0.107 | 0.129 |
| +4.90 | 0.052 | 0.0873 | 0.0971 | 0.164 |
| +5.15 | 0.0488 | 0.0782 | 0.0823 | 0.159 |
| +5.40 | 0.0463 | 0.0681 | 0.0669 | 0.118 |
| +5.65 | 0.0444 | 0.0592 | 0.0555 | 0.0772 |
| +5.90 | 0.0427 | 0.0532 | 0.0462 | 0.0567 |
| +6.15 | 0.0402 | 0.0511 | 0.0382 | 0.0506 |
| +6.40 | 0.0371 | 0.0515 | 0.0327 | 0.0485 |
| +6.65 | 0.0345 | 0.0507 | 0.0292 | 0.0455 |
| +6.90 | 0.0335 | 0.0466 | 0.0263 | 0.0418 |
| +7.15 | 0.0346 | 0.0408 | 0.0232 | 0.0388 |
| +7.40 | 0.0373 | 0.0361 | 0.02 | 0.0365 |
| +7.65 | 0.0395 | 0.0336 | 0.0174 | 0.0335 |
| +7.90 | 0.0385 | 0.0324 | 0.0153 | 0.0289 |
| +8.15 | 0.0341 | 0.0313 | 0.0134 | 0.0241 |
| +8.40 | 0.0292 | 0.0299 | 0.0115 | 0.0208 |
| +8.65 | 0.0262 | 0.0279 | 0.0101 | 0.0192 |
| +8.90 | 0.0252 | 0.0257 | 0.00949 | 0.0186 |
| +9.15 | 0.0257 | 0.0246 | 0.01 | 0.019 |
| +9.40 | 0.0269 | 0.025 | 0.0119 | 0.0205 |
| +9.65 | 0.0281 | 0.0264 | 0.0149 | 0.0227 |
| +9.90 | 0.0287 | 0.0277 | 0.0179 | 0.0243 |
| +10.15 | 0.029 | 0.0285 | 0.0196 | 0.0235 |
| +10.40 | 0.03 | 0.029 | 0.0198 | 0.0197 |
| +10.65 | 0.0315 | 0.0286 | 0.0198 | 0.0148 |
| +10.90 | 0.0325 | 0.0262 | 0.0204 | 0.0114 |
| +11.15 | 0.0326 | 0.0231 | 0.0209 | 0.00996 |
| +11.40 | 0.0318 | 0.0214 | 0.0205 | 0.00952 |
| +11.65 | 0.0306 | 0.0217 | 0.0197 | 0.00913 |
| +11.90 | 0.0294 | 0.0228 | 0.0196 | 0.00898 |
| +12.15 | 0.0282 | 0.0223 | 0.02 | 0.00959 |
| +12.40 | 0.026 | 0.0204 | 0.0205 | 0.0114 |
| +12.65 | 0.0231 | 0.0189 | 0.0213 | 0.0148 |
| +12.90 | 0.0209 | 0.0189 | 0.0228 | 0.0193 |
| +13.15 | 0.0202 | 0.02 |  | 0.0238 |
| +13.40 | 0.0205 | 0.0213 |  | 0.0267 |
| +13.65 | 0.0208 | 0.0227 |  | 0.0273 |
| +13.90 |  | 0.0245 |  | 0.0267 |
| +14.15 |  |  |  | 0.0275 |

#### Ag

The curves' zero, the half height of TlAg2F5's, lies at 19.21 eV on the scale with the file's constant. The cross-sections are in Mb per atom.

| Energy (eV) | KTl2Zn12Ag6Au3F36 (F1-3) | TlAg2F5 | ZnAgF3 | AgAu3 |
| --- | --- | --- | --- | --- |
| -9.45 | 0 | 0 | 0 | 0 |
| -9.20 | 0 | 0 | 0 | 0 |
| -8.95 | 0 | 0 | 0 | 0.0000185 |
| -8.70 | 0 | 0 | 0 | 0.0000221 |
| -8.45 | 0 | 0 | 0 | 0.0000261 |
| -8.20 | 0 | 0 | 0 | 0.0000315 |
| -7.95 | 0 | 0 | 0 | 0.0000378 |
| -7.70 | 0 | 0 | 0 | 0.0000448 |
| -7.45 | 0.0000249 | 0 | 0 | 0.000053 |
| -7.20 | 0.0000315 | 0.0000292 | 0 | 0.0000629 |
| -6.95 | 0.0000381 | 0.0000423 | 0 | 0.0000753 |
| -6.70 | 0.0000466 | 0.0000627 | 0 | 0.0000914 |
| -6.45 | 0.0000575 | 0.0000932 | 0 | 0.000114 |
| -6.20 | 0.0000706 | 0.00014 | 0.0000397 | 0.000144 |
| -5.95 | 0.0000882 | 0.00021 | 0.0000545 | 0.000192 |
| -5.70 | 0.000111 | 0.000311 | 0.0000753 | 0.000276 |
| -5.45 | 0.00014 | 0.000445 | 0.0001 | 0.000449 |
| -5.20 | 0.000184 | 0.000546 | 0.000136 | 0.000812 |
| -4.95 | 0.000242 | 0.000587 | 0.00018 | 0.00144 |
| -4.70 | 0.000326 | 0.000593 | 0.000223 | 0.00222 |
| -4.45 | 0.000439 | 0.000591 | 0.000282 | 0.00286 |
| -4.20 | 0.000615 | 0.000587 | 0.000395 | 0.00327 |
| -3.95 | 0.000912 | 0.000579 | 0.000605 | 0.00356 |
| -3.70 | 0.00135 | 0.00057 | 0.00089 | 0.0038 |
| -3.45 | 0.00187 | 0.000606 | 0.00118 | 0.00393 |
| -3.20 | 0.00244 | 0.000782 | 0.00143 | 0.00388 |
| -2.95 | 0.0031 | 0.00118 | 0.00168 | 0.00373 |
| -2.70 | 0.00401 | 0.0018 | 0.00206 | 0.0037 |
| -2.45 | 0.00516 | 0.00246 | 0.00265 | 0.00382 |
| -2.20 | 0.00616 | 0.00304 | 0.0034 | 0.0039 |
| -1.95 | 0.00672 | 0.00363 | 0.00402 | 0.0038 |
| -1.70 | 0.00701 | 0.00442 | 0.00438 | 0.00365 |
| -1.45 | 0.00733 | 0.00534 | 0.00469 | 0.00359 |
| -1.20 | 0.00777 | 0.00609 | 0.00535 | 0.00371 |
| -0.95 | 0.00855 | 0.00651 | 0.00664 | 0.00402 |
| -0.70 | 0.00978 | 0.00686 | 0.00871 | 0.00443 |
| -0.45 | 0.0113 | 0.00771 | 0.0117 | 0.0048 |
| -0.20 | 0.0131 | 0.0101 | 0.0153 | 0.00512 |
| +0.05 | 0.015 | 0.0151 | 0.0184 | 0.00533 |
| +0.30 | 0.0172 | 0.0216 | 0.0207 | 0.00543 |
| +0.55 | 0.0195 | 0.0255 | 0.0224 | 0.0056 |
| +0.80 | 0.0215 | 0.0253 | 0.0239 | 0.00597 |
| +1.05 | 0.0227 | 0.0226 | 0.0256 | 0.00637 |
| +1.30 | 0.0229 | 0.0197 | 0.0287 | 0.00656 |
| +1.55 | 0.0225 | 0.0177 | 0.0325 | 0.00654 |
| +1.80 | 0.0218 | 0.0173 | 0.0341 | 0.00647 |
| +2.05 | 0.0211 | 0.0183 | 0.0317 | 0.0065 |
| +2.30 | 0.0202 | 0.0202 | 0.0269 | 0.00683 |
| +2.55 | 0.0194 | 0.0218 | 0.0226 | 0.00754 |
| +2.80 | 0.0185 | 0.0223 | 0.0195 | 0.0084 |
| +3.05 | 0.0172 | 0.022 | 0.0173 | 0.00904 |
| +3.30 | 0.0155 | 0.0215 | 0.0154 | 0.0094 |
| +3.55 | 0.0139 | 0.0206 | 0.0139 | 0.00952 |
| +3.80 | 0.0128 | 0.0191 | 0.0128 | 0.00938 |
| +4.05 | 0.0121 | 0.0175 | 0.0118 | 0.00922 |
| +4.30 | 0.0116 | 0.0164 | 0.0106 | 0.00946 |
| +4.55 | 0.0112 | 0.0163 | 0.00934 | 0.0102 |
| +4.80 | 0.0111 | 0.0167 | 0.00824 | 0.0114 |
| +5.05 | 0.0113 | 0.0168 | 0.00734 | 0.0126 |
| +5.30 | 0.0117 | 0.0163 | 0.00647 | 0.0137 |
| +5.55 | 0.0117 | 0.0156 | 0.00557 | 0.0146 |
| +5.80 | 0.0112 | 0.0149 | 0.00475 | 0.0154 |
| +6.05 | 0.0104 | 0.0144 | 0.00428 | 0.0158 |
| +6.30 | 0.00974 | 0.0139 | 0.00432 | 0.0159 |
| +6.55 | 0.00943 | 0.0132 | 0.00486 | 0.0156 |
| +6.80 | 0.00939 | 0.0122 | 0.0058 | 0.0152 |
| +7.05 | 0.00945 | 0.0112 | 0.00691 | 0.0146 |
| +7.30 | 0.00943 | 0.0103 | 0.00783 | 0.014 |
| +7.55 | 0.00917 | 0.00944 | 0.00833 | 0.0132 |
| +7.80 | 0.00871 | 0.00814 | 0.00845 | 0.0125 |
| +8.05 | 0.00827 | 0.00651 | 0.00822 | 0.0119 |
| +8.30 | 0.00802 | 0.0052 | 0.00763 | 0.0116 |
| +8.55 | 0.00794 | 0.00446 | 0.00673 | 0.0114 |
| +8.80 | 0.00793 | 0.00398 | 0.00568 | 0.0112 |
| +9.05 | 0.00786 | 0.00353 | 0.00478 | 0.0107 |
| +9.30 | 0.00771 | 0.00315 | 0.00425 | 0.0101 |
| +9.55 | 0.00753 | 0.00285 | 0.00409 | 0.00962 |
| +9.80 | 0.00747 | 0.00267 | 0.00419 | 0.00925 |
| +10.05 | 0.00763 | 0.00264 | 0.00458 | 0.00891 |
| +10.30 | 0.00786 | 0.00267 | 0.00527 | 0.00851 |
| +10.55 | 0.00781 | 0.00274 | 0.00603 | 0.00807 |
| +10.80 | 0.0074 | 0.00287 | 0.00652 | 0.00762 |
| +11.05 | 0.00682 | 0.00307 | 0.00677 | 0.00728 |
| +11.30 | 0.00622 | 0.00331 | 0.00712 | 0.00723 |
| +11.55 | 0.00572 | 0.00356 | 0.00772 | 0.00745 |
| +11.80 | 0.00538 | 0.00373 | 0.00815 | 0.0078 |
| +12.05 | 0.00518 | 0.00375 | 0.00808 | 0.00837 |
| +12.30 | 0.00515 | 0.00364 | 0.00775 | 0.00947 |
| +12.55 | 0.00529 |  | 0.00761 | 0.0109 |
| +12.80 | 0.00548 |  | 0.00781 | 0.012 |
| +13.05 | 0.00558 |  | 0.00819 | 0.0124 |
| +13.30 | 0.00551 |  | 0.00862 | 0.0122 |
| +13.55 | 0.00532 |  | 0.00889 | 0.0119 |
| +13.80 | 0.00509 |  |  | 0.0116 |
| +14.05 |  |  |  | 0.0112 |

| Element | Phase | Reference | Up to five most prominent maxima, in eV (height in Mb) | Misfit to the reference (%) | Shift that aligns them (eV) |
| --- | --- | --- | --- | --- | --- |
| F | KTl2Zn12Ag6Au3F36 (F1-3) | ZnF2 | +1.0 (0.491), +5.3 (0.561) | 21.5 | shapes differ |
| F | ZnF2 | ZnF2 | +0.9 (0.672), +5.2 (0.648), +7.2 (0.711), +13.0 (0.135) | the reference |  |
| F | TlAg2F5 | ZnF2 | -4.1 (0.212), -1.2 (0.379), +3.8 (0.487) | 31.5 | shapes differ |
| F | ZnAgF3 | ZnF2 | +1.0 (0.602), +4.1 (0.604), +8.0 (0.385), +12.1 (0.326) | 30.1 | shapes differ |
| F | KZnF3 | ZnF2 | +0.4 (0.534), +3.2 (1.13), +5.2 (0.667), +8.2 (0.41) | 46.2 | shapes differ |
| K | KTl2Zn12Ag6Au3F36 (F1-3) | KZnF3 | +2.0 (0.121), +5.4 (0.116), +7.8 (0.0837), +9.7 (0.0892) | 28.8 | shapes differ |
| K | KZnF3 | KZnF3 | -1.9 (0.0387), +0.6 (0.14), +3.1 (0.112), +4.5 (0.161), +5.7 (0.126) | the reference |  |
| Zn | KTl2Zn12Ag6Au3F36 (F1-3) | ZnF2 | +2.1 (0.12), +7.7 (0.0397), +11.0 (0.0327) | 20.9 | shapes differ |
| Zn | ZnF2 | ZnF2 | +0.9 (0.102), +2.4 (0.117), +4.7 (0.0907), +10.4 (0.0291) | the reference |  |
| Zn | ZnAgF3 | ZnF2 | +1.4 (0.0968), +3.7 (0.135) | 37.3 | shapes differ |
| Zn | KZnF3 | ZnF2 | +0.8 (0.111), +5.0 (0.168), +9.9 (0.0244) | 39.0 | shapes differ |
| Ag | KTl2Zn12Ag6Au3F36 (F1-3) | TlAg2F5 | +1.2 (0.023), +5.4 (0.0118) | 22.7 | shapes differ |
| Ag | TlAg2F5 | TlAg2F5 | +0.6 (0.0259), +2.8 (0.0223) | the reference |  |
| Ag | ZnAgF3 | TlAg2F5 | +1.8 (0.0341), +7.7 (0.00845) | 38.4 | shapes differ |
| Ag | AgAu3 | TlAg2F5 | +6.2 (0.0159), +13.0 (0.0124) | 36.7 | shapes differ |

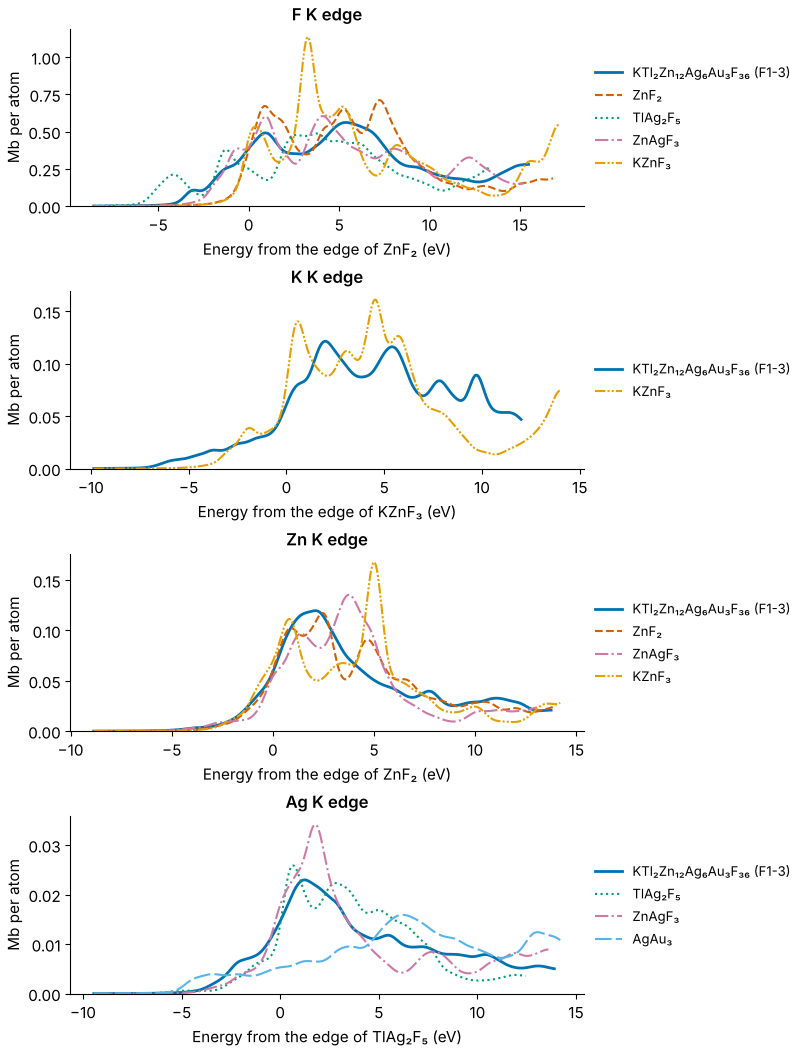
The K edges of a powder of KTl2Zn12Ag6Au3F36 (F1-3) and of its competing phases, with a whole core hole, in r²SCAN. Lines are broadened by a Gaussian of 0.7 eV and a Lorentzian of 0.4 eV. The hole's lifetime isn't included, and would blur a heavy element's edge much more.

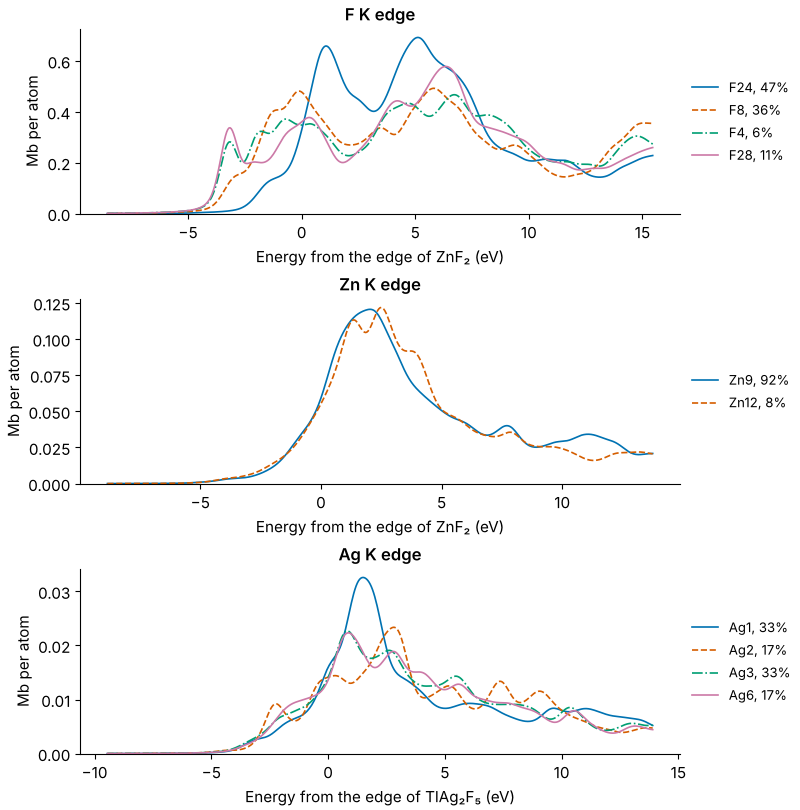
The K edges of single sites of KTl2Zn12Ag6Au3F36 (F1-3), each with the share of the element's atoms that it stands for.

### Wall times

Each is the whole time from the start to the converged result. Like runs can differ several times over from one machine to another.

```
VASP, r²SCAN, ground state, a hole in F4's 1s and its K edge, KTl2Zn12Ag6Au3F36 (F1-3), 120 atoms, 450 eV, 3×2×2 k-points, then 1376 bands on 3×2×2: 78.5 min on 16 virtual CPU cores (AMD EPYC)
VASP, r²SCAN, ground state, a hole in F8's 1s and its K edge, KTl2Zn12Ag6Au3F36 (F1-3), 120 atoms, 450 eV, 3×2×2 k-points, then 1376 bands on 3×2×2: 72.4 min on 16 virtual CPU cores (AMD EPYC)
VASP, r²SCAN, ground state, a hole in F24's 1s and its K edge, KTl2Zn12Ag6Au3F36 (F1-3), 120 atoms, 450 eV, 3×2×2 k-points, then 1376 bands on 3×2×2: 74.0 min on 16 virtual CPU cores (AMD EPYC)
VASP, r²SCAN, ground state, a hole in F28's 1s and its K edge, KTl2Zn12Ag6Au3F36 (F1-3), 120 atoms, 450 eV, 3×2×2 k-points, then 1376 bands on 3×2×2: 58.9 min on 16 virtual CPU cores (AMD EPYC)
VASP, r²SCAN, ground state, a hole in K1's 1s and its K edge, KTl2Zn12Ag6Au3F36 (F1-3), 120 atoms, 450 eV, 3×2×2 k-points, then 1376 bands on 3×2×2: 58.9 min on 16 virtual CPU cores (AMD EPYC)
VASP, r²SCAN, ground state, a hole in Zn9's 1s and its K edge, KTl2Zn12Ag6Au3F36 (F1-3), 120 atoms, 450 eV, 3×2×2 k-points, then 1376 bands on 3×2×2: 98.6 min on 16 virtual CPU cores (AMD EPYC)
VASP, r²SCAN, ground state, a hole in Zn12's 1s and its K edge, KTl2Zn12Ag6Au3F36 (F1-3), 120 atoms, 450 eV, 3×2×2 k-points, then 1376 bands on 3×2×2: 60.5 min on 16 virtual CPU cores (AMD EPYC)
VASP, r²SCAN, ground state, a hole in Ag1's 1s and its K edge, KTl2Zn12Ag6Au3F36 (F1-3), 120 atoms, 450 eV, 3×2×2 k-points, then 1376 bands on 3×2×2: 118.0 min on 16 virtual CPU cores (AMD EPYC)
VASP, r²SCAN, ground state, a hole in Ag2's 1s and its K edge, KTl2Zn12Ag6Au3F36 (F1-3), 120 atoms, 450 eV, 3×2×2 k-points, then 1376 bands on 3×2×2: 93.7 min on 16 virtual CPU cores (AMD EPYC)
VASP, r²SCAN, ground state, a hole in Ag3's 1s and its K edge, KTl2Zn12Ag6Au3F36 (F1-3), 120 atoms, 450 eV, 3×2×2 k-points, then 1376 bands on 3×2×2: 109.5 min on 16 virtual CPU cores (AMD EPYC)
VASP, r²SCAN, ground state, a hole in Ag6's 1s and its K edge, KTl2Zn12Ag6Au3F36 (F1-3), 120 atoms, 450 eV, 3×2×2 k-points, then 1376 bands on 3×2×2: 86.2 min on 16 virtual CPU cores (AMD EPYC)
VASP, r²SCAN, ground state, a hole in F1's 1s and its K edge, ZnF2, 48 atoms, 450 eV, 3×3×3 k-points, then 528 bands on 4×4×4: 15.4 min on 16 virtual CPU cores (Intel(R) Xeon(R) Processor @ 2.80GHz)
VASP, r²SCAN, ground state, a hole in Zn1's 1s and its K edge, ZnF2, 48 atoms, 450 eV, 3×3×3 k-points, then 528 bands on 4×4×4: 12.2 min on 16 virtual CPU cores (AMD EPYC)
VASP, r²SCAN, ground state, a hole in F1's 1s and its K edge, TlAg2F5, 64 atoms, 450 eV, 3×3×2 k-points, then 736 bands on 3×3×3: 20.5 min on 16 virtual CPU cores (AMD EPYC)
VASP, r²SCAN, ground state, a hole in F2's 1s and its K edge, TlAg2F5, 64 atoms, 450 eV, 3×3×2 k-points, then 736 bands on 3×3×3: 22.5 min on 16 virtual CPU cores (AMD EPYC)
VASP, r²SCAN, ground state, a hole in F3's 1s and its K edge, TlAg2F5, 64 atoms, 450 eV, 3×3×2 k-points, then 736 bands on 3×3×3: 11.6 min on 16 virtual CPU cores (AMD EPYC)
VASP, r²SCAN, ground state, a hole in Ag1's 1s and its K edge, TlAg2F5, 64 atoms, 450 eV, 3×3×2 k-points, then 736 bands on 3×3×3: 30.6 min on 16 virtual CPU cores (AMD EPYC)
VASP, r²SCAN, ground state, a hole in F1's 1s and its K edge, ZnAgF3, 60 atoms, 450 eV, 2×2×2 k-points, then 688 bands on 3×3×3: 17.9 min on 16 virtual CPU cores (AMD EPYC)
VASP, r²SCAN, ground state, a hole in F2's 1s and its K edge, ZnAgF3, 60 atoms, 450 eV, 2×2×2 k-points, then 688 bands on 3×3×3: 19.1 min on 16 virtual CPU cores (AMD EPYC)
VASP, r²SCAN, ground state, a hole in Zn1's 1s and its K edge, ZnAgF3, 60 atoms, 450 eV, 2×2×2 k-points, then 688 bands on 3×3×3: 19.5 min on 16 virtual CPU cores (Intel(R) Xeon(R) Processor @ 2.80GHz)
VASP, r²SCAN, ground state, a hole in Ag1's 1s and its K edge, ZnAgF3, 60 atoms, 450 eV, 2×2×2 k-points, then 688 bands on 3×3×3: 23.6 min on 16 virtual CPU cores (AMD EPYC)
VASP, r²SCAN, ground state, a hole in F1's 1s and its K edge, KZnF3, 45 atoms, 450 eV, 2×2×2 k-points, then 528 bands on 3×3×3: 10.1 min on 16 virtual CPU cores (AMD EPYC)
VASP, r²SCAN, ground state, a hole in K1's 1s and its K edge, KZnF3, 45 atoms, 450 eV, 2×2×2 k-points, then 528 bands on 3×3×3: 7.6 min on 16 virtual CPU cores (AMD EPYC)
VASP, r²SCAN, ground state, a hole in Zn1's 1s and its K edge, KZnF3, 45 atoms, 450 eV, 2×2×2 k-points, then 528 bands on 3×3×3: 4.9 min on 16 virtual CPU cores (AMD EPYC)
VASP, r²SCAN, ground state, a hole in Ag1's 1s and its K edge, AgAu3, 36 atoms, 450 eV, 4×4×4 k-points, then 600 bands on 5×5×5: 12.5 min on 60 virtual CPU cores (Intel(R) Xeon(R) Processor)
```

Further known sources of error: forms, sites, paths or phases that the search missed.

## Surface energies, cleavage and equilibrium shape of KTl₂Zn₁₂Ag₆Au₃F₃₆, polymorph F1-3

### Set-up

The slabs are cut from polymorph F1-3, as DFT relaxed it. Miller indices refer to the conventional P1 cell with a = 7.419, b = 9.109 and c = 12.890 Å, α = 102.4°, β = 92.4° and γ = 113.5°.

A face's energy γ is what it costs to make a unit of its area, found from a slab with two faces: γ = (E_slab − N e_crystal)/2A, where the slab has N atoms and A is the area of one side. It sets which faces a crystal shows, where it cleaves, and how much small particles or thin films pay for their surface.

The many faces and cuts are ranked first in PET-MAD, an open machine-learned potential trained on r²SCAN, with the D3 dispersion correction added. The faces tried are the lattice's densest planes and those whose planes of atoms lie furthest apart. Each is cut between every two planes of atoms, through a plane whose atoms can be shared between the two sides, and along the path that breaks the weakest bonds, which needn't be flat. Every slab has the crystal's own composition. The lowest cuts are relaxed with their middle held, first in their own symmetry and then after a random shake of 0.1 Å.

### The ranking in PET-MAD

| Face | Spacing of lattice planes (Å) | Widest empty space between planes of atoms (Å) | Faces of its kind, with their opposites |
| --- | --- | --- | --- |
| (001) | 12.46 | 1.15 | 2 |
| (010) | 8.08 | 0.44 | 2 |
| (0 1 −1) | 7.73 | 0.46 | 2 |
| (1 −1 0) | 6.74 | 1.15 | 2 |
| (100) | 6.73 | 0.32 | 2 |
| (1 0 −1) | 6.31 | 0.22 | 2 |
| (011) | 6.12 | 0.30 | 2 |
| (1 −1 1) | 6.11 | 1.16 | 2 |
| (−1 1 1) | 5.77 | 0.55 | 2 |
| (0 1 −2) | 5.67 | 0.40 | 2 |
| (1 2 −1) | 3.06 | 1.28 | 2 |
| (−1 1 2) | 4.43 | 0.79 | 2 |

For the cuts that were relaxed the program returned the following, with energies in J/m². Each relaxation has at most 90 steps, and a shake is kept only if it gains over 0.02 J/m² and 4%. A result is rejected if an atom moves over 3 Å, atoms come too close, the slab swells by 2.4 Å or its surface energy falls below −0.03 J/m², which may also drop a real reconstruction. Broken bonds are counted for one surface cell, whose area is given. A bond's cutoff is put in the widest gap among that pair's distances in the crystal, between 1.15 and 1.4 times the shortest, which gives 2.98 Å for Ag–F, 2.61 Å for Au–F, 3.18 Å for K–F, 3.39 Å for Tl–F and 2.50 Å for Zn–F.

| Face | Atoms | Area (Å²) | Like sides | Broken bonds | Largest move (Å) | As cut | Relaxed | Shaken |
| --- | --- | --- | --- | --- | --- | --- | --- | --- |
| (001) | 60 | 62.0 | no | 4 Ag–F, 3 Zn–F, 2 K–F | 0.20 | 0.701 | 0.571 | 0.571 |
| (001) | 60 | 62.0 | no | 3 Zn–F, 4 Ag–F, 2 K–F | 0.17 | 0.709 | 0.578 | 0.578 |
| (001) | 60 | 62.0 | no | 6 Ag–F, 6 Tl–F, 3 Zn–F | 1.13 | 0.861 | 0.619 | 0.619 |
| (001) | 60 | 62.0 | no | 6 Tl–F, 9 Ag–F, 3 Zn–F | 1.09 | 0.891 | 0.623 | 0.623 |
| (100) | 120 | 114.7 | no | 10 Zn–F, 8 Ag–F, 4 Tl–F, 2 K–F | 1.79 | 1.012 | 0.655 | 0.655 |
| (1 −1 1) | 120 | 126.4 | no | 7 Tl–F, 9 Ag–F, 9 Zn–F, 2 K–F | 2.60 | 1.170 | 0.715 | 0.659 |
| (0 1 −1) | 120 | 99.9 | no | 9 Zn–F, 8 Ag–F, 5 Tl–F | 2.51 | 1.094 | 0.683 (cut to 40 steps, as more were rejected) | rejected |
| (1 −1 1) | 120 | 126.4 | no | 9 Zn–F, 7 Ag–F, 7 Tl–F, 2 K–F | 2.66 | 1.171 | 0.779 | 0.684 |
| (0 1 −1) | 120 | 99.9 | no | 7 Ag–F, 6 Tl–F, 8 Zn–F, 3 K–F | 1.20 | 1.060 | 0.686 | 0.686 |
| (100) | 120 | 114.7 | no | 10 Zn–F, 9 Ag–F, 1 K–F, 4 Tl–F | 1.77 | 1.236 | 0.687 | 0.687 |
| (010) | 120 | 95.5 | no | 8 Zn–F, 4 Tl–F, 7 Ag–F, 1 Au–F, 1 K–F | 1.60 | 1.199 | 0.688 | 0.688 |
| (0 1 −2) | 120 | 136.1 | no | 7 Tl–F, 12 Zn–F, 8 Ag–F, 2 K–F | 1.11 | 0.995 | 0.689 | 0.689 |
| (0 1 −2) | 120 | 136.1 | no | 12 Zn–F, 7 Tl–F, 8 Ag–F, 2 K–F | 1.51 | 1.007 | 0.697 | 0.697 |
| (1 0 −1) | 120 | 122.4 | no | 5 Tl–F, 6 Ag–F, 12 Zn–F, 1 Au–F, 2 K–F | 1.27 | 1.097 | 0.705 | 0.705 |
| (100) | 120 | 114.7 | no | 9 Ag–F, 10 Zn–F, 1 K–F, 4 Tl–F | 2.70 | 1.137 | 0.707 | 0.707 |
| (1 0 −1) | 120 | 122.4 | no | 12 Zn–F, 5 Tl–F, 1 Au–F, 6 Ag–F, 2 K–F | 1.23 | 1.097 | 0.710 | 0.710 |
| (010) | 120 | 95.5 | no | 8 Ag–F, 9 Zn–F, 4 Tl–F | 1.36 | 1.159 | 0.717 | 0.717 |
| (1 −1 0) | 120 | 114.5 | no | 8 Zn–F, 9 Tl–F, 10 Ag–F, 4 K–F | 2.10 | 1.078 | 0.718 | 0.718 |
| (011) | 120 | 126.3 | no | 14 Ag–F, 6 Tl–F, 8 Zn–F, 2 Au–F, 2 K–F | 1.39 | 1.122 | 0.722 | 0.722 |
| (010) | 120 | 95.5 | no | 8 Zn–F, 9 Ag–F, 6 Tl–F | 1.88 | 1.083 | 0.723 | 0.723 |
| (1 0 −1) | 120 | 122.4 | no | 10 Ag–F, 7 Tl–F, 10 Zn–F, 1 Au–F, 2 K–F | 1.46 | 1.212 | 0.726 | 0.726 |
| (1 −1 0) | 120 | 114.5 | no | 10 Tl–F, 11 Ag–F, 6 Zn–F, 4 K–F | 1.58 | 1.192 | 0.726 | 0.726 |
| (0 1 −1) | 120 | 99.9 | no | 8 Ag–F, 6 Tl–F, 8 Zn–F, 2 K–F | 1.17 | 1.170 | 0.732 | 0.732 |
| (1 −1 0) | 120 | 114.5 | no | 8 Zn–F, 9 Tl–F, 10 Ag–F, 4 K–F | 2.28 | 1.080 | 0.732 | 0.732 |
| (0 1 −1) | 120 | 99.9 | no | 10 Zn–F, 5 Ag–F, 5 Tl–F, 3 K–F | 1.30 | 1.252 | 0.734 | 0.734 |
| (011) | 120 | 126.3 | no | 7 Tl–F, 11 Ag–F, 11 Zn–F | 2.81 | 1.098 | 0.739 | 0.739 |
| (0 1 −2) | 120 | 136.1 | no | 12 Ag–F, 6 Tl–F, 10 Zn–F, 2 K–F | 1.94 | 1.063 | 0.743 | 0.743 |
| (010) | 120 | 95.5 | no | 8 Ag–F, 3 K–F, 8 Zn–F, 2 Tl–F | 1.22 | 1.131 | 0.761 | 0.761 |
| (011) | 120 | 126.3 | no | 8 Ag–F, 10 Zn–F, 2 Au–F, 2 K–F, 6 Tl–F | 1.06 | 1.162 | 0.765 | 0.765 |
| (1 −1 1) | 120 | 126.4 | no | 6 Zn–F, 4 Tl–F, 10 Ag–F, 2 K–F | 2.28 | 1.271 | 0.785 | 0.761 |
| (−1 1 1) | 120 | 133.9 | no | 2 K–F, 13 Ag–F, 6 Zn–F, 6 Tl–F, 3 Au–F | 1.83 | 1.314 | 0.802 | 0.802 |
| (−1 1 1) | 120 | 133.9 | no | 6 Zn–F, 6 Tl–F, 2 K–F, 3 Au–F, 12 Ag–F | 1.81 | 1.319 | 0.808 | 0.808 |
| (1 −1 1) | 120 | 126.4 | no | 6 Zn–F, 12 Ag–F, 4 Tl–F, 2 K–F | 1.56 | 1.254 | 0.811 | 0.811 |
| (1 2 −1) | 180 | 252.7 | no | 7 K–F, 24 Zn–F, 18 Ag–F, 13 Tl–F | 2.20 | 1.219 | 0.825 | 0.823 |
| (1 2 −1) | 180 | 252.7 | no | 27 Ag–F, 8 Tl–F, 24 Zn–F, 1 Au–F | 2.64 | 1.391 | 0.857 | 0.857 |
| (1 0 −1) | 120 | 122.4 | no | 16 Ag–F, 9 Tl–F, 10 Zn–F, 2 K–F | 2.54 | 1.439 | 0.911 | 0.912 |
| (1 −1 0) | 120 | 114.5 | no | 6 Zn–F, 6 Tl–F, 12 Ag–F, 2 K–F | 2.53 | 1.379 | 0.934 | 0.912 |
| (1 2 −1) | 180 | 252.7 | no | 26 Ag–F, 24 Zn–F, 19 Tl–F, 1 Au–F | 2.90 | 1.373 | 0.990 | rejected |
| (1 2 −1) | 180 | 252.7 | no | 8 Tl–F, 24 Zn–F, 23 Ag–F, 4 K–F | 2.32 | 1.416 | 1.017 (cut to 40 steps, as more were rejected) | rejected |
| (−1 1 1) | 120 | 133.9 | no | 8 Zn–F, 21 Ag–F, 1 Au–F, 10 Tl–F | 2.79 | 1.284 | 1.041 (cut to 40 steps, as more were rejected) | rejected |
| (−1 1 2) | 180 | 174.4 | no | 16 Tl–F, 9 Zn–F, 20 Ag–F, 3 Au–F | 1.13 | 1.371 | 1.059 (cut to 15 steps, as more were rejected) | rejected |
| (−1 1 2) | 180 | 174.4 | no | 20 Tl–F, 8 Zn–F, 35 Ag–F, 1 Au–F | 0.97 | 1.574 | 1.143 (cut to 15 steps, as more were rejected) | rejected |
| (−1 1 1) | 120 | 133.9 | no | 6 Zn–F, 12 Tl–F, 25 Ag–F, 4 K–F | 1.15 | 1.845 | 1.281 (cut to 15 steps, as more were rejected) | rejected |
| (−1 1 2) | 180 | 174.4 | no | 26 Ag–F, 16 Tl–F, 6 Zn–F, 2 K–F, 3 Au–F | 2.87 | 1.820 | 1.282 (cut to 40 steps, as more were rejected) | rejected |
| (001) | 60 | 62.0 | no | 14 Ag–F, 10 Tl–F | 1.39 | 1.700 | 1.287 (cut to 40 steps, as more were rejected) | rejected |
| (−1 1 2) | 180 | 174.4 | no | 39 Ag–F, 22 Tl–F, 6 Zn–F, 4 K–F | 1.15 | 2.017 | 1.538 (cut to 15 steps, as more were rejected) | rejected |
| (001) | 60 | 62.0 | no | 14 Ag–F, 10 Tl–F | 2.93 | 2.260 | 1.655 | 1.646 |

A face's best cut is its lowest, though a tie within 5% goes to one with like sides, and then to the one with fewest atoms. The whole ranking took 30 minutes on a machine with 16 CPU cores.

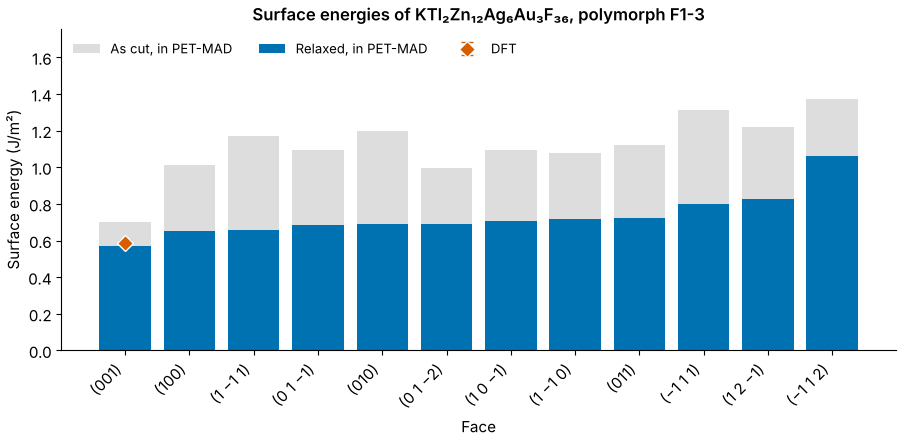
The energy of each face's best cut, before and after relaxing in PET-MAD, and in DFT for the faces that were run there, with their numerical errors where those are larger than the markers.

### The equilibrium shape

By Wulff's construction, the shape of least surface energy for its volume has each face at a distance from the centre in proportion to its γ. A face whose plane lies outside the others' doesn't appear. Where a slab's sides differ, both get their mean energy.

| Face | γ (J/m²) | Share of the area |
| --- | --- | --- |
| (001) | 0.571 | 24% |
| (100) | 0.655 | 15% |
| (1 −1 1) | 0.659 | 12% |
| (0 1 −1) | 0.683 | 9% |
| (010) | 0.688 | 12% |
| (0 1 −2) | 0.689 | 5% |
| (1 0 −1) | 0.705 | 8% |
| (1 −1 0) | 0.718 | 8% |
| (011) | 0.722 | 5% |
| (−1 1 1) | 0.802 | 3% |
| (1 2 −1) | 0.825 | under 1% |
| (−1 1 2) | 1.059 | none |

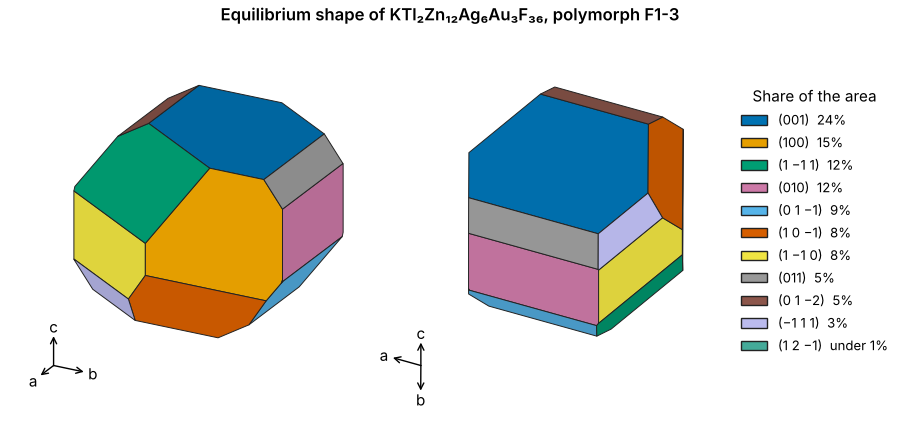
The equilibrium shape by Wulff's construction from PET-MAD's surface energies, seen from two directions. Faces that symmetry makes equal share a colour with their opposites, and the arrows are the cell's edges.

The mean over the area is Σ share × γ = 0.660 J/m², and the faces' spread about it is 9% of that. With the distances in units of γ, the shape has an area of 7.114 and a volume of 1.566, so its shape factor A/V^(2/3) is 5.28, against (36π)^(1/3) = 4.84 for a sphere. The crystal has 12.87 Å³ an atom, so a particle whose volume is that of a cube of side L has a surface energy per atom of 41.20 meV/Å² × 5.28 × 12.87 Å³/L, which is 56 meV for 5 nm, 14 meV for 20 nm and 3 meV for 100 nm.

### Slabs in DFT

The face (001) is calculated in r²SCAN+rVV10, in VASP with a 600 eV cutoff. Each run starts from PET-MAD's slab. After each DFT point, the next geometry is the least of PET-MAD's energy with its slope corrected to DFT's forces, within 0.2 Å.

#### The (001) face

The slab has 60 atoms in 1 repeat of the crystal, and as cut is 11.8 Å thick between its outermost atoms, with 15.6 Å of vacuum. Its surface cell is 7.419 by 9.109 Å at 113.5°, with an area of 61.95 Å², and its k-mesh is 4×3×1. The cut breaks 4 Ag–F bonds, 3 Zn–F bonds and 2 K–F bonds in each surface cell. For speed the projectors are applied in real space, here and in the crystal's run. Its two sides differ, so a dipole correction is applied, and the energy is the mean of the two. The 24 atoms nearest the middle are held.

The crystal itself is calculated first, in a cell with the same surface vectors and a 4×3×2 mesh, so that errors of the mesh cancel. VASP printed:

```
  FREE ENERGIE OF THE ION-ELECTRON SYSTEM (eV)
  ---------------------------------------------------
  free  energy   TOTEN  =      -702.57471377 eV

  energy  without entropy=     -702.57471377  energy(sigma->0) =     -702.57471377

 POSITION                                       TOTAL-FORCE (eV/Angst)
 -----------------------------------------------------------------------------------
      2.77663      0.96213      2.40432        -0.012815      0.004747     -0.012832
      0.90818      4.96592      8.57586        -0.002388      0.005019      0.012259
      3.60524      3.78171      7.96477         0.006162     -0.005508      0.006050
     -0.83028      2.54380      1.75388         0.002919     -0.003394      0.005086
      1.35084      3.27783      3.52490         0.003894      0.000487      0.000219
      2.02699      2.76252     10.09800        -0.005113     -0.000836      0.005098
      1.74848     -2.00878     11.88028        -0.009826      0.000590     -0.007736
     -0.21160      2.27362      5.67987        -0.009521      0.001550     -0.006709
      2.48405      1.08382      5.04906         0.002188     -0.003196     -0.014447
      0.62048      5.09798     11.21697         0.010374     -0.006488      0.014489
      4.47106      1.67944      9.65656         0.002667     -0.000232      0.022850
      5.07982      1.58239      3.95777        -0.003220     -0.003146     -0.015086
     -2.13118      6.49466      2.41394        -0.015004      0.003881     -0.013534
     -0.33269      2.17166      8.57576        -0.002463      0.000288      0.009656
      2.44457      0.81659      7.88699         0.006112      0.010601      0.023850
      5.36519     -0.12075      1.73246         0.009133     -0.014331      0.009460
      0.08724      0.45624      3.51943         0.002554     -0.004567     -0.001811
      0.78026      0.00639     10.13215        -0.005226      0.006108     -0.000934
     -3.23596      3.39455     11.88983        -0.009099      0.011857     -0.007212
      5.79363     -0.57689      5.68420        -0.005137      0.004912     -0.004169
     -2.41517      6.63914      5.06447        -0.004293     -0.004894     -0.016242
     -0.67465      2.30164     11.22033         0.009314     -0.005018      0.015091
      3.24807     -1.11094      9.65901        -0.000245      0.001237      0.021738
      0.16022      7.15429      3.87385        -0.002913     -0.005654     -0.026513
      4.05751      3.71926      2.38866        -0.010477      0.000440     -0.010766
      5.80078     -0.62173      8.57733         0.006525      0.005306      0.012724
      1.21960     -1.74255      7.94052         0.000780     -0.010296      0.011623
      0.40147      5.25712      1.74798         0.011054     -0.002999      0.007288
      2.59441      6.04009      3.45832        -0.001332      0.000474      0.001255
      3.32503      5.57785     10.15165        -0.005764      0.001044      0.005690
      2.96530      0.71423     11.85197        -0.006110      0.000338     -0.008040
      0.93772      5.22430      5.72503        -0.013807      0.001429     -0.024431
      3.70886      3.87832      5.03330        -0.000829      0.000073     -0.006564
      5.50217     -0.46211     11.23232         0.011071      0.002504      0.009274
     -1.69114      4.46465      9.72134         0.004139      0.002092      0.014557
     -1.09375      4.34797      3.95804        -0.002406      0.000206     -0.017276
     -0.48616      7.42154      0.59524        -0.002559     -0.001076     -0.000292
     -0.47853      2.40706      3.73846         0.019228      0.011117      0.014739
      3.86823      3.62162      9.90427         0.021251      0.005985     -0.009196
      3.19882      2.43171      3.69375         0.013005     -0.006546      0.016083
      0.18216      3.60317      9.91744         0.014277      0.016773     -0.016055
      5.65447     -0.37172      3.72828        -0.022380     -0.002493      0.026415
      2.62001      0.82957      9.85162         0.004754      0.008716     -0.035393
      1.94173     -0.35522      3.72748         0.013584     -0.000633      0.008481
     -1.07432      0.82636      9.91704         0.014907      0.006882     -0.024966
      0.75420      5.21151      3.75677        -0.006595     -0.007888      0.037259
      1.38279     -1.92757      9.88990        -0.006506      0.010907     -0.016341
      4.45061      5.21952      3.69824        -0.003808     -0.013182      0.001454
      5.10347     -1.96899      9.93926        -0.005124     -0.006810     -0.002152
     -1.76898      4.56779      0.58046         0.000464      0.006746      0.001403
      3.61627     -1.20395      6.98642        -0.006996     -0.004480     -0.013438
      0.42244      0.21146      6.75706         0.019309     -0.006392     -0.000095
      4.42761      1.93980      0.58018        -0.003785     -0.007483      0.003614
      2.98010      5.81894      6.83598         0.002875     -0.002485      0.000018
      1.69738      3.02424      6.82001        -0.006048     -0.006473     -0.002941
      0.71442      1.88121      0.57480         0.000047     -0.000906      0.001626
      3.22186      7.43145      0.58235        -0.001360     -0.001964      0.001799
      1.95815      4.61576      0.57795        -0.005679      0.000129     -0.003834
     -1.36918      4.50326      6.78938        -0.000551      0.001405     -0.002330
      4.73488      1.54700      6.78996        -0.013211      0.005526      0.000189
 -----------------------------------------------------------------------------------
    total drift:                                0.060069      0.014023     -0.021786
```

Its 60 atoms have −702.5747 eV, or −11.70958 eV each, and its largest force is 0.039 eV/Å. Those leftover forces are taken off the slab's, and the work that they do is added back to its energy, so that only the face moves the atoms.

The slab's point 1:

```
       N       E                     dE             d eps       ncg     rms          rms(c)
DAV:   1    -0.698283735757E+03   -0.69828E+03   -0.13724E+01  8664   0.308E+01    0.762E+00
DAV:   2    -0.698138060494E+03    0.14568E+00   -0.14629E+00  9360   0.138E+01    0.668E+00
DAV:   3    -0.698020366482E+03    0.11769E+00   -0.58449E-01  8024   0.112E+01    0.356E+00
DAV:   4    -0.698022179044E+03   -0.18126E-02   -0.10394E-01  9536   0.198E+00    0.150E+00
DAV:   5    -0.698008074718E+03    0.14104E-01   -0.58719E-02  8568   0.452E+00    0.222E-01
DAV:   6    -0.698009033365E+03   -0.95865E-03   -0.15574E-02  9568   0.104E+00    0.164E-01
DAV:   7    -0.698008993800E+03    0.39565E-04   -0.12441E-03  8584   0.244E-01    0.118E-01
DAV:   8    -0.698008916003E+03    0.77797E-04   -0.12352E-04  6392   0.178E-01    0.745E-02
DAV:   9    -0.698008901028E+03    0.14976E-04   -0.41130E-04  7664   0.440E-01    0.300E-02
DAV:  10    -0.698009084678E+03   -0.18365E-03   -0.94664E-04  8328   0.228E-01    0.267E-02
DAV:  11    -0.698009368961E+03   -0.28428E-03   -0.19284E-04  5840   0.206E-01    0.203E-02
DAV:  12    -0.698009650898E+03   -0.28194E-03   -0.67336E-04  8560   0.115E-01    0.294E-02
DAV:  13    -0.698009662728E+03   -0.11830E-04   -0.12605E-04  6104   0.758E-02
   1 F= -.69800966E+03 E0= -.69800966E+03  d E =-.130039E-93

  FREE ENERGIE OF THE ION-ELECTRON SYSTEM (eV)
  ---------------------------------------------------
  free  energy   TOTEN  =      -698.00966273 eV

  energy  without entropy=     -698.00966273  energy(sigma->0) =     -698.00966273

 dipolmoment           0.000000      0.000000      0.138446 electrons x Angstroem

 POSITION                                       TOTAL-FORCE (eV/Angst)
 -----------------------------------------------------------------------------------
      3.04206      0.69819      7.92597        -0.019165      0.012434     -0.043014
     -1.80123      6.37800      7.92582        -0.067675      0.040841      0.025966
      4.25891      3.30808      7.94046        -0.061695      0.028597      0.024254
      1.22756      4.98973     10.05677        -0.038606      0.022699      0.088519
     -0.13970      2.01659     10.08381        -0.031741      0.012730      0.080551
      2.41238      7.65461     10.09092        -0.041319      0.011320      0.083785
      3.50820      0.48671     10.81830        -0.046916      0.012708      0.084068
     -1.36812      6.04924     10.81166        -0.058947      0.008807      0.059184
      4.78772      3.25564     10.81997        -0.044202      0.025674      0.059062
      2.06397      2.79950     11.85097        -0.059024      0.031532      0.019897
      3.33759      5.56651     11.91209        -0.078584      0.043237      0.020731
      0.82040      0.03723     11.91756        -0.081135      0.028067      0.009781
     -0.37022      3.91370     12.26651         0.151186     -0.061308     -0.013639
      0.91167      6.69266     12.35043         0.073762     -0.025866     -0.042798
      5.79432      1.10737     12.35069         0.062356     -0.048776     -0.045169
      3.17842      0.63772     13.42595         0.002112     -0.003137      0.076178
     -1.68410      6.19409     13.44172         0.013707      0.030931      0.025808
      4.47290      3.39854     13.45713        -0.021874     -0.035108      0.015585
      3.03875      7.38389     14.07253        -0.020031      0.012771      0.016066
      1.62547      4.53338     14.07686        -0.009050      0.028567      0.007023
      0.40728      1.98370     14.11769        -0.042537     -0.015109     -0.018866
     -1.70475      5.90549     16.23843         0.003746      0.005568      0.151494
      4.50699      3.38942     16.28545         0.001354     -0.006889      0.152756
      3.07633      0.53924     16.30502         0.004742     -0.003317      0.150135
      2.95424      7.23735     17.00696        -0.000966      0.006799      0.138069
      0.35155      1.72387     16.98894         0.011116      0.004393      0.152637
      1.58690      4.46621     16.97402         0.016920      0.011422      0.156257
      0.23669      6.81598     18.16154         0.039441     -0.019690      0.120904
     -1.00469      4.02509     18.23201         0.030512     -0.008327      0.105505
      5.13515      1.24977     18.17993         0.039787     -0.012569      0.111646
     -2.04472      7.83352     18.59566        -0.030273      0.000205      0.073258
      4.11892      5.06973     18.63247        -0.032131      0.006559      0.066027
      2.86852      2.29256     18.60714        -0.034838      0.014891      0.078300
      0.17292      1.79404     19.61135         0.006569      0.000002     -0.028179
      2.61670      7.40797     19.60486         0.012047     -0.000364     -0.033322
      1.43161      4.60195     19.60762         0.005842      0.005944     -0.064507
     -0.98247      4.18573      8.87418         0.004831     -0.005152     -0.028002
     -0.96933      7.54198     12.08640        -0.121159     -0.125285      0.137937
      3.92017      1.97892     12.09089         0.000101      0.174654      0.106799
      5.19209      4.75505     12.12013         0.023257     -0.000794     -0.024255
      1.48632      4.73855     12.12093        -0.011241     -0.011955     -0.274142
      2.77183      7.51733     12.13111         0.013119     -0.023346     -0.265990
      0.22376      1.97092     12.14942        -0.004826      0.022459     -0.218700
     -1.57617      5.94785     18.18706         0.005239      0.007268     -0.241354
      4.60076      3.18296     18.22576        -0.020714     -0.009844     -0.237009
      3.32488      0.39184     18.23603         0.007722      0.001596     -0.241023
      2.18679      5.92783     18.44203        -0.036870      0.018620     -0.113644
      7.07580      0.35305     18.44105        -0.021253      0.018594     -0.105511
      0.92283      3.13865     18.45931        -0.029250      0.020011     -0.123333
      0.15290      7.10328      9.07930         0.011170     -0.020301     -0.046855
      5.01923      1.37980      9.09215         0.022131      0.014384     -0.050687
      3.67279      5.32173     15.14971        -0.146696      0.075872     -0.066590
     -2.47077      8.13451     15.21267        -0.181677      0.021781     -0.056484
      2.44966      2.57835     15.22864        -0.117120      0.107252     -0.028213
     -0.55188      3.90632     15.37907         0.167156     -0.100153     -0.035408
      3.98742      7.00329      8.92916         0.148004     -0.063862      0.023739
      1.44049      1.37599      8.93927         0.121018     -0.066123      0.054589
      2.73514      4.16287      8.93359         0.149178     -0.067330      0.039496
      5.51889      1.26266     15.18203         0.174039     -0.080475     -0.038961
      0.56672      6.65727     15.18262         0.189351     -0.074110     -0.030352
 -----------------------------------------------------------------------------------
    total drift:                                0.029099      0.016911     -0.050451
```

The slab's point 2, which is its lowest:

```
       N       E                     dE             d eps       ncg     rms          rms(c)
DAV:   1    -0.692189117517E+03   -0.69219E+03   -0.50465E+02  7776   0.101E+02    0.689E+00
DAV:   2    -0.697775763866E+03   -0.55866E+01   -0.52765E+01  7840   0.296E+01    0.158E+00
DAV:   3    -0.698038814697E+03   -0.26305E+00   -0.26812E+00  8888   0.828E+00    0.155E+00
DAV:   4    -0.698051058603E+03   -0.12244E-01   -0.18686E-01  9144   0.209E+00    0.133E+00
DAV:   5    -0.698041058491E+03    0.10000E-01   -0.20787E-02  9624   0.158E+00    0.825E-01
DAV:   6    -0.698041587927E+03   -0.52944E-03   -0.38833E-02  9680   0.248E+00    0.305E-01
DAV:   7    -0.698041511623E+03    0.76305E-04   -0.17306E-02  9392   0.734E-01    0.220E-01
DAV:   8    -0.698041218226E+03    0.29340E-03   -0.37963E-03  9912   0.405E-01    0.107E-01
DAV:   9    -0.698041212956E+03    0.52709E-05   -0.71655E-04  7640   0.360E-01    0.791E-02
DAV:  10    -0.698041133024E+03    0.79931E-04   -0.16599E-04  5608   0.426E-01    0.328E-02
DAV:  11    -0.698041138054E+03   -0.50294E-05   -0.26764E-04  7160   0.368E-01    0.250E-02
DAV:  12    -0.698041238541E+03   -0.10049E-03   -0.67661E-04  7424   0.170E-01    0.246E-02
DAV:  13    -0.698041272063E+03   -0.33522E-04   -0.18234E-04  5376   0.848E-02    0.246E-02
DAV:  14    -0.698041280974E+03   -0.89114E-05   -0.60987E-06  3704   0.401E-02
   1 F= -.69804128E+03 E0= -.69804128E+03  d E =-.220049E-12

  FREE ENERGIE OF THE ION-ELECTRON SYSTEM (eV)
  ---------------------------------------------------
  free  energy   TOTEN  =      -698.04128097 eV

  energy  without entropy=     -698.04128097  energy(sigma->0) =     -698.04128097

 dipolmoment           0.000000      0.000000      0.210756 electrons x Angstroem

 POSITION                                       TOTAL-FORCE (eV/Angst)
 -----------------------------------------------------------------------------------
      3.07817      0.69283      7.92807        -0.022319      0.008155     -0.007146
     -1.76859      6.37852      7.95178        -0.026368      0.007823      0.008772
      4.28525      3.29923      7.97379        -0.024721      0.018917      0.009934
      1.24204      4.99470     10.07579         0.016691     -0.016938     -0.017403
     -0.11479      2.00765     10.09725         0.017302     -0.008520     -0.023293
      2.42855      7.64953     10.10726         0.008887     -0.006085     -0.027283
      3.51634      0.48330     10.82856        -0.011748      0.000980     -0.033699
     -1.36921      6.04732     10.82208        -0.012713      0.005307     -0.037278
      4.79451      3.25341     10.83110        -0.016043      0.005600     -0.035839
      2.06397      2.79950     11.85097        -0.035922      0.024504      0.020786
      3.33759      5.56651     11.91209        -0.058681      0.035188      0.028599
      0.82040      0.03723     11.91756        -0.058540      0.017316      0.017246
     -0.37022      3.91370     12.26651         0.160951     -0.065545     -0.011976
      0.91167      6.69266     12.35043         0.072925     -0.022822     -0.029845
      5.79432      1.10737     12.35069         0.069231     -0.049370     -0.037345
      3.17842      0.63772     13.42595        -0.003688     -0.000065      0.097503
     -1.68410      6.19409     13.44172         0.010171      0.033899      0.055782
      4.47290      3.39854     13.45713        -0.026458     -0.033842      0.043211
      3.03875      7.38389     14.07253        -0.020797      0.015813      0.021196
      1.62547      4.53338     14.07686        -0.007249      0.034766      0.006404
      0.40728      1.98370     14.11769        -0.046259     -0.018621     -0.016263
     -1.70887      5.89872     16.24852         0.010265      0.008858      0.023254
      4.49749      3.38990     16.29696         0.005722     -0.012061      0.008969
      3.06421      0.54272     16.31685         0.007848     -0.007574      0.002088
      2.93304      7.24205     17.01794        -0.006103      0.000704      0.014118
      0.33444      1.72492     17.00084        -0.007277      0.003256      0.015191
      1.56326      4.47127     16.98082         0.005086      0.007590      0.018522
      0.21055      6.81412     18.20253         0.007531     -0.000313      0.016870
     -1.03479      4.02351     18.27596         0.002315     -0.002805      0.008060
      5.11001      1.24640     18.22270         0.002222     -0.000096      0.003618
     -2.07368      7.82806     18.61055        -0.008622      0.001601      0.000087
      4.08685      5.06608     18.64226        -0.009152      0.009384      0.002637
      2.83873      2.29007     18.62485        -0.009467      0.002710      0.006284
      0.15582      1.79179     19.60749         0.005246     -0.001396      0.018256
      2.60159      7.40106     19.60492         0.005571     -0.002435      0.019934
      1.40730      4.59893     19.59640         0.006551      0.003684      0.014503
     -0.94704      4.17581      8.87273         0.003653     -0.005210      0.005300
     -0.96933      7.54198     12.08640        -0.121965     -0.130071      0.185729
      3.92017      1.97892     12.09089         0.000122      0.170592      0.159962
      5.19209      4.75505     12.12013         0.022046      0.000496      0.034728
      1.48632      4.73855     12.12093        -0.015485     -0.010857     -0.183033
      2.77183      7.51733     12.13111         0.015578     -0.026296     -0.169710
      0.22376      1.97092     12.14942        -0.005551      0.023967     -0.149913
     -1.60700      5.94413     18.18623         0.008797      0.016369     -0.024139
      4.56856      3.17834     18.22320        -0.027405      0.012141     -0.000628
      3.29351      0.38994     18.23386         0.009688      0.003934      0.000513
      2.15468      5.93139     18.44020         0.014638      0.000809     -0.026670
      7.04743      0.35330     18.44564         0.012982      0.016074     -0.016787
      0.89230      3.14051     18.45219        -0.001818     -0.004603      0.000510
      0.19133      7.09606      9.07560         0.001476     -0.011728      0.010951
      5.05776      1.36617      9.09042         0.004846      0.009436      0.008878
      3.67279      5.32173     15.14971        -0.144266      0.077131     -0.046585
     -2.47077      8.13451     15.21267        -0.189617      0.012005     -0.039550
      2.44966      2.57835     15.22864        -0.121896      0.111825     -0.014132
     -0.55188      3.90632     15.37907         0.157406     -0.099059      0.000630
      4.02608      6.99343      8.96552         0.010676     -0.004633      0.017686
      1.48673      1.36061      8.96833         0.008512     -0.011714      0.010657
      2.77174      4.15577      8.97671         0.012519     -0.003688      0.020479
      5.51889      1.26266     15.18203         0.166642     -0.072525      0.001833
      0.56672      6.65727     15.18262         0.176031     -0.071959      0.008836
 -----------------------------------------------------------------------------------
    total drift:                                0.013332      0.042930      0.094133
```

The whole job in r²SCAN+rVV10, with the crystal's run, took 73 minutes on a machine with 16 CPU cores. For each point the relaxation's driver returned the following. Its force is the largest on a free atom, after the crystal's are taken off.

| Point | Energy (eV) | Work added back (eV) | Largest force (eV/Å) | Surface energy (J/m²) | Expected further fall (J/m²) | Electronic cycles |
| --- | --- | --- | --- | --- | --- | --- |
| 1 | −698.0097 | −0.0034 | 0.232 | 0.5899 | 0.0037 | 13 |
| 2 | −698.0413 | −0.0037 | 0.033 | 0.5857 | 0.0001 | 14 |

At the lowest point, γ = (E_slab + W − N e_crystal)/2A = (−698.0413 + (−0.0037) − 60 × (−11.70958))/(2 × 61.95) = 0.03656 eV/Å², or 0.586 J/m². PET-MAD gave 0.571. The largest force on a held atom is 0.26 eV/Å. The relaxation ends here, since the forces on free atoms are under 0.04 eV/Å.

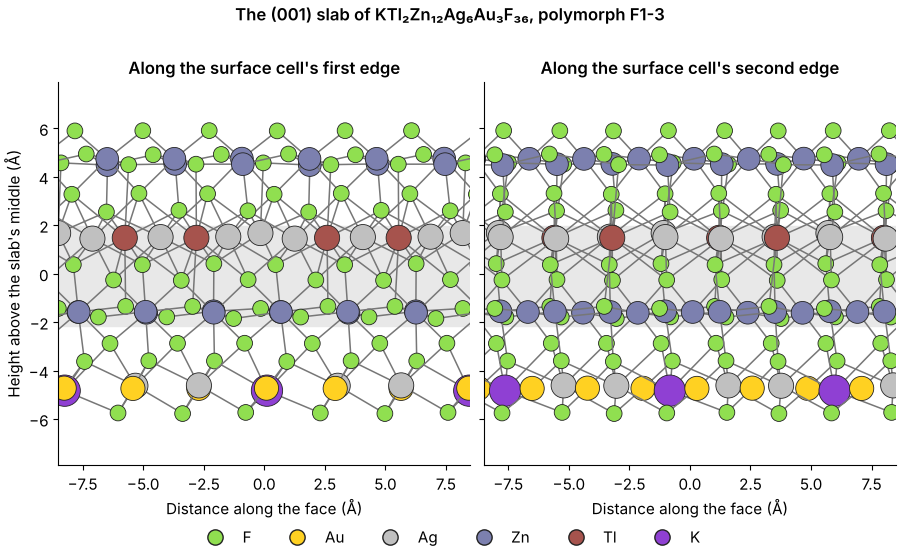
The (001) slab at its lowest point in DFT, seen edge on from two directions, with vacuum above and below. The grey band spans the atoms that were held where the crystal has them.

To test the thickness, the same cut is relaxed in PET-MAD with more repeats and a deeper skin of free atoms, in the cut's own symmetry. It returned:

| Atoms | Thickness (Å) | Energy (eV) | Crystal's energy per atom (eV) | γ (J/m²) |
| --- | --- | --- | --- | --- |
| 60 | 11.84 | −258.3238 | −4.378940 | 0.5706 |
| 120 | 24.31 | −521.1734 | −4.378940 | 0.5560 |
| 180 | 36.77 | −783.9324 | −4.378940 | 0.5530 |

To test the mesh, the first point is run again on 5×4×1, with the crystal on 5×4×3. The crystal's energy and then the slab's:

```
  FREE ENERGIE OF THE ION-ELECTRON SYSTEM (eV)
  ---------------------------------------------------
  free  energy   TOTEN  =      -702.57436764 eV

  energy  without entropy=     -702.57436764  energy(sigma->0) =     -702.57436764

  FREE ENERGIE OF THE ION-ELECTRON SYSTEM (eV)
  ---------------------------------------------------
  free  energy   TOTEN  =      -698.01091948 eV

  energy  without entropy=     -698.01091948  energy(sigma->0) =     -698.01091948
```

With −0.0038 eV of work added back, they give 0.5896 J/m² against 0.5899, a change of −0.0003.

Once relaxed it has F outermost. The atom that moved most is F 29, by 0.25 Å. The atoms are numbered in the order of VASP's output. In the table x and y lie in the face and z is the height above the slab's middle, all in Å. The move is from the atom's place in the crystal, and a positive outward move is away from the middle. Neighbours are counted out to the bonds' cutoffs.

| Atom | x | y | z | Move | Outward | Neighbours in the crystal, as cut and relaxed |
| --- | --- | --- | --- | --- | --- | --- |
| F 1 | 3.078 | 0.693 | −5.774 | 0.187 | −0.148 | 4, 3, 3 |
| F 2 | −1.769 | 6.379 | −5.751 | 0.191 | −0.143 | 4, 3, 3 |
| F 3 | 4.285 | 3.299 | −5.729 | 0.210 | −0.156 | 4, 3, 3 |
| F 4 | 1.242 | 4.995 | −3.627 | 0.067 | +0.049 | 4, 4, 4 |
| F 5 | −0.115 | 2.008 | −3.605 | 0.047 | +0.043 | 4, 4, 4 |
| F 6 | 2.429 | 7.650 | −3.595 | 0.040 | +0.039 | 4, 4, 4 |
| F 7 | 3.516 | 0.483 | −2.874 | 0.049 | −0.047 | 4, 4, 4 |
| F 8 | −1.369 | 6.047 | −2.880 | 0.042 | −0.025 | 4, 4, 4 |
| F 9 | 4.795 | 3.253 | −2.871 | 0.045 | −0.025 | 4, 4, 4 |
| F 10 | 2.064 | 2.800 | −1.852 | held |  | 3, 3, 3 |
| F 11 | 3.338 | 5.567 | −1.790 | held |  | 3, 3, 3 |
| F 12 | 0.820 | 0.037 | −1.785 | held |  | 3, 3, 3 |
| F 13 | −0.370 | 3.914 | −1.436 | held |  | 3, 3, 3 |
| F 14 | 0.912 | 6.693 | −1.352 | held |  | 4, 4, 4 |
| F 15 | 5.794 | 1.107 | −1.352 | held |  | 4, 4, 4 |
| F 16 | 3.178 | 0.638 | −0.277 | held |  | 6, 6, 6 |
| F 17 | −1.684 | 6.194 | −0.261 | held |  | 5, 5, 5 |
| F 18 | 4.473 | 3.399 | −0.245 | held |  | 5, 5, 5 |
| F 19 | 3.039 | 7.384 | 0.370 | held |  | 5, 5, 5 |
| F 20 | 1.625 | 4.533 | 0.374 | held |  | 5, 5, 5 |
| F 21 | 0.407 | 1.984 | 0.415 | held |  | 5, 5, 5 |
| F 22 | −1.709 | 5.899 | 2.546 | 0.044 | −0.031 | 5, 5, 5 |
| F 23 | 4.497 | 3.390 | 2.594 | 0.051 | −0.036 | 5, 5, 5 |
| F 24 | 3.064 | 0.543 | 2.614 | 0.042 | −0.041 | 5, 5, 5 |
| F 25 | 2.933 | 7.242 | 3.315 | 0.065 | +0.050 | 6, 6, 6 |
| F 26 | 0.334 | 1.725 | 3.298 | 0.054 | +0.032 | 6, 6, 6 |
| F 27 | 1.563 | 4.471 | 3.278 | 0.072 | +0.011 | 6, 6, 6 |
| F 28 | 0.211 | 6.814 | 4.500 | 0.181 | +0.153 | 4, 4, 4 |
| F 29 | −1.035 | 4.024 | 4.573 | 0.253 | +0.224 | 4, 4, 4 |
| F 30 | 5.110 | 1.246 | 4.520 | 0.141 | +0.109 | 4, 4, 4 |
| F 31 | −2.074 | 7.828 | 4.908 | 0.145 | +0.120 | 3, 3, 3 |
| F 32 | 4.087 | 5.066 | 4.940 | 0.140 | +0.117 | 3, 3, 3 |
| F 33 | 2.839 | 2.290 | 4.922 | 0.103 | +0.081 | 3, 3, 3 |
| F 34 | 0.156 | 1.792 | 5.905 | 0.093 | −0.002 | 4, 2, 2 |
| F 35 | 2.602 | 7.401 | 5.902 | 0.029 | −0.008 | 4, 2, 2 |
| F 36 | 1.407 | 4.599 | 5.894 | 0.093 | −0.029 | 4, 2, 2 |
| K 37 | −0.947 | 4.176 | −4.830 | 0.135 | +0.115 | 8, 6, 6 |
| Zn 38 | −0.969 | 7.542 | −1.616 | held |  | 6, 6, 6 |
| Zn 39 | 3.920 | 1.979 | −1.612 | held |  | 6, 6, 6 |
| Zn 40 | 5.192 | 4.755 | −1.582 | held |  | 6, 6, 6 |
| Zn 41 | 1.486 | 4.739 | −1.582 | held |  | 6, 6, 6 |
| Zn 42 | 2.772 | 7.517 | −1.571 | held |  | 6, 6, 6 |
| Zn 43 | 0.224 | 1.971 | −1.553 | held |  | 6, 6, 6 |
| Zn 44 | −1.607 | 5.944 | 4.484 | 0.083 | −0.058 | 6, 5, 5 |
| Zn 45 | 4.569 | 3.178 | 4.521 | 0.088 | −0.059 | 6, 5, 5 |
| Zn 46 | 3.294 | 0.390 | 4.531 | 0.078 | −0.063 | 6, 5, 5 |
| Zn 47 | 2.155 | 5.931 | 4.738 | 0.132 | +0.131 | 6, 6, 6 |
| Zn 48 | 7.047 | 0.353 | 4.743 | 0.138 | +0.136 | 6, 6, 6 |
| Zn 49 | 0.892 | 3.141 | 4.750 | 0.128 | +0.120 | 6, 6, 6 |
| Ag 50 | 0.191 | 7.096 | −4.627 | 0.132 | −0.103 | 8, 6, 6 |
| Ag 51 | 5.058 | 1.366 | −4.612 | 0.138 | −0.117 | 8, 6, 6 |
| Ag 52 | 3.673 | 5.322 | 1.447 | held |  | 8, 8, 8 |
| Ag 53 | −2.471 | 8.135 | 1.510 | held |  | 8, 8, 8 |
| Ag 54 | 2.450 | 2.578 | 1.526 | held |  | 8, 8, 8 |
| Ag 55 | −0.552 | 3.906 | 1.677 | held |  | 7, 7, 7 |
| Au 56 | 4.026 | 6.993 | −4.737 | 0.061 | +0.002 | 2, 2, 2 |
| Au 57 | 1.487 | 1.361 | −4.734 | 0.061 | +0.002 | 2, 2, 2 |
| Au 58 | 2.772 | 4.156 | −4.726 | 0.088 | −0.002 | 2, 2, 2 |
| Tl 59 | 5.519 | 1.263 | 1.480 | held |  | 10, 10, 10 |
| Tl 60 | 0.567 | 6.657 | 1.480 | held |  | 10, 10, 10 |

These are the cut slab's bonds that have an atom within 2 Å of the outermost ones, with the same pairs of atoms after relaxing.

| Bond | Count | Mean and range as cut (Å) | Relaxed (Å) |
| --- | --- | --- | --- |
| Ag–F | 13 | 2.573 (2.52 to 2.70) | 2.516 (2.36 to 2.94) |
| Au–F | 6 | 2.051 (2.05) | 2.038 (2.01 to 2.07) |
| K–F | 6 | 2.622 (2.61 to 2.64) | 2.629 (2.52 to 2.74) |
| Tl–F | 2 | 2.916 (2.88 to 2.95) | 3.056 (3.04 to 3.07) |
| Zn–F | 33 | 2.034 (1.96 to 2.07) | 2.024 (1.92 to 2.15) |

The surface stress f is the face's pull on the crystal along it. VASP printed these stresses for the slab's lowest point and then for the crystal, where a negative one is tension. x and y are those of the coordinates above, in which the surface cell's edges are (7.419, 0.000) and (−3.638, 8.351) Å.

```
  Direction    XX          YY          ZZ          XY          YZ          ZX
  in kB      -5.21994    -2.94393    -1.06938     1.37679     0.09250     0.26678

  Direction    XX          YY          ZZ          XY          YZ          ZX
  in kB      -4.64758    -4.67602    -4.73432    -0.04799     0.06393     0.16993
```

With the slab's cell of 1697.8 Å³, and the 772.2 Å³ that its atoms fill in the crystal, f = −0.01 (σ_slab V_slab − σ_crystal V_crystal)/2A in N/m. So f_xx = −0.01 × (−5.220 × 1697.8 − (−4.648) × 772.2)/(2 × 61.95) = 0.43 N/m, and likewise f_yy = 0.11 and f_xy = −0.19. Its principal values are 0.02 and 0.52 N/m. A positive value means that the face would shrink, and each is the mean of the slab's two sides.

At point 1, one step from the lowest, the slab's stress was:

```
  Direction    XX          YY          ZZ          XY          YZ          ZX
  in kB      -5.12292    -3.05811    -2.30670     1.25857     0.30938    -0.38670
```

That step changes a principal value by at most 0.02 N/m.

At the starting geometry the slab's stress and the crystal's on the finer mesh were:

```
  Direction    XX          YY          ZZ          XY          YZ          ZX
  in kB      -5.86002    -3.80145    -3.17739     1.25598     0.31360    -0.39612

  Direction    XX          YY          ZZ          XY          YZ          ZX
  in kB      -5.05284    -5.09144    -5.15760    -0.04764     0.06655     0.17093
```

There f_xx, f_yy and f_xy are 0.41, 0.13 and −0.18 N/m on the usual mesh, and 0.49, 0.20 and −0.18 on the finer. The largest change of a principal value is 0.08 N/m.

The error bar of this face's principal stresses, in N/m, is 0.023 for the last step and 0.076 for the mesh, which combine as √(0.023² + 0.076²) = 0.079. It leaves out the thickness and the held atoms.

By Tersoff and Hamann's rule, an STM's current follows the density of the states between the Fermi level and the bias, at the tip. The tip is set to follow the density that those states have on average 2.5 Å above the outermost atom, or 8 times their largest near 5 Å if that is more. From VASP's partial densities the program returned:

| States | Window on the slab's zero (eV) | Levels in it | Density followed (e/Å³) | Lowest and highest tip (Å) | Corrugation (Å) |
| --- | --- | --- | --- | --- | --- |
| empty | −0.65 to −0.14 | 6 | 4.20e−06 | 1.90 and 2.33 | 0.43 |

The tip is kept between −2.0 and 5 Å. An image that rests on few levels depends on the k-mesh. A crystal with a gap would have to be doped, or be a thin film on a conductor, to be imaged.

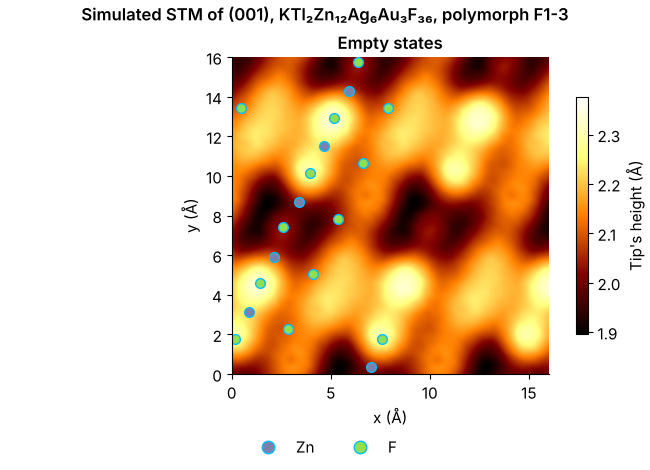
The (001) slab's upper side in a simulated constant-current STM, from its empty states within 0.5 eV of the gap. Heights are from the outermost atom, and the atoms within 1.2 Å of that are marked in the left half.

### What the slabs give

| Face | DFT (J/m²) | PET-MAD (J/m²) | Ratio | 2γ in DFT (meV/Å²) |
| --- | --- | --- | --- | --- |
| (001) | 0.586 | 0.571 | 1.03 | 73.1 |

The errors of (001) in J/m² are 0.000 for further relaxation, 0.018 for the thickness and 0.000 for the mesh, which combine as √(0.000² + 0.018² + 0.000²) = 0.018. The error bars cover further relaxation, the thickness and the mesh. They don't cover the functional's own error.

The least work that parts the crystal along (001) is that of making two faces, 2γ = 1.171 J/m². A real crack takes more.

### Result

The one face calculated in r²SCAN+rVV10, (001), has 0.59 ± 0.02 J/m², with F outermost. Its cut breaks 4 Ag–F bonds, 3 Zn–F bonds and 2 K–F bonds in each surface cell. Making two such faces takes 2γ = 1.17 J/m², or 73 meV/Å². PET-MAD gives 0.57 for it. The error bars cover further relaxation, the thickness and the mesh. They don't cover the functional's own error. In PET-MAD the 12 faces run from 0.57 to 1.06 J/m².

By PET-MAD's energies the equilibrium crystal has the most area on (001) (24% of its area), (100) (15%) and (1 −1 1) (12%), with a mean of 0.66 J/m².

### Limits

The faces are clean, in vacuum and at 0 K, and have the crystal's own composition. A rearrangement that one shake missed, a reconstruction in a larger cell, another termination or adsorbed molecules could lower them. The two sides of (001) differ, so its energy is their mean. In PET-MAD an atom moves over 2 Å on (1 −1 1), (0 1 −1), (1 −1 0) and (1 2 −1), which may be a reaction. DFT didn't check that, and the ranking depends on it. Spin–orbit coupling is left out, though it is strong in Au and Tl.

Further known sources of error: forms, sites, paths or phases that the search missed.

## Adsorption of small molecules on KTl₂Zn₁₂Ag₆Au₃F₃₆, polymorph F1-3

### Set-up

The slabs are cut from polymorph F1-3, as DFT relaxed it. Its indices are those of the surface energies.

The adsorption energy is E = E_both − E_slab − E_molecule, which is negative where the molecule binds. It bears on how the crystal takes to air, and on its use as a sensor or a catalyst.

The face is (001), on its best cut. It is the upper side of the (001) slab, whose other side differs and isn't searched. It is in a slab of 60 atoms whose surface cell is 7.42 by 9.11 Å at 113.5°, with one molecule in it. The sites are searched in PET-MAD, an open machine-learned potential trained on r²SCAN, with the D3 dispersion correction added. In each try the molecule is turned at random, lowered at a random place until it touches, and relaxed together with 21 of the slab's atoms. Those over 4 Å under the top are held. Water is also started split, as OH and H. A molecule counts as split if its own bonds have changed. After each try the molecule is taken away and the face relaxed again. If that lies over 0.05 eV under the clean face, the molecule has also set off a change of the face, and E_slab is the changed face's energy. A try doesn't count if it gains over 6 eV, if it only swaps an H with the slab, or if the molecule or a piece of it ends over 4.5 Å from the slab.

### The search

PET-MAD returned −258.3334 eV for the clean slab, and the following for the molecules alone.

| Molecule | Energy (eV) | Bonds (Å) |
| --- | --- | --- |
| H₂O | −15.3019 | O–H 0.96, O–H 0.96 |
| CO₂ | −24.7570 | C–O 1.16, C–O 1.16 |
| CO | −16.0395 | O–C 1.13 |
| NH₃ | −20.7768 | N–H 1.01, N–H 1.01, N–H 1.01 |

#### H₂O

The contacts are the shortest distance from each of the molecule's elements to the slab, and name the molecule's atom first. The height is its mean above the face's outermost atom.

| Started | Ended | Energy (eV) | E_slab (eV) | Adsorption energy (eV) | Its bonds (Å) | Closest contacts (Å) | Height (Å) | Face's largest move (Å) | Counts |
| --- | --- | --- | --- | --- | --- | --- | --- | --- | --- |
| whole | whole | −274.9005 | −258.3334 | −1.265 | O–H 0.96, O–H 1.00 | H–F 1.57, O–Zn 2.02 | 0.82 | 0.16 | yes |
| split | whole | −274.9002 | −258.3334 | −1.265 | O–H 0.96, O–H 1.00 | H–F 1.59, O–Zn 2.02 | 0.83 | 0.23 | yes |
| split | whole | −274.9001 | −258.3334 | −1.265 | O–H 0.96, O–H 0.99 | H–F 1.58, O–Zn 2.02 | 0.83 | 0.15 | yes |
| whole | whole | −274.8999 | −258.3334 | −1.265 | O–H 0.96, O–H 1.00 | H–F 1.58, O–Zn 2.02 | 0.82 | 0.17 | yes |
| whole | whole | −274.8660 | −258.3334 | −1.231 | O–H 0.96, O–H 0.99 | H–F 1.58, O–Zn 2.02 | 0.80 | 0.26 | yes |
| split | whole | −274.8625 | −258.3334 | −1.227 | O–H 0.96, O–H 0.99 | H–F 1.59, O–Zn 2.02 | 0.79 | 0.30 | yes |
| whole | whole | −274.8535 | −258.3334 | −1.218 | O–H 0.96, O–H 0.99 | H–F 1.57, O–Zn 2.02 | 0.82 | 0.24 | yes |
| whole | whole | −274.8526 | −258.3334 | −1.217 | O–H 0.96, O–H 0.99 | H–F 1.58, O–Zn 2.02 | 0.81 | 0.21 | yes |
| split | whole | −274.8524 | −258.3334 | −1.217 | O–H 0.96, O–H 0.99 | H–F 1.57, O–Zn 2.02 | 0.81 | 0.22 | yes |
| split | whole | −274.8520 | −258.3334 | −1.217 | O–H 0.96, O–H 0.99 | H–F 1.58, O–Zn 2.03 | 0.81 | 0.28 | yes |
| whole | whole | −274.8504 | −258.3334 | −1.215 | O–H 0.96, O–H 1.00 | H–F 1.57, O–Zn 2.02 | 0.81 | 0.26 | yes |
| whole | whole | −274.8261 | −258.3334 | −1.191 | O–H 0.96, O–H 0.99 | H–F 1.58, O–Zn 2.03 | 0.80 | 0.27 | yes |
| whole | whole | −274.8148 | −258.3334 | −1.180 | O–H 0.96, O–H 0.99 | H–F 1.61, O–Zn 2.03 | 0.76 | 0.62 | yes |
| whole | whole | −274.8147 | −258.3334 | −1.179 | O–H 0.96, O–H 0.99 | H–F 1.62, O–Zn 2.03 | 0.80 | 0.60 | yes |
| split | whole | −274.8105 | −258.3334 | −1.175 | O–H 0.96, O–H 0.99 | H–F 1.61, O–Zn 2.03 | 0.78 | 0.62 | yes |
| split | whole | −274.8072 | −258.3334 | −1.172 | O–H 0.96, O–H 0.99 | H–F 1.60, O–Zn 2.03 | 0.79 | 0.62 | yes |
| split | whole | −274.8070 | −258.3334 | −1.172 | O–H 0.96, O–H 0.99 | H–F 1.61, O–Zn 2.03 | 0.79 | 0.60 | yes |
| whole | whole | −274.7733 | −258.3334 | −1.138 | O–H 0.96, O–H 0.99 | H–F 1.59, O–Zn 2.04 | 0.75 | 0.70 | yes |
| whole | whole | −274.7699 | −258.3334 | −1.135 | O–H 0.96, O–H 0.99 | H–F 1.62, O–Zn 2.04 | 0.76 | 0.61 | yes |
| split | whole | −274.7656 | −258.3334 | −1.130 | O–H 0.96, O–H 1.10 | H–F 1.28, O–Zn 2.10 | −0.10 | 2.60 | yes |
| whole | whole | −274.7639 | −258.3334 | −1.129 | O–H 0.96, O–H 0.99 | H–F 1.63, O–Zn 2.04 | 0.79 | 0.60 | yes |
| whole | whole | −274.7637 | −258.3334 | −1.128 | O–H 0.96, O–H 0.99 | H–F 1.63, O–Zn 2.04 | 0.80 | 0.60 | yes |
| split | whole | −274.7488 | −258.3334 | −1.113 | O–H 0.96, O–H 0.99 | H–F 1.62, O–Zn 2.04 | 0.81 | 0.61 | yes |
| whole | whole | −274.7446 | −258.3334 | −1.109 | O–H 0.96, O–H 0.99 | H–F 1.64, O–Zn 2.04 | 0.82 | 0.55 | yes |
| split | split | −273.3158 | −258.3334 | 0.319 | O–H 0.96 | H–F 0.97, O–Zn 1.95 | 0.00 | 0.98 | yes |
| split | split | −273.1322 | −258.3334 | 0.503 | O–H 0.96 | H–F 1.06, O–Zn 1.87 | 0.19 | 1.67 | yes |
| split | split | −268.8584 | −258.3334 | 4.777 | O–H 0.98 | H–Zn 1.62, O–Zn 1.89 | 0.44 | 0.54 | yes, though still falling |
| split | split | −268.3011 | −258.3334 | 5.334 | O–H 1.02 | O–F 1.46, H–Zn 1.55 | 0.72 | 0.36 | yes |

#### CO₂

| Started | Ended | Energy (eV) | E_slab (eV) | Adsorption energy (eV) | Its bonds (Å) | Closest contacts (Å) | Height (Å) | Face's largest move (Å) | Counts |
| --- | --- | --- | --- | --- | --- | --- | --- | --- | --- |
| whole | whole | −283.7307 | −258.3334 | −0.640 | C–O 1.15, C–O 1.17 | O–Zn 2.19, C–F 2.67 | 1.60 | 0.16 | yes |
| whole | whole | −283.7244 | −258.3334 | −0.634 | C–O 1.15, C–O 1.17 | O–Zn 2.20, C–F 2.59 | 1.68 | 0.09 | yes |
| whole | whole | −283.7027 | −258.3334 | −0.612 | C–O 1.15, C–O 1.17 | O–Zn 2.22, C–F 2.64 | 1.68 | 0.10 | yes |
| whole | whole | −283.7001 | −258.3334 | −0.610 | C–O 1.15, C–O 1.17 | O–Zn 2.22, C–F 2.65 | 1.73 | 0.13 | yes |
| whole | whole | −283.6952 | −258.3334 | −0.605 | C–O 1.15, C–O 1.17 | O–Zn 2.22, C–F 2.60 | 1.72 | 0.13 | yes |
| whole | whole | −283.6837 | −258.3334 | −0.593 | C–O 1.15, C–O 1.17 | O–Zn 2.23, C–F 2.71 | 1.55 | 0.11 | yes |
| whole | whole | −283.6822 | −258.3334 | −0.592 | C–O 1.15, C–O 1.17 | O–Zn 2.22, C–F 2.74 | 1.61 | 0.34 | yes |
| whole | whole | −283.6760 | −258.3334 | −0.586 | C–O 1.15, C–O 1.17 | O–Zn 2.23, C–F 2.73 | 1.58 | 0.46 | yes |
| whole | whole | −283.6664 | −258.3334 | −0.576 | C–O 1.15, C–O 1.17 | O–Zn 2.23, C–F 2.85 | 1.54 | 0.16 | yes |
| whole | whole | −283.6598 | −258.3334 | −0.569 | C–O 1.15, C–O 1.17 | O–Zn 2.34, C–F 2.78 | 1.29 | 0.18 | yes |
| whole | whole | −283.6564 | −258.3334 | −0.566 | C–O 1.15, C–O 1.17 | O–Zn 2.35, C–F 2.79 | 1.26 | 0.10 | yes |
| whole | whole | −283.6216 | −258.3334 | −0.531 | C–O 1.15, C–O 1.17 | O–Zn 2.30, C–F 2.79 | 1.41 | 0.24 | yes |
| whole | whole | −283.4540 | −258.3334 | −0.364 | C–O 1.16, C–O 1.16 | C–F 2.66, O–F 2.89 | 2.37 | 0.16 | yes |
| whole | whole | −283.4458 | −258.3334 | −0.355 | C–O 1.16, C–O 1.16 | C–F 2.62, O–F 2.86 | 2.48 | 0.08 | yes |

#### CO

| Started | Ended | Energy (eV) | E_slab (eV) | Adsorption energy (eV) | Its bonds (Å) | Closest contacts (Å) | Height (Å) | Face's largest move (Å) | Counts |
| --- | --- | --- | --- | --- | --- | --- | --- | --- | --- |
| whole | whole | −274.9758 | −258.3334 | −0.603 | O–C 1.12 | C–Zn 2.18, O–F 2.99 | 1.37 | 0.22 | yes |
| whole | whole | −274.9741 | −258.3334 | −0.601 | O–C 1.12 | C–Zn 2.18, O–F 3.00 | 1.37 | 0.16 | yes |
| whole | whole | −274.9723 | −258.3334 | −0.600 | O–C 1.12 | C–Zn 2.18, O–F 2.97 | 1.36 | 0.15 | yes |
| whole | whole | −274.9445 | −258.3334 | −0.572 | O–C 1.12 | C–Zn 2.19, O–F 2.97 | 1.39 | 0.19 | yes |
| whole | whole | −274.9435 | −258.3334 | −0.571 | O–C 1.12 | C–Zn 2.19, O–F 2.96 | 1.39 | 0.17 | yes |
| whole | whole | −274.9214 | −258.3334 | −0.549 | O–C 1.12 | C–Zn 2.21, O–F 2.99 | 1.37 | 0.17 | yes |
| whole | whole | −274.9210 | −258.3334 | −0.548 | O–C 1.12 | C–Zn 2.21, O–F 2.99 | 1.36 | 0.17 | yes |
| whole | whole | −274.8507 | −258.3334 | −0.478 | O–C 1.12 | C–Zn 2.22, O–F 3.07 | 1.35 | 0.55 | yes |
| whole | whole | −274.6545 | −258.3334 | −0.282 | O–C 1.13 | O–Zn 2.46, C–F 2.82 | 1.50 | 0.07 | yes |
| whole | whole | −274.6350 | −258.3334 | −0.262 | O–C 1.13 | O–Zn 2.53, C–F 3.01 | 1.44 | 0.08 | yes |
| whole | whole | −274.6206 | −258.3334 | −0.248 | O–C 1.13 | O–Zn 2.51, C–F 3.09 | 1.48 | 0.14 | yes |
| whole | whole | −274.5172 | −258.3334 | −0.144 | O–C 1.13 | C–F 2.83, O–F 3.01 | 2.64 | 0.14 | yes |
| whole | whole | −274.5169 | −258.3334 | −0.144 | O–C 1.13 | C–F 2.82, O–F 3.03 | 2.68 | 0.09 | yes |
| whole | whole | −274.5165 | −258.3334 | −0.144 | O–C 1.13 | C–F 2.83, O–F 2.99 | 2.70 | 0.08 | yes |

#### NH₃

| Started | Ended | Energy (eV) | E_slab (eV) | Adsorption energy (eV) | Its bonds (Å) | Closest contacts (Å) | Height (Å) | Face's largest move (Å) | Counts |
| --- | --- | --- | --- | --- | --- | --- | --- | --- | --- |
| whole | whole | −280.6391 | −258.3334 | −1.529 | N–H 1.01, N–H 1.01, N–H 1.02 | H–F 1.83, N–Zn 2.03 | 1.00 | 0.19 | yes |
| whole | whole | −280.6389 | −258.3334 | −1.529 | N–H 1.01, N–H 1.01, N–H 1.03 | H–F 1.84, N–Zn 2.03 | 1.00 | 0.21 | yes |
| whole | whole | −280.6389 | −258.3334 | −1.529 | N–H 1.01, N–H 1.01, N–H 1.03 | H–F 1.83, N–Zn 2.03 | 1.00 | 0.19 | yes |
| whole | whole | −280.5963 | −258.3334 | −1.486 | N–H 1.01, N–H 1.01, N–H 1.02 | H–F 1.82, N–Zn 2.03 | 1.00 | 0.22 | yes |
| whole | whole | −280.5950 | −258.3334 | −1.485 | N–H 1.01, N–H 1.01, N–H 1.02 | H–F 1.84, N–Zn 2.03 | 1.00 | 0.25 | yes |
| whole | whole | −280.5926 | −258.3334 | −1.482 | N–H 1.01, N–H 1.01, N–H 1.03 | H–F 1.81, N–Zn 2.03 | 0.99 | 0.21 | yes |
| whole | whole | −280.5620 | −258.3334 | −1.452 | N–H 1.01, N–H 1.01, N–H 1.02 | N–Zn 2.03, H–F 2.43 | 1.01 | 0.34 | yes |
| whole | whole | −280.5617 | −258.3334 | −1.452 | N–H 1.01, N–H 1.01, N–H 1.02 | H–F 1.83, N–Zn 2.04 | 0.96 | 0.22 | yes |
| whole | whole | −280.5515 | −258.3334 | −1.441 | N–H 1.01, N–H 1.01, N–H 1.01 | N–Zn 2.03, H–Zn 2.54 | 1.01 | 0.36 | yes |
| whole | whole | −280.5170 | −258.3334 | −1.407 | N–H 1.01, N–H 1.01, N–H 1.02 | H–F 1.95, N–Zn 2.04 | 1.00 | 0.43 | yes |
| whole | whole | −280.5018 | −258.3334 | −1.392 | N–H 1.01, N–H 1.01, N–H 1.02 | H–F 1.90, N–Zn 2.04 | 0.94 | 0.55 | yes |
| whole | whole | −279.4801 | −258.3334 | −0.370 | N–H 1.01, N–H 1.01, N–H 1.02 | H–F 1.77, N–F 2.77 | 1.76 | 0.26 | yes, though still falling |
| whole | whole | −279.3045 | −258.3334 | −0.194 | N–H 1.01, N–H 1.01, N–H 1.01 | H–F 2.03, N–F 3.04 | 2.76 | 0.13 | yes |
| whole | whole | −279.2987 | −258.3334 | −0.189 | N–H 1.01, N–H 1.01, N–H 1.01 | H–F 2.41, N–F 3.04 | 2.72 | 0.13 | yes |

For the most strongly bound try, NH₃, E = −280.6391 − (−258.3334) − (−20.7768) = −1.529 eV. The whole search took 6 minutes on a machine with 60 CPU cores.

### The check in DFT

These lowest tries are run as they are in r²SCAN+rVV10, with a dipole correction, a 600 eV cutoff and a 3×3×1 mesh. Forces remain, since DFT relaxes nothing here and the held atoms never moved. For the clean slab VASP printed:

```
       N       E                     dE             d eps       ncg     rms          rms(c)
DAV:   1    -0.698236605739E+03   -0.69824E+03   -0.13272E+01  6040   0.224E+01    0.762E+00
DAV:   2    -0.698019470327E+03    0.21714E+00   -0.13931E+00  5528   0.201E+01    0.475E+00
DAV:   3    -0.698016378153E+03    0.30922E-02   -0.29058E-01  6576   0.600E+00    0.136E+00
DAV:   4    -0.698012491969E+03    0.38862E-02   -0.45372E-02  6096   0.273E+00    0.240E-01
DAV:   5    -0.698013492141E+03   -0.10002E-02   -0.14368E-02  5952   0.114E+00    0.111E-01
DAV:   6    -0.698013690103E+03   -0.19796E-03   -0.19696E-03  4984   0.692E-01    0.586E-02
DAV:   7    -0.698014054697E+03   -0.36459E-03   -0.50833E-04  4440   0.327E-01    0.281E-02
DAV:   8    -0.698014212179E+03   -0.15748E-03   -0.27866E-04  3560   0.169E-01    0.186E-02
DAV:   9    -0.698014286778E+03   -0.74599E-04   -0.48916E-05  2672   0.140E-01    0.909E-03
DAV:  10    -0.698014363235E+03   -0.76457E-04   -0.30713E-05  2664   0.612E-02    0.124E-02
DAV:  11    -0.698014396494E+03   -0.33260E-04   -0.41917E-05  2624   0.525E-02
   1 F= -.69801440E+03 E0= -.69801440E+03  d E =-.872280E-11

  FREE ENERGIE OF THE ION-ELECTRON SYSTEM (eV)
  ---------------------------------------------------
  free  energy   TOTEN  =      -698.01439649 eV

  energy  without entropy=     -698.01439649  energy(sigma->0) =     -698.01439649

 dipolmoment           0.000000      0.000000      0.164730 electrons x Angstroem
```

With NH₃:

```
       N       E                     dE             d eps       ncg     rms          rms(c)
DAV:   1    -0.720083675236E+03   -0.72008E+03   -0.13353E+01  6088   0.223E+01    0.762E+00
DAV:   2    -0.719880870489E+03    0.20280E+00   -0.14159E+00  5808   0.197E+01    0.474E+00
DAV:   3    -0.719876546285E+03    0.43242E-02   -0.29760E-01  6496   0.627E+00    0.135E+00
DAV:   4    -0.719872575521E+03    0.39708E-02   -0.49800E-02  6296   0.360E+00    0.244E-01
DAV:   5    -0.719873585537E+03   -0.10100E-02   -0.17530E-02  6112   0.132E+00    0.114E-01
DAV:   6    -0.719873762910E+03   -0.17737E-03   -0.21836E-03  4704   0.755E-01    0.659E-02
DAV:   7    -0.719874058510E+03   -0.29560E-03   -0.63979E-04  4880   0.397E-01    0.329E-02
DAV:   8    -0.719874174596E+03   -0.11609E-03   -0.46063E-04  3760   0.225E-01    0.230E-02
DAV:   9    -0.719874191775E+03   -0.17179E-04   -0.60029E-05  2816   0.169E-01
   1 F= -.71987419E+03 E0= -.71987419E+03  d E =-.470217E-83

  FREE ENERGIE OF THE ION-ELECTRON SYSTEM (eV)
  ---------------------------------------------------
  free  energy   TOTEN  =      -719.87419178 eV

  energy  without entropy=     -719.87419178  energy(sigma->0) =     -719.87419178

 dipolmoment           0.000000      0.000000     -0.286155 electrons x Angstroem

 POSITION                                       TOTAL-FORCE (eV/Angst)
 -----------------------------------------------------------------------------------
      3.66918      1.02696     21.08396        -0.000453      0.127209      0.099589
      1.00457      8.11970     20.59968         0.058767     -0.014142     -0.017280
     -0.57530      7.86604     21.02446        -0.096093     -0.077783      0.085781
      3.69456      0.15844     20.56852        -0.014941      0.009126     -0.166673
      3.04206      0.69819      8.11010        -0.018008      0.011731     -0.033094
     -1.80123      6.37800      8.10995        -0.065707      0.042285      0.037830
      4.25891      3.30808      8.12459        -0.060872      0.027022      0.026369
      1.22756      4.98973     10.24090        -0.038435      0.023515      0.082724
     -0.13970      2.01659     10.26794        -0.033697      0.011440      0.071226
      2.41238      7.65461     10.27505        -0.041967      0.013052      0.075244
      3.50820      0.48671     11.00243        -0.046862      0.013869      0.079076
     -1.36812      6.04924     10.99579        -0.058091      0.009960      0.048118
      4.78772      3.25564     11.00410        -0.044033      0.025619      0.046045
      2.06397      2.79950     12.03510        -0.059562      0.029349      0.017454
      3.33759      5.56651     12.09622        -0.081965      0.047065      0.013421
      0.82040      0.03723     12.10169        -0.080613      0.028125      0.006102
     -0.37022      3.91370     12.45064         0.155021     -0.064112     -0.023177
      0.91167      6.69266     12.53456         0.080148     -0.025153     -0.057101
      5.79432      1.10737     12.53482         0.066797     -0.050970     -0.056379
      3.17842      0.63772     13.61008        -0.026238      0.004491      0.120492
     -1.68410      6.19409     13.62585         0.004708      0.052536     -0.007301
      4.47290      3.39854     13.64126        -0.033152     -0.042043     -0.021891
      3.03875      7.38389     14.25666         0.015031      0.005908      0.044049
      1.62547      4.53338     14.26099         0.005139      0.055056      0.015902
      0.40728      1.98370     14.30182        -0.036128     -0.050697     -0.006967
     -1.71076      5.86670     16.38050        -0.023818      0.041056     -0.030481
      4.52073      3.41067     16.42956        -0.028406     -0.000934     -0.031743
      2.98486      0.55880     16.66948         0.044760     -0.012981     -0.051883
      2.86837      7.26950     17.21634        -0.005718     -0.007659     -0.028405
      0.27891      1.80414     17.18014         0.002754     -0.017107      0.056941
      1.50901      4.47538     17.16684         0.039137      0.025288      0.056482
      0.18022      6.74344     18.30625         0.034429     -0.035790     -0.015146
     -1.08644      4.04112     18.52523         0.078689     -0.027743      0.052667
      5.14632      1.32847     18.33644         0.049161     -0.038119      0.003148
     -2.19982      7.77033     18.74033        -0.064000      0.020742      0.020995
      4.02418      5.10239     18.76555        -0.055953      0.028167      0.029376
      2.80154      2.41101     18.78813        -0.046637      0.048817      0.016461
      0.18645      1.75463     19.82410         0.030889      0.043314     -0.033077
      2.52042      7.44620     19.81905         0.033273     -0.018111     -0.033437
      1.35593      4.64781     19.82187         0.003138     -0.013060     -0.029149
     -0.98247      4.18573      9.05831         0.003120     -0.004450     -0.030798
     -0.96933      7.54198     12.27053        -0.119618     -0.139674      0.131346
      3.92017      1.97892     12.27502         0.010291      0.182394      0.105506
      5.19209      4.75505     12.30426         0.026241     -0.002400     -0.019995
      1.48632      4.73855     12.30506        -0.011156     -0.007603     -0.276185
      2.77183      7.51733     12.31524         0.007206     -0.020960     -0.271938
      0.22376      1.97092     12.33355        -0.011347      0.028196     -0.219677
     -1.63956      5.94823     18.30606        -0.014936      0.007177     -0.021953
      4.52556      3.21130     18.34693         0.010515      0.000679     -0.023985
      3.26221      0.40191     18.59917         0.010019      0.001816      0.101285
      2.10464      5.94439     18.59642        -0.021757     -0.019531     -0.025287
      7.01262      0.38690     18.57687        -0.001174     -0.019868      0.015209
      0.85327      3.16636     18.66084         0.005160     -0.001737     -0.006503
      0.15290      7.10328      9.26343         0.006694     -0.023592     -0.047398
      5.01923      1.37980      9.27628         0.023181      0.015995     -0.053068
      3.67279      5.32173     15.33384        -0.265495      0.128027     -0.161858
     -2.47077      8.13451     15.39680        -0.014047      0.082729      0.039936
      2.44966      2.57835     15.41277        -0.084964     -0.049875      0.078999
     -0.55188      3.90632     15.56320         0.226755     -0.154762     -0.049351
      3.98742      7.00328      9.11329         0.151843     -0.066341      0.031396
      1.44049      1.37599      9.12340         0.120792     -0.064407      0.060211
      2.73514      4.16287      9.11772         0.151147     -0.067392      0.046966
      5.51889      1.26266     15.36616         0.032981     -0.125130      0.055334
      0.56672      6.65727     15.36675         0.118056      0.072368      0.079501
 -----------------------------------------------------------------------------------
    total drift:                                0.024280     -0.015519     -0.041624
```

For NH₃ alone:

```
  FREE ENERGIE OF THE ION-ELECTRON SYSTEM (eV)
  ---------------------------------------------------
  free  energy   TOTEN  =       -20.19720939 eV

  energy  without entropy=      -20.19720939  energy(sigma->0) =      -20.19720939
```

So E = −719.8742 − (−698.0144) − (−20.1972) = −1.663 eV, against PET-MAD's −1.529. The largest force on the molecule's atoms is 0.17 eV/Å.

With H₂O:

```
       N       E                     dE             d eps       ncg     rms          rms(c)
DAV:   1    -0.714651748760E+03   -0.71465E+03   -0.13434E+01  6128   0.223E+01    0.763E+00
DAV:   2    -0.714442603548E+03    0.20915E+00   -0.14082E+00  5704   0.199E+01    0.475E+00
DAV:   3    -0.714438210474E+03    0.43931E-02   -0.29404E-01  6472   0.622E+00    0.136E+00
DAV:   4    -0.714434420530E+03    0.37899E-02   -0.49107E-02  6200   0.334E+00    0.249E-01
DAV:   5    -0.714435339890E+03   -0.91936E-03   -0.16768E-02  6040   0.141E+00    0.118E-01
DAV:   6    -0.714435536547E+03   -0.19666E-03   -0.23583E-03  4840   0.774E-01    0.649E-02
DAV:   7    -0.714435859370E+03   -0.32282E-03   -0.64493E-04  4936   0.420E-01    0.324E-02
DAV:   8    -0.714435982717E+03   -0.12335E-03   -0.55091E-04  3696   0.224E-01    0.224E-02
DAV:   9    -0.714436007494E+03   -0.24777E-04   -0.53563E-05  2696   0.179E-01
   1 F= -.71443601E+03 E0= -.71443601E+03  d E =-.661959E-46

  FREE ENERGIE OF THE ION-ELECTRON SYSTEM (eV)
  ---------------------------------------------------
  free  energy   TOTEN  =      -714.43600749 eV

  energy  without entropy=     -714.43600749  energy(sigma->0) =     -714.43600749

 dipolmoment           0.000000      0.000000     -0.112145 electrons x Angstroem

 POSITION                                       TOTAL-FORCE (eV/Angst)
 -----------------------------------------------------------------------------------
      3.85182      0.68879     21.07772        -0.011570      0.073045      0.083824
      1.12958      7.95647     20.37793         0.002798      0.024615      0.023830
      0.20018      8.30788     20.45715        -0.060101     -0.049169     -0.056357
      3.04206      0.69819      8.11010        -0.017974      0.011694     -0.032299
     -1.80123      6.37800      8.10995        -0.065705      0.042167      0.038386
      4.25891      3.30808      8.12459        -0.060794      0.026903      0.026825
      1.22756      4.98973     10.24090        -0.038376      0.023629      0.083414
     -0.13970      2.01659     10.26794        -0.033751      0.011329      0.071539
      2.41238      7.65461     10.27505        -0.041883      0.012912      0.075893
      3.50820      0.48671     11.00243        -0.046638      0.013521      0.079051
     -1.36812      6.04924     10.99579        -0.058429      0.009778      0.050338
      4.78772      3.25564     11.00410        -0.044018      0.025912      0.047620
      2.06397      2.79950     12.03510        -0.058837      0.029194      0.016754
      3.33759      5.56651     12.09622        -0.080176      0.047653      0.014574
      0.82040      0.03723     12.10169        -0.081016      0.026475      0.006725
     -0.37022      3.91370     12.45064         0.152777     -0.062928     -0.022177
      0.91167      6.69266     12.53456         0.079498     -0.023329     -0.056443
      5.79432      1.10737     12.53482         0.065274     -0.051596     -0.054964
      3.17842      0.63772     13.61008        -0.016882     -0.001655      0.113536
     -1.68410      6.19409     13.62585         0.007915      0.050898      0.011075
      4.47290      3.39854     13.64126        -0.027125     -0.041458     -0.007254
      3.03875      7.38389     14.25666         0.012360      0.009468      0.050289
      1.62547      4.53338     14.26099         0.001137      0.055931      0.004670
      0.40728      1.98370     14.30182        -0.046539     -0.039445     -0.013807
     -1.71267      5.85361     16.40319         0.005016      0.049435      0.002026
      4.51526      3.40440     16.44899        -0.023326     -0.027534     -0.013804
      3.00909      0.55182     16.62541         0.022713     -0.007455     -0.029255
      2.91707      7.22815     17.22639         0.000798      0.006166     -0.013902
      0.31496      1.77437     17.17507         0.022288     -0.031603      0.074529
      1.56334      4.41953     17.15660         0.034781      0.029902      0.063024
      0.22457      6.72892     18.24435         0.033864     -0.026322      0.009016
     -1.04281      4.00882     18.51062         0.041808     -0.013024      0.028770
      5.16747      1.27779     18.30209         0.058759     -0.010383     -0.021634
     -2.15786      7.76247     18.73527        -0.019635      0.048736      0.004013
      4.07209      5.06865     18.80074        -0.070695      0.040404      0.001890
      2.85536      2.34116     18.84923        -0.085475      0.014947      0.006904
      0.18186      1.73001     19.81439         0.032740      0.050817     -0.046349
      2.49740      7.42185     19.81323         0.070796     -0.023609     -0.060837
      1.40676      4.61275     19.79585        -0.015164     -0.017100     -0.025257
     -0.98247      4.18573      9.05831         0.003268     -0.004534     -0.030167
     -0.96933      7.54198     12.27053        -0.118923     -0.135385      0.129502
      3.92017      1.97892     12.27502         0.006608      0.180599      0.105706
      5.19209      4.75505     12.30426         0.026145     -0.003744     -0.022620
      1.48632      4.73855     12.30506        -0.010429     -0.009742     -0.271464
      2.77183      7.51733     12.31524         0.007525     -0.020778     -0.273736
      0.22376      1.97092     12.33355        -0.009097      0.028604     -0.215383
     -1.59569      5.92574     18.34232        -0.002836     -0.054791     -0.062703
      4.56315      3.17455     18.36448        -0.002923      0.021422      0.003675
      3.28453      0.36608     18.55525         0.005231      0.005405      0.075419
      2.14573      5.89228     18.56454        -0.002780      0.012842      0.018285
      7.04629      0.35823     18.57162        -0.018567     -0.020525      0.001965
      0.89275      3.12557     18.66289        -0.004236     -0.024718     -0.000529
      0.15290      7.10328      9.26343         0.006708     -0.023393     -0.047046
      5.01923      1.37980      9.27628         0.022869      0.015903     -0.052888
      3.67279      5.32173     15.33384        -0.205904      0.096405     -0.134975
     -2.47077      8.13451     15.39680        -0.025288      0.048791      0.022926
      2.44966      2.57835     15.41277        -0.072403     -0.027653      0.050362
     -0.55188      3.90632     15.56320         0.206347     -0.140733     -0.043984
      3.98742      7.00328      9.11329         0.151545     -0.065714      0.030195
      1.44049      1.37599      9.12340         0.120941     -0.065156      0.059542
      2.73514      4.16287      9.11772         0.151129     -0.067344      0.045949
      5.51889      1.26266     15.36616         0.042649     -0.094102      0.030214
      0.56672      6.65727     15.36675         0.081207      0.039419      0.047579
 -----------------------------------------------------------------------------------
    total drift:                                0.020692     -0.010431     -0.059458
```

For H₂O alone:

```
  FREE ENERGIE OF THE ION-ELECTRON SYSTEM (eV)
  ---------------------------------------------------
  free  energy   TOTEN  =       -15.06444121 eV

  energy  without entropy=      -15.06444121  energy(sigma->0) =      -15.06444121
```

So E = −714.4360 − (−698.0144) − (−15.0644) = −1.357 eV, against PET-MAD's −1.265. The largest force on the molecule's atoms is 0.11 eV/Å.

With CO₂:

```
       N       E                     dE             d eps       ncg     rms          rms(c)
DAV:   1    -0.724014464985E+03   -0.72401E+03   -0.13677E+01  6096   0.230E+01    0.767E+00
DAV:   2    -0.723803145415E+03    0.21132E+00   -0.14615E+00  5768   0.202E+01    0.474E+00
DAV:   3    -0.723799478033E+03    0.36674E-02   -0.29237E-01  6632   0.596E+00    0.136E+00
DAV:   4    -0.723796189376E+03    0.32887E-02   -0.48709E-02  6320   0.295E+00    0.259E-01
DAV:   5    -0.723796958085E+03   -0.76871E-03   -0.16300E-02  6240   0.129E+00    0.113E-01
DAV:   6    -0.723797132584E+03   -0.17450E-03   -0.24333E-03  5112   0.719E-01    0.629E-02
DAV:   7    -0.723797405519E+03   -0.27293E-03   -0.50330E-04  4480   0.388E-01    0.276E-02
DAV:   8    -0.723797552439E+03   -0.14692E-03   -0.37243E-04  3696   0.172E-01    0.204E-02
DAV:   9    -0.723797588636E+03   -0.36198E-04   -0.44324E-05  2704   0.110E-01
   1 F= -.72379759E+03 E0= -.72379759E+03  d E =-.440921E-25

  FREE ENERGIE OF THE ION-ELECTRON SYSTEM (eV)
  ---------------------------------------------------
  free  energy   TOTEN  =      -723.79758864 eV

  energy  without entropy=     -723.79758864  energy(sigma->0) =     -723.79758864

 dipolmoment           0.000000      0.000000     -0.041065 electrons x Angstroem

 POSITION                                       TOTAL-FORCE (eV/Angst)
 -----------------------------------------------------------------------------------
      0.42425      7.90127     21.40804        -0.025584     -0.000844     -0.060040
      0.78112      7.14342     22.19343         0.109252     -0.124675      0.116196
      3.64120      0.34137     20.65399        -0.059086      0.115408     -0.098465
      3.04206      0.69819      8.11010        -0.018635      0.011141     -0.032155
     -1.80123      6.37800      8.10995        -0.066103      0.041522      0.039068
      4.25891      3.30808      8.12459        -0.061349      0.026461      0.027615
      1.22756      4.98973     10.24090        -0.038721      0.023054      0.084214
     -0.13970      2.01659     10.26794        -0.033541      0.010765      0.070935
      2.41238      7.65461     10.27505        -0.041987      0.011772      0.075659
      3.50820      0.48671     11.00243        -0.046672      0.012031      0.074748
     -1.36812      6.04924     10.99579        -0.058910      0.009185      0.051311
      4.78772      3.25564     11.00410        -0.044562      0.026319      0.048645
      2.06397      2.79950     12.03510        -0.059458      0.031701      0.017405
      3.33759      5.56651     12.09622        -0.081462      0.046299      0.016542
      0.82040      0.03723     12.10169        -0.082435      0.024259      0.005607
     -0.37022      3.91370     12.45064         0.153645     -0.061267     -0.021598
      0.91167      6.69266     12.53456         0.079399     -0.028023     -0.046974
      5.79432      1.10737     12.53482         0.067356     -0.053447     -0.057536
      3.17842      0.63772     13.61008        -0.018277      0.001118      0.084805
     -1.68410      6.19409     13.62585         0.003723      0.038335      0.014398
      4.47290      3.39854     13.64126        -0.034282     -0.029883     -0.002334
      3.03875      7.38389     14.25666         0.017418      0.002000      0.051514
      1.62547      4.53338     14.26099         0.021005      0.042512      0.017167
      0.40728      1.98370     14.30182        -0.031414     -0.050754     -0.017862
     -1.71113      5.88616     16.40789        -0.013808      0.040443      0.027374
      4.51214      3.41785     16.45456        -0.017945     -0.023926      0.026431
      3.01012      0.55103     16.55605         0.027278     -0.009215      0.047541
      2.86805      7.29353     17.19810        -0.015052     -0.000394      0.051353
      0.23160      1.83200     17.17963         0.034147     -0.036124      0.121172
      1.44849      4.51666     17.15541         0.058258      0.033072      0.129110
      0.13906      6.82259     18.38497         0.083686      0.011300      0.040319
     -1.11897      4.08027     18.57052         0.067259     -0.053975      0.037137
      5.08012      1.31128     18.33568         0.019572     -0.038148      0.056875
     -2.16964      7.84920     18.74572        -0.056537      0.046552      0.026184
      3.99650      5.11952     18.75646        -0.083671      0.047991      0.028901
      2.77216      2.37630     18.73608        -0.063148      0.001231      0.041181
      0.12200      1.80451     19.81635         0.027582      0.022080     -0.030267
      2.50507      7.46326     19.78979        -0.027846      0.000742      0.025884
      1.35541      4.66491     19.80086         0.011185     -0.001965     -0.015848
     -0.98247      4.18573      9.05831         0.002164     -0.005062     -0.028775
     -0.96933      7.54198     12.27053        -0.119625     -0.126940      0.133793
      3.92017      1.97892     12.27502         0.006512      0.171432      0.110230
      5.19209      4.75505     12.30426         0.027777     -0.005748     -0.025131
      1.48632      4.73855     12.30506        -0.011833     -0.013080     -0.279056
      2.77183      7.51733     12.31524         0.008885     -0.015981     -0.275837
      0.22376      1.97092     12.33355        -0.010503      0.025323     -0.211977
     -1.67738      5.98300     18.33845         0.005741      0.010423     -0.063514
      4.51046      3.22432     18.38355         0.031681      0.026295     -0.061477
      3.24920      0.43150     18.49856        -0.009104      0.001903     -0.011455
      2.08296      5.97831     18.59401         0.008440     -0.049119     -0.072393
      6.98152      0.41191     18.60444         0.033237     -0.004937     -0.060077
      0.82281      3.19301     18.66905        -0.022944      0.015377     -0.075121
      0.15290      7.10328      9.26343         0.006346     -0.023197     -0.046529
      5.01923      1.37980      9.27628         0.022513      0.014865     -0.051882
      3.67279      5.32173     15.33384        -0.212167      0.116018     -0.136422
     -2.47077      8.13451     15.39680        -0.165368      0.026655     -0.065026
      2.44966      2.57835     15.41277        -0.104497      0.070814      0.004484
     -0.55188      3.90632     15.56320         0.173434     -0.130871     -0.028274
      3.98742      7.00328      9.11329         0.151076     -0.067023      0.032459
      1.44049      1.37599      9.12340         0.120512     -0.065163      0.061895
      2.73514      4.16287      9.11772         0.151143     -0.068318      0.048156
      5.51889      1.26266     15.36616         0.075087     -0.074756      0.015059
      0.56672      6.65727     15.36675         0.131217      0.006438      0.014658
 -----------------------------------------------------------------------------------
    total drift:                                0.042139      0.028996     -0.087297
```

For CO₂ alone:

```
  FREE ENERGIE OF THE ION-ELECTRON SYSTEM (eV)
  ---------------------------------------------------
  free  energy   TOTEN  =       -25.19075556 eV

  energy  without entropy=      -25.19075556  energy(sigma->0) =      -25.19075556
```

So E = −723.7976 − (−698.0144) − (−25.1908) = −0.592 eV, against PET-MAD's −0.640. The largest force on the molecule's atoms is 0.20 eV/Å.

### Result

| Molecule | PET-MAD (eV) | DFT at that geometry, where checked (eV) | Closest contacts (Å) |
| --- | --- | --- | --- |
| NH₃ | −1.53 | −1.66 | H–F 1.83, N–Zn 2.03 |
| H₂O | −1.27 | −1.36 | H–F 1.57, O–Zn 2.02 |
| CO₂ | −0.64 | −0.59 | O–Zn 2.19, C–F 2.67 |
| CO | −0.60 |  | C–Zn 2.18, O–F 2.99 |
| H₂O, split | 0.32 |  | H–F 0.97, O–Zn 1.95 |

DFT differs from PET-MAD by −0.13, −0.09 and +0.05 eV. The largest in size, 0.13 eV, is taken as PET-MAD's error bar for the molecules that were checked.

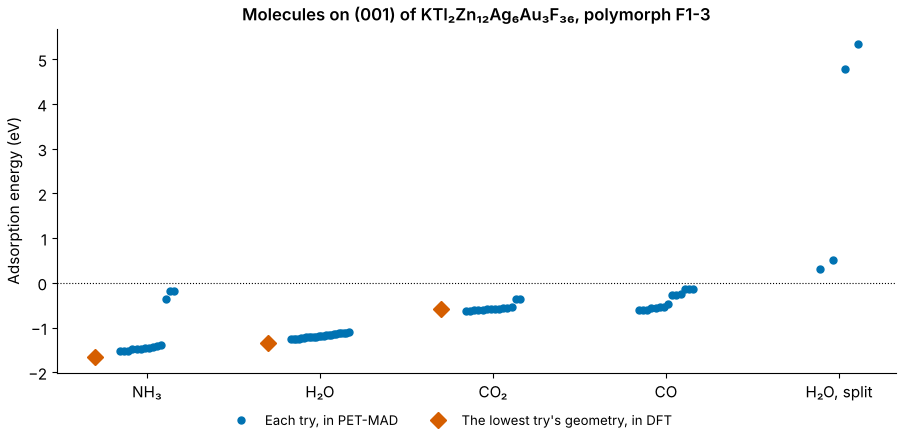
The adsorption energy at the end of each try that counts. Below zero the molecule is bound.

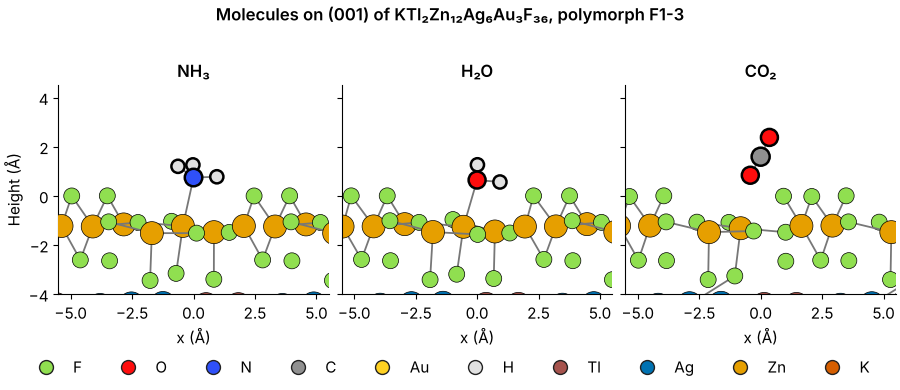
The geometries of the most strongly bound molecules in PET-MAD, seen along y, with a slice of the slab 7.2 Å deep. The molecule's atoms have heavy outlines and are drawn in front, and heights are from the face's outermost atom, which can lie outside the slice.

### Limits

These are static energies at 0 K for one molecule in each cell, with no zero-point energy or entropy. No barrier to splitting was calculated, and a search from random starts can miss the lowest site. Molecules with a spin, such as O₂, were left out, as PET-MAD has none. CO₂ was only started straight, and its lowest try stayed nearly so. Bent and bonded to the face, it might bind far more strongly. Spin–orbit coupling is left out, though it is strong in Au and Tl.
